# Simulated properties of SmMgScInF11, polymorph F3

The nominal charges in SmMgScInF11 are Sm +3, Mg +2, Sc +3, In +3 and F -1. A structure search gave the polymorphs and their orderings their names. “The learned potential” is the interatomic potential of that search. Our DFT code, like VASP, is a plane-wave DFT code. r²SCAN+EpsX is a hybrid whose share of exact exchange is set by the crystal's calculated ε∞. These logs supplement a report on the compound, whose other calculations supply the inputs that aren't derived here.

F3-4, an ordering of polymorph F3, as relaxed in r²SCAN+rVV10 with no U, in fractional coordinates:
P1; a 9.268, b 9.282, c 11.354, α 102.1, β 108.0, γ 111.3
Sm 0.243 0.961 0.668
Sm 0.454 0.674 0.667
Sm 0.741 0.460 0.668
Sm 0.957 0.177 0.667
Mg 0.009 0.524 0.504
Mg 0.731 0.746 0.508
Mg 0.512 0.026 0.504
Mg 0.229 0.243 0.504
Sc 0.158 0.853 0.979
Sc 0.656 0.355 0.980
Sc 0.374 0.571 0.978
Sc 0.584 0.205 0.257
In 0.874 0.071 0.980
In 0.084 0.706 0.257
In 0.304 0.424 0.258
In 0.798 0.921 0.259
F 0.360 0.578 0.153
F 0.825 0.546 0.153
F 0.125 0.503 0.274
F 0.018 0.898 0.273
F 0.342 0.854 0.340
F 0.081 0.722 0.447
F 0.237 0.248 0.340
F 0.477 0.616 0.448
F 0.498 0.156 0.814
F 0.401 0.560 0.810
F 0.622 0.895 0.862
F 0.214 0.980 0.862
F 0.969 0.921 0.606
F 0.218 0.213 0.675
F 0.437 0.888 0.605
F 0.210 0.706 0.674
F 0.188 0.447 0.521
F 0.324 0.081 0.522
F 0.090 0.696 0.076
F 0.460 0.400 0.984
F 0.135 0.239 0.075
F 0.333 0.770 0.982
F 0.860 0.083 0.160
F 0.331 0.043 0.152
F 0.624 0.008 0.271
F 0.518 0.391 0.273
F 0.833 0.352 0.342
F 0.583 0.222 0.445
F 0.734 0.746 0.341
F 0.975 0.115 0.448
F 0.997 0.657 0.812
F 0.899 0.058 0.806
F 0.131 0.397 0.863
F 0.711 0.479 0.862
F 0.466 0.419 0.605
F 0.717 0.714 0.676
F 0.937 0.390 0.607
F 0.710 0.207 0.674
F 0.691 0.950 0.520
F 0.824 0.584 0.524
F 0.592 0.204 0.084
F 0.961 0.894 0.986
F 0.628 0.738 0.076
F 0.836 0.279 0.986
Sm has 8 F at 2.19–2.54 Å; Mg has 6 F at 1.90–2.05 Å; Sc has 6 F at 1.98–2.11 Å; In has 6 F at 2.04–2.14 Å.
By those neighbours, the Sm polyhedra share edges with one another and form chains; the Mg polyhedra share corners with one another and form chains; the Sc polyhedra share corners with one another and form chains; the In polyhedra share corners with one another and form chains. All the bonds between cations and anions together form a three-dimensional network.

F3-15, an ordering of polymorph F3, as relaxed in r²SCAN+rVV10 with no U, in fractional coordinates:
P1; a 9.269, b 9.272, c 11.357, α 102.0, β 108.2, γ 111.3
Sm 0.243 0.962 0.667
Sm 0.455 0.675 0.666
Sm 0.739 0.458 0.666
Sm 0.956 0.175 0.666
Mg 0.011 0.527 0.506
Mg 0.728 0.743 0.505
Mg 0.509 0.023 0.502
Mg 0.229 0.244 0.503
Sc 0.083 0.703 0.258
Sc 0.303 0.425 0.258
Sc 0.658 0.356 0.978
Sc 0.375 0.569 0.978
In 0.157 0.853 0.980
In 0.874 0.073 0.980
In 0.587 0.208 0.257
In 0.800 0.920 0.257
F 0.361 0.571 0.152
F 0.830 0.542 0.153
F 0.134 0.510 0.270
F 0.016 0.888 0.271
F 0.332 0.851 0.340
F 0.082 0.720 0.445
F 0.238 0.259 0.341
F 0.473 0.613 0.445
F 0.499 0.160 0.811
F 0.402 0.562 0.810
F 0.622 0.897 0.861
F 0.215 0.986 0.861
F 0.967 0.918 0.604
F 0.217 0.214 0.673
F 0.436 0.889 0.605
F 0.210 0.708 0.675
F 0.188 0.449 0.522
F 0.324 0.084 0.521
F 0.090 0.694 0.083
F 0.462 0.399 0.983
F 0.135 0.243 0.083
F 0.340 0.772 0.986
F 0.858 0.083 0.159
F 0.326 0.048 0.158
F 0.624 0.002 0.272
F 0.512 0.394 0.270
F 0.844 0.356 0.341
F 0.581 0.221 0.446
F 0.734 0.745 0.340
F 0.975 0.113 0.446
F 0.996 0.652 0.807
F 0.905 0.058 0.808
F 0.132 0.396 0.862
F 0.714 0.483 0.862
F 0.466 0.420 0.606
F 0.716 0.713 0.674
F 0.935 0.387 0.605
F 0.710 0.205 0.673
F 0.689 0.948 0.520
F 0.820 0.579 0.520
F 0.590 0.198 0.075
F 0.953 0.891 0.988
F 0.630 0.736 0.075
F 0.837 0.280 0.982
Sm has 8 F at 2.19–2.55 Å; Mg has 6 F at 1.90–2.05 Å; Sc has 6 F at 1.98–2.10 Å; In has 6 F at 2.04–2.14 Å.
By those neighbours, the Sm polyhedra share edges with one another and form chains; the Mg polyhedra share corners with one another and form chains; the Sc polyhedra share corners with one another and form chains; the In polyhedra share corners with one another and form chains. All the bonds between cations and anions together form a three-dimensional network.

F3-1, one ordering of polymorph F3, as relaxed in r²SCAN+rVV10 with no U, in fractional coordinates:
Pc; a 10.090, b 5.238, c 7.657, α 90.0, β 93.8, γ 90.0
Sm 2a 0.332 0.465 0.719
Mg 2a 0.495 0.969 0.514
Sc 2a 0.022 0.968 0.697
In 2a 0.743 0.467 0.622
F 2a 0.848 0.218 0.219
F 2a 0.727 0.647 0.379
F 2a 0.659 0.146 0.511
F 2a 0.552 0.644 0.640
F 2a 0.189 0.156 0.661
F 2a 0.138 0.333 0.266
F 2a 0.393 0.719 0.953
F 2a 0.326 0.244 0.996
F 2a 0.478 0.883 0.258
F 2a 0.924 0.289 0.610
F 2a 0.017 0.120 0.939
Sm has 8 F at 2.20–2.52 Å; Mg has 6 F at 1.90–2.04 Å; Sc has 6 F at 1.99–2.04 Å; In has 6 F at 2.04–2.14 Å.
By those neighbours, the Sm polyhedra share edges with one another and form chains; the Mg polyhedra share corners with one another and form chains; the Sc polyhedra share corners with one another and form chains; the In polyhedra share corners with one another and form chains. All the bonds between cations and anions together form a three-dimensional network.

A calculation below may use another cell or other axes, or relax the structure again.

## Magnetism of SmMgScInF11, polymorph F3

These runs look for the magnetic ground state. They fix a Hubbard U, try several fillings of the open shells, and go on to compare spin orders where there are any to compare.

Starting structure, polymorph F3 (state F3-1), as r²SCAN+rVV10 relaxed it
atoms  volume (Å³ an atom)
30     13.461

Our DFT code, linear response in r²SCAN+U, polymorph F3, in a first state, with U in = Sm 4.0 eV, cell repeated 2×1×1
Crystal: 60 atoms, lattice volume = 807.650 Å³
Sm (atom 28 and its equivalents): n₀ = 5.0795, χ₀ = -0.0306 eV⁻¹, χ = -0.0291 eV⁻¹, U = 1.684 eV
Sm (atom 29 and its equivalents): n₀ = 5.0795, χ₀ = -0.0306 eV⁻¹, χ = -0.0291 eV⁻¹, U = 1.684 eV

Mean energy of the shell's filled levels (eV), polymorph F3, and the U at which r²SCAN+U meets HSE06: U in + (HSE06 − at U in) / (at U in + 1 − at U in)
element  measured from                      HSE06  at U in  at U in + 1  U (eV)
Sm       the mean of the filled F p levels  1.147  0.065    -0.504       2.1

Our DFT code, linear response in r²SCAN+U, polymorph F3, in the lowest state of the search below, with U in = Sm 2.1 eV, cell repeated 2×1×1
Crystal: 60 atoms, lattice volume = 807.650 Å³
Sm (atom 28 and its equivalents): n₀ = 5.1041, χ₀ = -0.0416 eV⁻¹, χ = -0.0381 eV⁻¹, U = 2.250 eV
Sm (atom 29 and its equivalents): n₀ = 5.1041, χ₀ = -0.0416 eV⁻¹, χ = -0.0381 eV⁻¹, U = 2.249 eV

U by element, polymorph F3. The U used comes from the state before the last search, as the mean over that element's sites, and the last column is how far it moves when recalculated in that search's lowest state
element  U used (eV)  from              change (eV)
Sm       2.1          matched to HSE06  0.15
Sm's change is to a value by linear response, so it mixes two definitions of U

Occupation-matrix control in r²SCAN+U, polymorph F3, Sm with 5 electrons: 37 of 37 starts converged, and the lowest 18 end within 1 meV an ion of each other.

above lowest (eV an ion)  gap (eV)  moments (μB)
0.0000                    3.14      Sm +4.85,+4.85

The routes to the ground state at that U, polymorph F3. Each is named for its start, which the run is free to leave. The fillings tried have the nominal charge's count of electrons, or one within an electron of it. Where none of them beat the state that the search began with, an element's lowest filling is that state's
route                          E (eV)         gap (eV)  moments (μB)
lowest of all                  -53736.43331   3.136     Sm +4.85,+4.85
each element's lowest filling  -53736.4333    3.135     Sm +4.85,+4.85
Our code's search              -53736.4332    3.135     Sm +4.85,+4.85
U-ramping                      not converged            none

Unlike fillings after relaxation of the cell and atoms in r²SCAN+U+D4, polymorph F3. The spin orders are calculated on filling 1
state      atoms  volume (Å³ an atom)  space group  E (eV)        gap (eV)  moments (μB)
filling 1  30     13.69                Pc           -53737.997    3.136     Sm +4.86,+4.86
filling 2  30     13.727               Pc           -53737.98705  3.104     Sm +4.85,+4.85

The primitive cell to which the supercells and wavevectors below refer, and its spins, polymorph F3
a =  -0.0000   5.2657  -0.0002  (Å; length 5.266)
b =  -0.5785  -0.0003   7.6711  (Å; length 7.693)
c =  10.1653  -0.0001   0.0300  (Å; length 10.165)
element  fractional position   moment (μB)
Sm       0.4667 0.7211 0.3321  +4.86
Sm       0.5338 0.2211 0.3321  +4.86

Collinear spin orders in r²SCAN+U, polymorph F3, with the occupation matrices held (which in tests changed such energies by up to about a third): the lowest 14 of 23, each against parallel spins in its own supercell (rows of the matrix on the primitive cell)
supercell    spins   above parallel (meV a primitive cell)  gap (eV)
100/010/003  uuuudd  0.000                                  3.14
100/010/002  uudd    0.000                                  3.14
300/010/001  uuuudd  0.006                                  3.14
101/010/002  uudd    0.010                                  3.15
200/010/001  uudd    0.010                                  3.15
101/010/003  uuuddd  0.098                                  3.15
101/010/003  uududd  0.098                                  3.15
300/010/001  uududd  0.099                                  3.15
300/010/001  uuuddd  0.099                                  3.15
100/020/001  uudd    0.140                                  3.15
100/011/002  uudd    0.140                                  3.15
101/011/002  uudd    0.148                                  3.16
110/020/001  uudd    0.148                                  3.16
101/010/003  uuuddu  0.189                                  3.15

The order that is called the lowest from here on, polymorph F3
uu in 100/010/001

Heisenberg fit, E = −Σ J s·s′ over pairs of unit spins within 10.75 Å, polymorph F3: 23 orders, rms energy 0.179 meV, rms miss of an order that is left out 0.000 meV
pair   distance (Å)  pairs a cell  J (meV)  error (meV)
Sm–Sm  3.86–3.86     2             0.069    0.000
Sm–Sm  5.27–5.27     2             0.002    0.000
Sm–Sm  6.24–6.24     2             0.000    0.000
Sm–Sm  6.81–6.81     2             0.000    0.000
Sm–Sm  7.69–7.69     2             0.000    0.000
Sm–Sm  9.32–9.32     4             -0.000   0.000
Sm–Sm  10.17–10.17   2             0.000    0.000
Sm–Sm  10.53–10.53   2             -0.000   0.000
Sm–Sm  10.61–10.61   2             -0.000   0.000

Our DFT code, HSE06, polymorph F3, the lowest order, run in supercell 100/010/002
Crystal: 60 atoms, lattice volume = 821.414 Å³
Magnetization: 20.0000 μB (264.0000 up, 244.0000 down)
Absolute magnetization: 20.2688 μB (∫|ρ↑−ρ↓|, with the PAW one-centre terms)
E sigma→0 (E₀):  -107282.210074 eV

Our DFT code, HSE06, polymorph F3, a rival (uudd in 100/010/002), run in supercell 100/010/002
Crystal: 60 atoms, lattice volume = 821.414 Å³
Magnetization: 0.0000 μB (254.0000 up, 254.0000 down)
Absolute magnetization: 20.2688 μB (∫|ρ↑−ρ↓|, with the PAW one-centre terms)
E sigma→0 (E₀):  -107282.210074 eV

That rival above the lowest order, polymorph F3. It is the closest among the orders that fit one supercell with the lowest, kept their moments before the hybrid and differ from it in the fitted pairs' alignments. The hybrid's difference is rounded to a hundredth of a meV
functional  meV a primitive cell
r²SCAN+U    0.000
HSE06       0.000
other orders that lie below that rival in r²SCAN+U and weren't run in HSE06: 1, the nearest within 0.000 meV of the lowest

Classical Monte Carlo on the fitted couplings, without anisotropy, polymorph F3. The order parameter m is the root of the spins' share in their strongest wavevector, and the other columns are the largest cell's. χ is from the net moment's mean square with nothing subtracted, so in a cell with a net moment it grows with the cell
T (K)   m, 384 spins  m, 1152 spins  m, 3456 spins  C (k_B a spin)  χ (μB/T a spin)  net moment / saturation  wavevector
0.0158  0.655         0.708          0.615          1.04            4.1e+04          0.187                    0 0 0.375
0.021   0.651         0.646          0.502          0.97            1.32e+04         0.117                    0 0 0.5
0.0279  0.609         0.633          0.524          0.94            7.38e+04         0.336                    0 0 0.375
0.037   0.655         0.609          0.565          0.96            2.19e+04         0.205                    0 0 0.375
0.0492  0.608         0.548          0.476          1.10            2.96e+04         0.274                    0 0 0.125
0.0653  0.558         0.467          0.392          1.10            1.83e+04         0.248                    0 0 0.5
0.0866  0.468         0.417          0.348          1.03            1.06e+04         0.207                    0 0 0.125
0.115   0.420         0.309          0.259          1.22            1.37e+03         0.088                    0 0 0.375
0.152   0.367         0.260          0.191          1.17            1.03e+03         0.085                    0 0 0.375
0.202   0.297         0.201          0.128          1.18            369              0.059                    0 0 0.125
0.269   0.253         0.161          0.101          0.87            133              0.042                    0.056 0 0.375

Peaks in that Monte Carlo, polymorph F3
spins  peak of m's variance (K)  maximum of smoothed C (K)  its height (k_B a spin)
384    0.08                      0.0608                     1.18
1152   0.04                      0.164                      1.30
3456   0.05                      0.123                      1.36
peak of m's variance for 8 sets of couplings drawn from the fit's errors, each cooled through half as many temperatures, 384 spins (K): 0.09, 0.02, 0.03, 0.04, 0.03, 0.1, 0.1, 0.07
their standard deviation (K): 0.03
m at the lowest temperature (0.0111 K), from the smallest cell to the largest: 0.754, 0.718, 0.588
the largest cell's strongest wavevector at the 22 temperatures below the peak: 0 0 0.375 at 13; 0 0 0.125 at 5; 0 0 0.5 at 3; 0 0 0.25 at 1
its highest m there: 0.718

The lowest order after its own relaxation in r²SCAN+U+D4, polymorph F3
state         atoms  volume (Å³ an atom)  space group  E (eV)        gap (eV)  moments (μB)
lowest order  30     13.69                Pc           -53737.99701  3.136     Sm +4.86,+4.86



Our DFT code, the run with spin–orbit coupling, polymorph F3. Fully relativistic potentials give this energy a zero of its own.
r²SCAN+U gives a shell that isn't half full too little orbital moment, in an f shell by several times, so its orbital and total moments here are unreliable
Magnetization: |M| = 9.9522 μB,  M = (+9.9522, -0.0000, +0.0000) μB
E sigma→0 (E₀):  -53680.097932 eV
--- Hubbard shell moments (per corrected site; Tr N in electrons; μ in μ_B) ---
  shell 0 (Sm): Tr N=5.1033  μ_S=(+4.9180, +0.0005, -0.0000)  μ_L=(-0.5955, -0.0098, -0.0078)  μ=(+4.3225, -0.0094, -0.0078)
  shell 1 (Sm): Tr N=5.1033  μ_S=(+4.9180, -0.0005, -0.0000)  μ_L=(-0.5963, +0.0098, -0.0079)  μ=(+4.3217, +0.0093, -0.0080)

Our DFT code, high-frequency dielectric tensor by linear response in HSE06, polymorph F3, and the hybrid's share of exact exchange
  2.191   -0.000    0.003
 -0.000    2.180   -0.000
  0.003   -0.000    2.200
3 / trace = 3 / 6.571 = 0.457

On the structure relaxed in r2SCAN+EpsX+D4, polymorph F3 (30 atoms, Pc, 13.431 Å³ an atom). The gaps are between the points of a coarse k-mesh, and so are upper limits
method and order              E (eV)        gap (eV)  net moment (μB)  moments (μB)
r2SCAN+EpsX+D4, lowest order  -53714.0596   11.78     10.0             Sm +4.88,+4.88
HSE06+D4, lowest order        -53644.36554  5.698     10.0             Sm +4.84,+4.84

The lowest order's own cell after that relaxation, and its moments over 0.3 μB, polymorph F3
a =   0.0000   5.2246  -0.0000  (Å; length 5.225)
b =  -0.5864  -0.0000   7.6312  (Å; length 7.654)
c =  10.1050   0.0000   0.0148  (Å; length 10.105)
element  fractional position   moment (μB)
Sm       0.4669 0.7216 0.3337  +4.88
Sm       0.5337 0.2216 0.3337  +4.88

### Limits

An order is the lowest only among the collinear ones that were tried, and on the one state of the open shells that they started from. Any temperature is for classical spins with fitted couplings. For an open f shell that isn't half filled, those leave out the shell's large anisotropy, and the temperature is no prediction.

## Charges and bonding of SmMgScInF11 in polymorph F3

Values are weighted means over 2 orderings of this polymorph, ordering F3-4 (P1) (53%) and ordering F3-15 (P1) (35%), which together stand for 88% of its weight at 300 K. Each one's share includes the orderings that it stands for, which have no DFT of their own.

Bader's analysis divides space at the surfaces across which the electron density has no gradient, so that each nucleus has a basin. The basins were found in the density of all electrons, rebuilt from the projector-augmented waves, with the weights of Yu and Trinkle in critic2. The smooth valence density was then added up in them, since a grid can't resolve the cusps at the nuclei.

### Ordering F3-4 (P1)

The cell has 60 atoms, and these vectors in Å, which fix the axes x, y and z and all fractional coordinates: a₁ = (9.2677, -0.0001, 0.0439); a₂ = (-3.3723, 8.6478, -0.0430); a₃ = (-3.5587, -3.8969, 10.0535). The 4f electrons of Sm are kept in the core, so their levels, moments and transitions are left out. The density is that of r²SCAN+rVV10 in VASP at 600 eV, on a 2×2×2 mesh of k-points, and is tabulated on a grid of 160×160×192 points.

```
       N       E                     dE             d eps       ncg     rms          rms(c)
DAV:   1    -0.631122137160E+03   -0.63112E+03   -0.97585E+00  8748   0.225E+01    0.404E+00
DAV:   2    -0.630985545362E+03    0.13659E+00   -0.10862E+00  8784   0.108E+01    0.195E+00
DAV:   3    -0.630975429335E+03    0.10116E-01   -0.25736E-01  9088   0.382E+00    0.134E+00
DAV:   4    -0.630979171364E+03   -0.37420E-02   -0.47505E-02  9032   0.253E+00    0.132E+00
DAV:   5    -0.630981602872E+03   -0.24315E-02   -0.12234E-02  9088   0.114E+00    0.485E-01
DAV:   6    -0.630979508690E+03    0.20942E-02   -0.96722E-03  9048   0.113E+00    0.113E-01
DAV:   7    -0.630979696521E+03   -0.18783E-03   -0.30299E-03  9088   0.469E-01    0.641E-02
DAV:   8    -0.630979735191E+03   -0.38670E-04   -0.44192E-04  7744   0.229E-01    0.577E-02
DAV:   9    -0.630979720016E+03    0.15175E-04   -0.66106E-05  4688   0.111E-01
   1 F= -.63097972E+03 E0= -.63097972E+03  d E =-.171856E-40
```

This is critic2's table, with the atoms in order of atomic number. Volumes are in bohr³, each of 0.14818 Å³. The last column has the valence electrons in each basin, and the columns cp, ncp and mult, which label the sites, aren't used. Nor are Pop and Lap, the sums of the whole density and its Laplacian, which the cusps spoil.

```
* Integrated atomic properties
# Integrable properties 1 to 4
# Id   cp   ncp   Name  Z   mult     Volume            Pop             Lap          electrons
  1    1    1      F    9   --   1.04107317E+02  9.73034263E+00 -1.04102685E+00  7.75298932E+00
  2    2    2      F    9   --   1.03739643E+02  9.73415718E+00  1.28873329E+00  7.75062697E+00
  3    3    3      F    9   --   1.00903388E+02  9.72442641E+00 -2.27653615E+00  7.75032935E+00
  4    4    4      F    9   --   1.00446541E+02  9.73036877E+00 -4.37961315E+00  7.74989837E+00
  5    5    5      F    9   --   1.03225033E+02  9.77291892E+00  1.81750604E-01  7.78052589E+00
  6    6    6      F    9   --   9.42074496E+01  9.81552373E+00 -3.60670820E+00  7.80461600E+00
  7    7    7      F    9   --   1.03462454E+02  9.78432295E+00  9.37560954E-01  7.78231823E+00
  8    8    8      F    9   --   9.38056767E+01  9.80850113E+00  4.05357649E+00  7.80300876E+00
  9    9    9      F    9   --   9.74804766E+01  9.75079973E+00 -1.64042865E+00  7.75402431E+00
  10   10   10     F    9   --   9.68673726E+01  9.73555591E+00 -1.09302411E+00  7.75556036E+00
  11   11   11     F    9   --   1.11100268E+02  9.74264066E+00 -5.08429320E-01  7.75776466E+00
  12   12   12     F    9   --   1.13277963E+02  9.75079786E+00 -1.13262070E+00  7.76873073E+00
  13   13   13     F    9   --   8.78015733E+01  9.83007905E+00 -6.61268370E+00  7.80489640E+00
  14   14   14     F    9   --   9.25572684E+01  9.81465874E+00  7.78642711E+00  7.80664796E+00
  15   15   15     F    9   --   8.85655943E+01  9.84267789E+00  5.12312943E+00  7.80647563E+00
  16   16   16     F    9   --   9.19242481E+01  9.80465598E+00 -1.30352043E+01  7.80560593E+00
  17   17   17     F    9   --   9.33329811E+01  9.85295456E+00  2.28741397E+00  7.83499490E+00
  18   18   18     F    9   --   9.35082925E+01  9.87531500E+00  4.69081445E+00  7.83584073E+00
  19   19   19     F    9   --   1.04590378E+02  9.73334581E+00  5.06383339E+00  7.75476753E+00
  20   20   20     F    9   --   1.07967289E+02  9.78392675E+00  5.51946027E+00  7.76222234E+00
  21   21   21     F    9   --   1.04236016E+02  9.72330868E+00  4.36184751E-01  7.74613342E+00
  22   22   22     F    9   --   1.07503493E+02  9.74676672E+00  1.79111147E-01  7.76143311E+00
  23   23   23     F    9   --   1.02635692E+02  9.72142360E+00  2.94918847E+00  7.74126125E+00
  24   24   24     F    9   --   1.05328239E+02  9.85190625E+00 -3.85576898E-01  7.76340747E+00
  25   25   25     F    9   --   1.00921846E+02  9.77969165E+00  3.25974628E+00  7.75736220E+00
  26   26   26     F    9   --   1.01055671E+02  9.72917239E+00 -7.08186863E+00  7.75529276E+00
  27   27   27     F    9   --   1.03658722E+02  9.78216243E+00  8.36049804E-02  7.78680575E+00
  28   28   28     F    9   --   9.58322234E+01  9.81264129E+00  1.38792927E+00  7.82029600E+00
  29   29   29     F    9   --   1.03420938E+02  9.78648996E+00 -6.98713248E-01  7.78038109E+00
  30   30   30     F    9   --   9.34351530E+01  9.81462577E+00  5.60505050E+00  7.80277924E+00
  31   31   31     F    9   --   9.68827740E+01  9.75120730E+00 -6.07801677E-02  7.75404518E+00
  32   32   32     F    9   --   9.68862715E+01  9.74623478E+00  5.67311769E+00  7.75166498E+00
  33   33   33     F    9   --   1.12158659E+02  9.76199308E+00  8.22738559E-02  7.76662139E+00
  34   34   34     F    9   --   1.12807619E+02  9.75979046E+00 -2.00147790E+00  7.76835347E+00
  35   35   35     F    9   --   8.78211495E+01  9.82083081E+00 -2.11220182E+00  7.80479202E+00
  36   36   36     F    9   --   9.26757657E+01  9.81965321E+00 -1.02675243E+01  7.80647425E+00
  37   37   37     F    9   --   8.78340809E+01  9.80272734E+00  5.69126539E+00  7.80502339E+00
  38   38   38     F    9   --   9.28542766E+01  9.80469877E+00 -2.05047371E+01  7.80685278E+00
  39   39   39     F    9   --   9.29710145E+01  9.87183666E+00  2.40681158E+00  7.83519556E+00
  40   40   40     F    9   --   9.29887244E+01  9.83607919E+00  1.82959123E+00  7.83504367E+00
  41   41   41     F    9   --   1.05861851E+02  9.75581183E+00 -1.43219040E+00  7.75986395E+00
  42   42   42     F    9   --   1.08230754E+02  9.74652404E+00  4.17775651E+00  7.75630654E+00
  43   43   43     F    9   --   1.04621163E+02  9.73271434E+00 -1.43955512E-01  7.75367342E+00
  44   44   44     F    9   --   1.07263002E+02  9.73582308E+00 -5.84750961E+00  7.75310249E+00
  45   45   45     Mg   12  --   3.15457546E+01  1.01854508E+01 -1.67899160E+00  2.74991764E-01
  46   46   46     Mg   12  --   3.14777366E+01  1.01595695E+01 -1.73296865E+00  2.76770147E-01
  47   47   47     Mg   12  --   3.14638395E+01  1.03013128E+01 -3.37602506E+00  2.75651245E-01
  48   48   48     Mg   12  --   3.15986096E+01  1.02953590E+01 -1.52284481E+00  2.75811089E-01
  49   49   49     Sc   21  --   5.57738726E+01  1.85043999E+01 -1.83048645E+00  8.72346362E+00
  50   50   50     Sc   21  --   5.57003015E+01  1.88760080E+01 -3.25349230E+00  8.72317469E+00
  51   51   51     Sc   21  --   5.56547693E+01  1.84579711E+01  9.12398172E-01  8.72316169E+00
  52   52   52     Sc   21  --   5.59128174E+01  1.82898516E+01 -1.33952544E+00  8.72680662E+00
  53   53   53     In   49  --   7.53553948E+01  4.52110199E+01 -5.31297186E+00  1.07724118E+01
  54   54   54     In   49  --   7.54122840E+01  4.51876838E+01  3.45987446E+00  1.07807329E+01
  55   55   55     In   49  --   7.53145417E+01  4.55237753E+01  3.34501034E+00  1.07803112E+01
  56   56   56     In   49  --   7.54257518E+01  4.52262938E+01  3.03151639E+00  1.07803469E+01
  57   57   57     Sm   62  --   9.91810857E+01  5.79357350E+01 -1.94386892E+00  8.64687713E+00
  58   58   58     Sm   62  --   9.89478633E+01  5.99558356E+01  1.45955111E+01  8.64907885E+00
  59   59   59     Sm   62  --   9.93713714E+01  5.78072494E+01  6.22627376E+00  8.64724480E+00
  60   60   60     Sm   62  --   9.90180201E+01  6.37261020E+01  5.58907007E+00  8.64915568E+00
------------------------------------------------------------------------------------------------
  Sum                            5.43991032E+03  9.65955701E+02 -1.42028611E-11  4.56000000E+02
```

critic2 took 20.0 s, reading the grids included, with 16 threads (AMD EPYC).

The basins hold 456.000 of the cell's 456 valence electrons, and fill 806.11 of its 806.11 Å³. An atom's charge is the valence count that the calculation gives it, less the electrons N in its basin. Its radius is that of a sphere of the basin's volume.

| Site | Atoms | Fractional position | Valence | N | Charge (e) | Volume (Å³) | Radius (Å) |
| --- | --- | --- | --- | --- | --- | --- | --- |
| Sm1 | 1 | 0.243 0.961 0.668 | 11 | 8.647 | +2.353 | 14.70 | 1.52 |
| Sm2 | 1 | 0.454 0.674 0.667 | 11 | 8.649 | +2.351 | 14.66 | 1.52 |
| Sm3 | 1 | 0.741 0.460 0.668 | 11 | 8.647 | +2.353 | 14.73 | 1.52 |
| Sm4 | 1 | 0.957 0.177 0.667 | 11 | 8.649 | +2.351 | 14.67 | 1.52 |
| Mg1 | 1 | 0.009 0.524 0.504 | 2 | 0.275 | +1.725 | 4.67 | 1.04 |
| Mg2 | 1 | 0.731 0.746 0.508 | 2 | 0.277 | +1.723 | 4.66 | 1.04 |
| Mg3 | 1 | 0.512 0.026 0.504 | 2 | 0.276 | +1.724 | 4.66 | 1.04 |
| Mg4 | 1 | 0.229 0.243 0.504 | 2 | 0.276 | +1.724 | 4.68 | 1.04 |
| Sc1 | 1 | 0.158 0.853 0.979 | 11 | 8.723 | +2.277 | 8.26 | 1.25 |
| Sc2 | 1 | 0.656 0.355 0.980 | 11 | 8.723 | +2.277 | 8.25 | 1.25 |
| Sc3 | 1 | 0.374 0.571 0.978 | 11 | 8.723 | +2.277 | 8.25 | 1.25 |
| Sc4 | 1 | 0.584 0.205 0.257 | 11 | 8.727 | +2.273 | 8.29 | 1.26 |
| In1 | 1 | 0.874 0.071 0.980 | 13 | 10.772 | +2.228 | 11.17 | 1.39 |
| In2 | 1 | 0.084 0.706 0.257 | 13 | 10.781 | +2.219 | 11.17 | 1.39 |
| In3 | 1 | 0.304 0.424 0.258 | 13 | 10.780 | +2.220 | 11.16 | 1.39 |
| In4 | 1 | 0.798 0.921 0.259 | 13 | 10.780 | +2.220 | 11.18 | 1.39 |
| F1 | 1 | 0.360 0.578 0.153 | 7 | 7.753 | -0.753 | 15.43 | 1.54 |
| F2 | 1 | 0.825 0.546 0.153 | 7 | 7.751 | -0.751 | 15.37 | 1.54 |
| F3 | 1 | 0.125 0.503 0.274 | 7 | 7.750 | -0.750 | 14.95 | 1.53 |
| F4 | 1 | 0.018 0.898 0.273 | 7 | 7.750 | -0.750 | 14.88 | 1.53 |
| F5 | 1 | 0.342 0.854 0.340 | 7 | 7.780 | -0.780 | 15.30 | 1.54 |
| F6 | 1 | 0.081 0.722 0.447 | 7 | 7.805 | -0.805 | 13.96 | 1.49 |
| F7 | 1 | 0.237 0.248 0.340 | 7 | 7.782 | -0.782 | 15.33 | 1.54 |
| F8 | 1 | 0.477 0.616 0.448 | 7 | 7.803 | -0.803 | 13.90 | 1.49 |
| F9 | 1 | 0.498 0.156 0.814 | 7 | 7.754 | -0.754 | 14.45 | 1.51 |
| F10 | 1 | 0.401 0.560 0.810 | 7 | 7.756 | -0.756 | 14.35 | 1.51 |
| F11 | 1 | 0.622 0.895 0.862 | 7 | 7.758 | -0.758 | 16.46 | 1.58 |
| F12 | 1 | 0.214 0.980 0.862 | 7 | 7.769 | -0.769 | 16.79 | 1.59 |
| F13 | 1 | 0.969 0.921 0.606 | 7 | 7.805 | -0.805 | 13.01 | 1.46 |
| F14 | 1 | 0.218 0.213 0.675 | 7 | 7.807 | -0.807 | 13.72 | 1.48 |
| F15 | 1 | 0.437 0.888 0.605 | 7 | 7.806 | -0.806 | 13.12 | 1.46 |
| F16 | 1 | 0.210 0.706 0.674 | 7 | 7.806 | -0.806 | 13.62 | 1.48 |
| F17 | 1 | 0.188 0.447 0.521 | 7 | 7.835 | -0.835 | 13.83 | 1.49 |
| F18 | 1 | 0.324 0.081 0.522 | 7 | 7.836 | -0.836 | 13.86 | 1.49 |
| F19 | 1 | 0.090 0.696 0.076 | 7 | 7.755 | -0.755 | 15.50 | 1.55 |
| F20 | 1 | 0.460 0.400 0.984 | 7 | 7.762 | -0.762 | 16.00 | 1.56 |
| F21 | 1 | 0.135 0.239 0.075 | 7 | 7.746 | -0.746 | 15.45 | 1.54 |
| F22 | 1 | 0.333 0.770 0.982 | 7 | 7.761 | -0.761 | 15.93 | 1.56 |
| F23 | 1 | 0.860 0.083 0.160 | 7 | 7.741 | -0.741 | 15.21 | 1.54 |
| F24 | 1 | 0.331 0.043 0.152 | 7 | 7.763 | -0.763 | 15.61 | 1.55 |
| F25 | 1 | 0.624 0.008 0.271 | 7 | 7.757 | -0.757 | 14.96 | 1.53 |
| F26 | 1 | 0.518 0.391 0.273 | 7 | 7.755 | -0.755 | 14.97 | 1.53 |
| F27 | 1 | 0.833 0.352 0.342 | 7 | 7.787 | -0.787 | 15.36 | 1.54 |
| F28 | 1 | 0.583 0.222 0.445 | 7 | 7.820 | -0.820 | 14.20 | 1.50 |
| F29 | 1 | 0.734 0.746 0.341 | 7 | 7.780 | -0.780 | 15.33 | 1.54 |
| F30 | 1 | 0.975 0.115 0.448 | 7 | 7.803 | -0.803 | 13.85 | 1.49 |
| F31 | 1 | 0.997 0.657 0.812 | 7 | 7.754 | -0.754 | 14.36 | 1.51 |
| F32 | 1 | 0.899 0.058 0.806 | 7 | 7.752 | -0.752 | 14.36 | 1.51 |
| F33 | 1 | 0.131 0.397 0.863 | 7 | 7.767 | -0.767 | 16.62 | 1.58 |
| F34 | 1 | 0.711 0.479 0.862 | 7 | 7.768 | -0.768 | 16.72 | 1.59 |
| F35 | 1 | 0.466 0.419 0.605 | 7 | 7.805 | -0.805 | 13.01 | 1.46 |
| F36 | 1 | 0.717 0.714 0.676 | 7 | 7.806 | -0.806 | 13.73 | 1.49 |
| F37 | 1 | 0.937 0.390 0.607 | 7 | 7.805 | -0.805 | 13.02 | 1.46 |
| F38 | 1 | 0.710 0.207 0.674 | 7 | 7.807 | -0.807 | 13.76 | 1.49 |
| F39 | 1 | 0.691 0.950 0.520 | 7 | 7.835 | -0.835 | 13.78 | 1.49 |
| F40 | 1 | 0.824 0.584 0.524 | 7 | 7.835 | -0.835 | 13.78 | 1.49 |
| F41 | 1 | 0.592 0.204 0.084 | 7 | 7.760 | -0.760 | 15.69 | 1.55 |
| F42 | 1 | 0.961 0.894 0.986 | 7 | 7.756 | -0.756 | 16.04 | 1.56 |
| F43 | 1 | 0.628 0.738 0.076 | 7 | 7.754 | -0.754 | 15.50 | 1.55 |
| F44 | 1 | 0.836 0.279 0.986 | 7 | 7.753 | -0.753 | 15.89 | 1.56 |

For an error bar the charges were found again in r²SCAN with lighter settings: 500 eV, a 2×1×1 mesh, a grid of 128×128×160 points and no rVV10.

```
* Integrated atomic properties
# Integrable properties 1 to 4
# Id   cp   ncp   Name  Z   mult     Volume            Pop             Lap          electrons
  1    1    1      F    9   --   1.04209142E+02  9.74352388E+00 -9.70181752E-01  7.75400540E+00
  2    2    2      F    9   --   1.03696279E+02  9.72059454E+00  6.19274884E+00  7.75090748E+00
  3    3    3      F    9   --   1.00734837E+02  9.73439320E+00 -1.89426406E+00  7.75028181E+00
  4    4    4      F    9   --   1.00399894E+02  9.72152596E+00 -5.79622840E+00  7.74999679E+00
  5    5    5      F    9   --   1.03304704E+02  9.74733979E+00  1.05836732E+00  7.78081526E+00
  6    6    6      F    9   --   9.41282728E+01  9.77368967E+00  6.12192835E+00  7.80472637E+00
  7    7    7      F    9   --   1.03419944E+02  9.74660390E+00  1.62830224E+00  7.78275586E+00
  8    8    8      F    9   --   9.37775250E+01  9.87868901E+00  2.59183111E+00  7.80350768E+00
  9    9    9      F    9   --   9.75270663E+01  9.77251167E+00 -1.29484622E+00  7.75497076E+00
  10   10   10     F    9   --   9.70965286E+01  9.70754911E+00  4.16646515E-01  7.75736967E+00
  11   11   11     F    9   --   1.11014667E+02  9.73506140E+00  1.02624331E+00  7.75832688E+00
  12   12   12     F    9   --   1.13032104E+02  9.75951442E+00  1.02747493E+01  7.76963080E+00
  13   13   13     F    9   --   8.76659692E+01  1.00404660E+01  6.91478514E+00  7.80550151E+00
  14   14   14     F    9   --   9.24534647E+01  9.85701228E+00  5.67747521E+01  7.80739010E+00
  15   15   15     F    9   --   8.84797806E+01  9.93037940E+00 -4.28294733E+01  7.80714290E+00
  16   16   16     F    9   --   9.19325990E+01  9.80148447E+00 -3.17935168E+01  7.80639040E+00
  17   17   17     F    9   --   9.31381157E+01  9.92634540E+00 -5.73280588E+00  7.83446833E+00
  18   18   18     F    9   --   9.32839420E+01  9.82189880E+00  4.67201732E+00  7.83566452E+00
  19   19   19     F    9   --   1.04514688E+02  9.74852176E+00 -8.60648631E+00  7.75551559E+00
  20   20   20     F    9   --   1.07786462E+02  9.73442131E+00 -4.46985241E-01  7.76251053E+00
  21   21   21     F    9   --   1.03983798E+02  9.71192483E+00  2.33858206E+00  7.74625210E+00
  22   22   22     F    9   --   1.07375372E+02  9.72068500E+00 -4.90798152E-01  7.76176568E+00
  23   23   23     F    9   --   1.02777694E+02  9.68805972E+00 -1.56539439E+01  7.74197340E+00
  24   24   24     F    9   --   1.05329260E+02  9.72127275E+00  4.75370493E+00  7.76421014E+00
  25   25   25     F    9   --   1.00873282E+02  9.78661973E+00  5.93297255E+00  7.75806379E+00
  26   26   26     F    9   --   1.00992231E+02  9.71652185E+00 -1.11023375E+01  7.75564067E+00
  27   27   27     F    9   --   1.03644990E+02  9.79603656E+00 -5.25530008E+00  7.78722848E+00
  28   28   28     F    9   --   9.58374570E+01  9.79101754E+00 -1.23473132E+00  7.82109839E+00
  29   29   29     F    9   --   1.03324513E+02  9.73706052E+00  2.44585151E+00  7.78067029E+00
  30   30   30     F    9   --   9.34093900E+01  9.86070949E+00  2.90437741E+00  7.80326358E+00
  31   31   31     F    9   --   9.69352513E+01  9.75246815E+00  4.44501004E-01  7.75509826E+00
  32   32   32     F    9   --   9.71376934E+01  9.75144871E+00 -1.03256160E+01  7.75311826E+00
  33   33   33     F    9   --   1.12216829E+02  9.81911071E+00  4.92371753E-01  7.76742120E+00
  34   34   34     F    9   --   1.12598926E+02  9.79497181E+00  3.32740070E+01  7.76929207E+00
  35   35   35     F    9   --   8.76550980E+01  9.85730858E+00  3.28974237E+01  7.80535521E+00
  36   36   36     F    9   --   9.25264453E+01  9.78576307E+00  6.51533555E+01  7.80707475E+00
  37   37   37     F    9   --   8.77453852E+01  9.97492171E+00 -3.22189578E+01  7.80578399E+00
  38   38   38     F    9   --   9.27899048E+01  9.81061545E+00 -5.97399461E+01  7.80752750E+00
  39   39   39     F    9   --   9.28242938E+01  9.81410961E+00 -5.08352817E+00  7.83480364E+00
  40   40   40     F    9   --   9.27625798E+01  9.84038022E+00  1.45405530E+01  7.83488378E+00
  41   41   41     F    9   --   1.05843185E+02  9.72184951E+00  1.07418248E+00  7.76085621E+00
  42   42   42     F    9   --   1.08033871E+02  9.72027898E+00  1.07228375E+01  7.75641490E+00
  43   43   43     F    9   --   1.04371394E+02  9.73089631E+00 -1.37198104E-01  7.75407750E+00
  44   44   44     F    9   --   1.07119546E+02  9.81201169E+00 -1.02649055E+01  7.75318189E+00
  45   45   45     Mg   12  --   3.17297556E+01  1.01715879E+01  1.61591907E+00  2.76053672E-01
  46   46   46     Mg   12  --   3.16948546E+01  1.00775610E+01  6.79016828E-01  2.77874734E-01
  47   47   47     Mg   12  --   3.16527736E+01  1.00635643E+01  1.39998556E+00  2.76764186E-01
  48   48   48     Mg   12  --   3.18183063E+01  1.01036714E+01  1.36837543E+00  2.76961793E-01
  49   49   49     Sc   21  --   5.59132751E+01  1.83125300E+01 -6.76524911E+00  8.72121037E+00
  50   50   50     Sc   21  --   5.58445642E+01  1.83261934E+01 -7.13001130E+00  8.72099349E+00
  51   51   51     Sc   21  --   5.57790500E+01  1.82905298E+01  2.56024255E+00  8.72080691E+00
  52   52   52     Sc   21  --   5.60362897E+01  1.81800092E+01 -4.97366608E-01  8.72441413E+00
  53   53   53     In   49  --   7.55179058E+01  4.79582215E+01  2.50919140E+01  1.07712776E+01
  54   54   54     In   49  --   7.56190834E+01  4.51003940E+01  8.34151055E+00  1.07799118E+01
  55   55   55     In   49  --   7.54716272E+01  4.52372287E+01  6.41391867E+00  1.07786656E+01
  56   56   56     In   49  --   7.55773305E+01  4.54320455E+01  3.53218830E+00  1.07790270E+01
  57   57   57     Sm   62  --   9.92596040E+01  7.94490220E+01  1.39325834E-01  8.64351507E+00
  58   58   58     Sm   62  --   9.90205091E+01  5.75562252E+01 -2.00342446E+01  8.64544963E+00
  59   59   59     Sm   62  --   9.94416992E+01  8.87960187E+01 -3.70799330E+01  8.64381010E+00
  60   60   60     Sm   62  --   9.90638759E+01  5.75728151E+01 -3.37422193E+00  8.64552594E+00
  61    --   --    ??   --  --   1.80071096E-01  2.34487103E-04 -5.98294926E-02  2.34541375E-04
  62    --   --    ??   --  --   2.97594600E-01  2.93933288E-04 -9.88944364E-02  2.92122440E-04
  63    --   --    ??   --  --   2.87775899E-01  2.81329291E-04  1.22312150E-01  2.79457297E-04
------------------------------------------------------------------------------------------------
  Sum                            5.43991032E+03  1.01124600E+03 -1.83599108E-11  4.56000002E+02
```

critic2 took 9.8 s, reading the grids included, with 16 threads (AMD EPYC).

Then they were found with those settings in the hybrid HSE06.

```
       N       E                     dE             d eps       ncg     rms          rms(c)
DAV:   1    -0.442937429644E+03   -0.44294E+03   -0.52178E+00  1912   0.140E+01    0.183E+00
DAV:   2    -0.443008132642E+03   -0.70703E-01   -0.51806E-01  2040   0.678E+00    0.139E+00
DAV:   3    -0.443005338303E+03    0.27943E-02   -0.85719E-02  2048   0.278E+00    0.112E+00
DAV:   4    -0.443002098535E+03    0.32398E-02   -0.23993E-02  1688   0.151E+00    0.827E-01
DAV:   5    -0.443000082234E+03    0.20163E-02   -0.51549E-03  1016   0.959E-01    0.644E-01
DAV:   6    -0.442998954912E+03    0.11273E-02   -0.19024E-03   720   0.623E-01    0.478E-01
DAV:   7    -0.442998387248E+03    0.56766E-03   -0.13389E-03   704   0.596E-01    0.365E-01
DAV:   8    -0.442998137968E+03    0.24928E-03   -0.13249E-03   704   0.542E-01    0.269E-01
DAV:   9    -0.442998059118E+03    0.78850E-04   -0.12754E-03   704   0.563E-01    0.206E-01
DAV:  10    -0.442998074514E+03   -0.15397E-04   -0.12834E-03   656   0.525E-01    0.151E-01
DAV:  11    -0.442998133068E+03   -0.58554E-04   -0.11989E-03   656   0.550E-01    0.117E-01
DAV:  12    -0.442998214202E+03   -0.81134E-04   -0.11573E-03   656   0.496E-01    0.852E-02
DAV:  13    -0.442998298216E+03   -0.84014E-04   -0.10357E-03   656   0.518E-01    0.677E-02
DAV:  14    -0.442998381600E+03   -0.83385E-04   -0.95578E-04   632   0.450E-01
   1 F= -.44299838E+03 E0= -.44299838E+03  d E =-.769518E-16
```

```
* Integrated atomic properties
# Integrable properties 1 to 4
# Id   cp   ncp   Name  Z   mult     Volume            Pop             Lap          electrons
  1    1    1      F    9   --   1.04452622E+02  9.75467836E+00 -9.61977194E-01  7.76538103E+00
  2    2    2      F    9   --   1.03927953E+02  9.73204776E+00  6.48527808E+00  7.76253751E+00
  3    3    3      F    9   --   1.00934302E+02  9.74026567E+00 -1.98236432E+00  7.75630156E+00
  4    4    4      F    9   --   1.00589859E+02  9.72744953E+00 -6.06647418E+00  7.75605939E+00
  5    5    5      F    9   --   1.03395729E+02  9.75084425E+00  8.47701028E-01  7.78443086E+00
  6    6    6      F    9   --   9.42807886E+01  9.77736325E+00  6.02907916E+00  7.80831935E+00
  7    7    7      F    9   --   1.03505112E+02  9.74989336E+00  1.59457732E+00  7.78611616E+00
  8    8    8      F    9   --   9.39387161E+01  9.88228985E+00  2.52979243E+00  7.80711150E+00
  9    9    9      F    9   --   9.77521250E+01  9.78442965E+00 -1.25407987E+00  7.76657034E+00
  10   10   10     F    9   --   9.72928156E+01  9.71936246E+00  4.66279168E-01  7.76877216E+00
  11   11   11     F    9   --   1.11286263E+02  9.74174906E+00  8.33770719E-01  7.76469838E+00
  12   12   12     F    9   --   1.13367487E+02  9.77179946E+00  4.70684679E+00  7.78168996E+00
  13   13   13     F    9   --   8.77823054E+01  1.00431651E+01  4.80638825E+00  7.80785505E+00
  14   14   14     F    9   --   9.25796771E+01  9.86024531E+00  5.85673431E+01  7.81016315E+00
  15   15   15     F    9   --   8.86102520E+01  9.93312031E+00 -3.98184482E+01  7.80951585E+00
  16   16   16     F    9   --   9.20482763E+01  9.80470009E+00 -3.49357964E+01  7.80912353E+00
  17   17   17     F    9   --   9.31817397E+01  9.92785659E+00 -5.73273450E+00  7.83576484E+00
  18   18   18     F    9   --   9.33302598E+01  9.82337964E+00  3.67582579E+00  7.83693419E+00
  19   19   19     F    9   --   1.04683437E+02  9.75911716E+00 -8.57141391E+00  7.76627126E+00
  20   20   20     F    9   --   1.08083479E+02  9.75087486E+00 -1.72009299E-01  7.77903819E+00
  21   21   21     F    9   --   1.04140752E+02  9.71832065E+00  2.81952646E+00  7.75275914E+00
  22   22   22     F    9   --   1.07680382E+02  9.73721761E+00 -2.74066321E-01  7.77837225E+00
  23   23   23     F    9   --   1.02959924E+02  9.69422491E+00 -1.59187620E+01  7.74828687E+00
  24   24   24     F    9   --   1.05617890E+02  9.73755509E+00  4.73116043E+00  7.78072213E+00
  25   25   25     F    9   --   1.01069391E+02  9.79728424E+00  5.72518564E+00  7.76891418E+00
  26   26   26     F    9   --   1.01202344E+02  9.72772011E+00 -1.12027643E+01  7.76700075E+00
  27   27   27     F    9   --   1.03821885E+02  9.80627414E+00 -5.36155262E+00  7.79761847E+00
  28   28   28     F    9   --   9.59877264E+01  9.79755498E+00 -1.21029919E+00  7.82768263E+00
  29   29   29     F    9   --   1.03429149E+02  9.74042937E+00  2.31234014E+00  7.78415727E+00
  30   30   30     F    9   --   9.35546498E+01  9.86444726E+00  2.54189941E+00  7.80691224E+00
  31   31   31     F    9   --   9.71385712E+01  9.76428673E+00  4.52359187E-01  7.76657583E+00
  32   32   32     F    9   --   9.72776323E+01  9.75756298E+00 -1.06450404E+01  7.75884048E+00
  33   33   33     F    9   --   1.12566743E+02  9.83152829E+00  6.12648446E-01  7.77961328E+00
  34   34   34     F    9   --   1.12936201E+02  9.80741165E+00  2.70481090E+01  7.78153215E+00
  35   35   35     F    9   --   8.77734621E+01  9.86008762E+00  3.11421583E+01  7.80776108E+00
  36   36   36     F    9   --   9.26713437E+01  9.78903303E+00  6.78842527E+01  7.80986913E+00
  37   37   37     F    9   --   8.78422404E+01  9.97753941E+00 -2.54618238E+01  7.80805953E+00
  38   38   38     F    9   --   9.29248424E+01  9.81369075E+00 -5.98225241E+01  7.81018769E+00
  39   39   39     F    9   --   9.28651925E+01  9.81566455E+00 -4.86611330E+00  7.83612780E+00
  40   40   40     F    9   --   9.27753444E+01  9.84175601E+00  1.28808548E+01  7.83604278E+00
  41   41   41     F    9   --   1.06106356E+02  9.73851544E+00  1.56654844E+00  7.77765024E+00
  42   42   42     F    9   --   1.08330069E+02  9.73164553E+00  1.05464188E+01  7.76785405E+00
  43   43   43     F    9   --   1.04580811E+02  9.74168086E+00 -6.34711004E-02  7.76501362E+00
  44   44   44     F    9   --   1.07423017E+02  9.82336929E+00 -1.05854709E+01  7.76459942E+00
  45   45   45     Mg   12  --   3.18017976E+01  1.01747037E+01  1.70001201E+00  2.78693748E-01
  46   46   46     Mg   12  --   3.17659854E+01  1.00806737E+01  7.44087614E-01  2.80490940E-01
  47   47   47     Mg   12  --   3.17253123E+01  1.00667332E+01  1.45960735E+00  2.79450579E-01
  48   48   48     Mg   12  --   3.18903807E+01  1.01067586E+01  1.44604021E+00  2.79541527E-01
  49   49   49     Sc   21  --   5.53309886E+01  1.82624246E+01 -6.44490821E+00  8.67175217E+00
  50   50   50     Sc   21  --   5.52636768E+01  1.82760047E+01 -7.44724571E+00  8.67144808E+00
  51   51   51     Sc   21  --   5.52015732E+01  1.82405946E+01  2.28630858E+00  8.67150556E+00
  52   52   52     Sc   21  --   5.54581972E+01  1.81297462E+01 -6.22363627E-01  8.67484285E+00
  53   53   53     In   49  --   7.48436758E+01  4.79387354E+01  2.62199063E+01  1.07521189E+01
  54   54   54     In   49  --   7.49578367E+01  4.50801887E+01  8.54101382E+00  1.07601633E+01
  55   55   55     In   49  --   7.48211624E+01  4.52171299E+01  6.58364567E+00  1.07589784E+01
  56   56   56     In   49  --   7.49237391E+01  4.54118133E+01  3.93669851E+00  1.07592679E+01
  57   57   57     Sm   62  --   9.84213437E+01  7.94331654E+01  6.70454254E+00  8.62795476E+00
  58   58   58     Sm   62  --   9.81987296E+01  5.75404043E+01 -1.94181219E+01  8.63000059E+00
  59   59   59     Sm   62  --   9.86028715E+01  8.87800173E+01 -3.75152056E+01  8.62815972E+00
  60   60   60     Sm   62  --   9.82391419E+01  5.75570389E+01 -4.00831135E+00  8.63010476E+00
  61    --   --    ??   --  --   1.78491915E-01  2.08735456E-04 -6.75982794E-02  2.10036926E-04
  62    --   --    ??   --  --   2.95671554E-01  2.60163961E-04 -1.21926773E-01  2.59713267E-04
  63    --   --    ??   --  --   2.90624793E-01  2.52054993E-04  1.24661083E-01  2.51700416E-04
------------------------------------------------------------------------------------------------
  Sum                            5.43991032E+03  1.01124629E+03 -1.81009513E-11  4.56000002E+02
```

The error bar is the root of the sum of the squares of the two changes in each element's mean. It covers the settings and the choice between these two functionals, and not the choice of how to divide space.

| Element | First run (e) | Lighter settings (e) | HSE06 (e) | ± |
| --- | --- | --- | --- | --- |
| Sm | +2.352 | +2.355 | +2.371 | 0.016 |
| Mg | +1.724 | +1.723 | +1.720 | 0.003 |
| Sc | +2.276 | +2.278 | +2.328 | 0.050 |
| In | +2.222 | +2.223 | +2.242 | 0.020 |
| F | -0.779 | -0.780 | -0.787 | 0.007 |

Hirshfeld's rule divides space otherwise. It shares the density at each point among the atoms in proportion to their free, neutral densities, and usually gives smaller charges. Here it was applied to the smooth valence density of the first run.

```
* Integrated atomic properties
# Integrable properties 1 to 4
# Id   cp   ncp   Name  Z   mult     Volume            Pop             Lap          electrons
  1    1    1      F    9   --   6.59568023E+01  9.20146513E+00 -2.16245808E+00  7.22115493E+00
  2    2    2      F    9   --   6.55864533E+01  9.20411748E+00 -2.17845649E+00  7.21761090E+00
  3    3    3      F    9   --   6.47619534E+01  9.18796621E+00 -2.14859831E+00  7.20781966E+00
  4    4    4      F    9   --   6.45050674E+01  9.19409806E+00 -2.14891232E+00  7.20755908E+00
  5    5    5      F    9   --   6.54209861E+01  9.21025791E+00 -2.19039413E+00  7.20708690E+00
  6    6    6      F    9   --   5.89631685E+01  9.21578069E+00 -2.42685623E+00  7.19862032E+00
  7    7    7      F    9   --   6.58298267E+01  9.22378225E+00 -2.17412057E+00  7.21089671E+00
  8    8    8      F    9   --   5.88547380E+01  9.20887320E+00 -2.43224193E+00  7.19700865E+00
  9    9    9      F    9   --   6.25000595E+01  9.24202779E+00 -2.19274732E+00  7.24320232E+00
  10   10   10     F    9   --   6.18305148E+01  9.22239245E+00 -2.20590013E+00  7.24036966E+00
  11   11   11     F    9   --   6.81606806E+01  9.23296449E+00 -2.10024578E+00  7.24372461E+00
  12   12   12     F    9   --   6.75512282E+01  9.23334696E+00 -2.17516664E+00  7.25019949E+00
  13   13   13     F    9   --   5.68018826E+01  9.25349949E+00 -2.41559516E+00  7.22085368E+00
  14   14   14     F    9   --   5.88714498E+01  9.23897648E+00 -2.38992650E+00  7.22612114E+00
  15   15   15     F    9   --   5.71453188E+01  9.26604785E+00 -2.41241993E+00  7.22276103E+00
  16   16   16     F    9   --   5.87343324E+01  9.22925079E+00 -2.39124966E+00  7.22536667E+00
  17   17   17     F    9   --   5.79000141E+01  9.22644264E+00 -2.51761746E+00  7.20022888E+00
  18   18   18     F    9   --   5.78103856E+01  9.24686844E+00 -2.52276029E+00  7.19891643E+00
  19   19   19     F    9   --   6.54580075E+01  9.19922030E+00 -2.18815245E+00  7.21752547E+00
  20   20   20     F    9   --   6.55861518E+01  9.24523487E+00 -2.25893874E+00  7.22374090E+00
  21   21   21     F    9   --   6.63516882E+01  9.19555606E+00 -2.12636513E+00  7.21233142E+00
  22   22   22     F    9   --   6.53822712E+01  9.20827970E+00 -2.25719778E+00  7.22315353E+00
  23   23   23     F    9   --   6.61259588E+01  9.19379931E+00 -2.11414316E+00  7.20740618E+00
  24   24   24     F    9   --   6.56016985E+01  9.31972618E+00 -2.23607651E+00  7.23144082E+00
  25   25   25     F    9   --   6.34638904E+01  9.23634448E+00 -2.23102062E+00  7.21100259E+00
  26   26   26     F    9   --   6.35634955E+01  9.18708243E+00 -2.22638220E+00  7.21028947E+00
  27   27   27     F    9   --   6.50279549E+01  9.22170942E+00 -2.24247832E+00  7.21929342E+00
  28   28   28     F    9   --   5.89947041E+01  9.20291741E+00 -2.49079956E+00  7.20707703E+00
  29   29   29     F    9   --   6.57403129E+01  9.22622306E+00 -2.17344973E+00  7.20931391E+00
  30   30   30     F    9   --   5.86095174E+01  9.21490468E+00 -2.43672087E+00  7.19681010E+00
  31   31   31     F    9   --   6.20399096E+01  9.24119495E+00 -2.20174460E+00  7.24196982E+00
  32   32   32     F    9   --   6.24808939E+01  9.23433857E+00 -2.14952566E+00  7.23411290E+00
  33   33   33     F    9   --   6.77542060E+01  9.24884589E+00 -2.16351860E+00  7.25238054E+00
  34   34   34     F    9   --   6.75211587E+01  9.24275627E+00 -2.17290181E+00  7.25027627E+00
  35   35   35     F    9   --   5.67573215E+01  9.24356046E+00 -2.42022046E+00  7.22015925E+00
  36   36   36     F    9   --   5.93180091E+01  9.24835251E+00 -2.36759678E+00  7.23028837E+00
  37   37   37     F    9   --   5.65141180E+01  9.22222732E+00 -2.43112743E+00  7.21712417E+00
  38   38   38     F    9   --   5.92856494E+01  9.23039714E+00 -2.38067353E+00  7.22767010E+00
  39   39   39     F    9   --   5.77469316E+01  9.24468610E+00 -2.52159408E+00  7.19963589E+00
  40   40   40     F    9   --   5.73643853E+01  9.20347083E+00 -2.54172940E+00  7.19380426E+00
  41   41   41     F    9   --   6.51786228E+01  9.22285124E+00 -2.23916274E+00  7.22709824E+00
  42   42   42     F    9   --   6.71408167E+01  9.21612597E+00 -2.16954693E+00  7.22305088E+00
  43   43   43     F    9   --   6.60439432E+01  9.20346494E+00 -2.17279484E+00  7.22132158E+00
  44   44   44     F    9   --   6.68877104E+01  9.20592692E+00 -2.16826385E+00  7.22026337E+00
  45   45   45     Mg   12  --   1.12501339E+02  1.15540839E+01  5.20867128E+00  1.68958024E+00
  46   46   46     Mg   12  --   1.12261003E+02  1.15351137E+01  5.24017934E+00  1.69756442E+00
  47   47   47     Mg   12  --   1.12269429E+02  1.16727205E+01  5.20996810E+00  1.69299442E+00
  48   48   48     Mg   12  --   1.12648052E+02  1.16704997E+01  5.24192775E+00  1.69579252E+00
  49   49   49     Sc   21  --   1.84150776E+02  2.01583318E+01  6.94744321E+00  1.03723742E+01
  50   50   50     Sc   21  --   1.83892189E+02  2.05294396E+01  6.94658556E+00  1.03715885E+01
  51   51   51     Sc   21  --   1.83017429E+02  2.01136385E+01  6.95278857E+00  1.03737053E+01
  52   52   52     Sc   21  --   1.75361691E+02  1.99460138E+01  6.95947374E+00  1.03735487E+01
  53   53   53     In   49  --   1.75610015E+02  4.67088696E+01  5.90724773E+00  1.22900259E+01
  54   54   54     In   49  --   1.68920594E+02  4.66811612E+01  5.87704437E+00  1.22909803E+01
  55   55   55     In   49  --   1.68743737E+02  4.70178274E+01  5.88426413E+00  1.22911198E+01
  56   56   56     In   49  --   1.68599156E+02  4.67190425E+01  5.88062012E+00  1.22897803E+01
  57   57   57     Sm   62  --   2.05827916E+02  5.95154334E+01  6.98521163E+00  1.02229415E+01
  58   58   58     Sm   62  --   2.05685073E+02  6.15442506E+01  7.03703140E+00  1.02327863E+01
  59   59   59     Sm   62  --   2.05628739E+02  5.93807456E+01  6.95438142E+00  1.02175930E+01
  60   60   60     Sm   62  --   2.05668994E+02  6.53111735E+01  7.03495436E+00  1.02295829E+01
------------------------------------------------------------------------------------------------
  Sum                            5.43991032E+03  9.65955701E+02  1.19528387E-10  4.56000000E+02
```

critic2 took 37.2 s, reading the grids included, with 16 threads (AMD EPYC).

| Element | Valence | Mean N | Hirshfeld charge (e) | Bader charge (e) |
| --- | --- | --- | --- | --- |
| Sm | 11 | 10.226 | +0.774 | +2.352 |
| Mg | 2 | 1.694 | +0.306 | +1.724 |
| Sc | 11 | 10.373 | +0.627 | +2.276 |
| In | 13 | 12.290 | +0.710 | +2.222 |
| F | 7 | 7.220 | -0.220 | -0.779 |

The nominal charges are oxidation states that were assumed with the composition, and not calculated, so they need not be this structure's. Against them the mean Bader charges are Sm +2.35 for +3 (78%), Mg +1.72 for +2 (86%), Sc +2.28 for +3 (76%), In +2.22 for +3 (74%) and F -0.78 for -1 (78%).

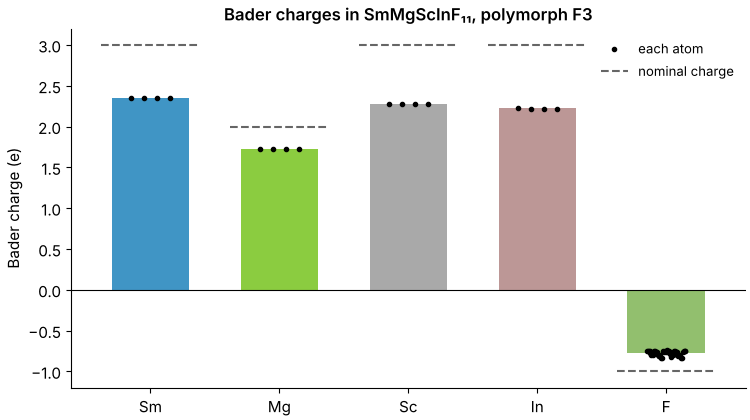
Ordering F3-4 (P1). The Bader charge of each atom (dots) and each element's mean (bars), with the assumed nominal charges (dashed).

Neighbours are pairs with no third atom in the sphere that they span, and within 1.2 times either atom's nearest distance, with each distance scaled by the two covalent radii. A contact with under a fifth of the density of the densest one between the same elements is left out, as is one whose line dips twice. Along each pair's straight line the density of all electrons was interpolated, and its least value found. That lies close to the bond critical point of an unbent bond. It is low where closed shells touch, and higher where electrons are shared. Its place divides the distance into two radii.

| Pair | Distance (Å) | In the cell | Least density (e/Å³) | First radius (Å) | Second radius (Å) |
| --- | --- | --- | --- | --- | --- |
| In4–F29 | 2.039 | 1 | 0.610 | 1.06 | 0.98 |
| In2–F5 | 2.040 | 1 | 0.608 | 1.06 | 0.98 |
| In3–F7 | 2.043 | 1 | 0.603 | 1.06 | 0.98 |
| In1–F32 | 2.051 | 1 | 0.583 | 1.07 | 0.98 |
| In2–F19 | 2.058 | 1 | 0.576 | 1.07 | 0.99 |
| In4–F43 | 2.060 | 1 | 0.574 | 1.07 | 0.99 |
| In3–F21 | 2.061 | 1 | 0.572 | 1.07 | 0.99 |
| In1–F23 | 2.065 | 1 | 0.565 | 1.07 | 0.99 |
| In2–F2 | 2.072 | 1 | 0.556 | 1.08 | 0.99 |
| In1–F11 | 2.073 | 1 | 0.558 | 1.08 | 1.00 |
| In3–F1 | 2.074 | 1 | 0.553 | 1.08 | 1.00 |
| In1–F44 | 2.075 | 1 | 0.550 | 1.08 | 1.00 |
| In4–F25 | 2.075 | 1 | 0.550 | 1.08 | 1.00 |
| In2–F4 | 2.077 | 1 | 0.546 | 1.08 | 1.00 |
| In3–F3 | 2.078 | 1 | 0.546 | 1.08 | 1.00 |
| In4–F23 | 2.078 | 1 | 0.545 | 1.08 | 1.00 |
| In1–F42 | 2.082 | 1 | 0.541 | 1.08 | 1.00 |
| In3–F26 | 2.083 | 1 | 0.540 | 1.08 | 1.00 |
| In4–F4 | 2.084 | 1 | 0.537 | 1.08 | 1.00 |
| In2–F3 | 2.086 | 1 | 0.535 | 1.08 | 1.00 |
| In1–F21 | 2.096 | 1 | 0.520 | 1.09 | 1.01 |
| In3–F8 | 2.139 | 1 | 0.472 | 1.11 | 1.03 |
| In2–F6 | 2.140 | 1 | 0.470 | 1.11 | 1.03 |
| In4–F30 | 2.144 | 1 | 0.466 | 1.11 | 1.03 |
| Sc4–F27 | 1.976 | 1 | 0.593 | 1.01 | 0.97 |
| Sc3–F10 | 1.989 | 1 | 0.566 | 1.01 | 0.97 |
| Sc2–F9 | 1.991 | 1 | 0.562 | 1.02 | 0.98 |
| Sc4–F41 | 1.993 | 1 | 0.561 | 1.02 | 0.98 |
| Sc1–F31 | 1.994 | 1 | 0.557 | 1.02 | 0.98 |
| Sc3–F33 | 2.010 | 1 | 0.537 | 1.03 | 0.98 |
| Sc1–F12 | 2.011 | 1 | 0.536 | 1.03 | 0.99 |
| Sc2–F34 | 2.011 | 1 | 0.537 | 1.03 | 0.99 |
| Sc3–F22 | 2.013 | 1 | 0.529 | 1.03 | 0.99 |
| Sc2–F20 | 2.014 | 1 | 0.528 | 1.03 | 0.99 |
| Sc4–F26 | 2.014 | 1 | 0.526 | 1.03 | 0.99 |
| Sc1–F42 | 2.017 | 1 | 0.521 | 1.03 | 0.99 |
| Sc1–F24 | 2.018 | 1 | 0.521 | 1.03 | 0.99 |
| Sc2–F2 | 2.019 | 1 | 0.517 | 1.03 | 0.99 |
| Sc2–F44 | 2.021 | 1 | 0.517 | 1.03 | 0.99 |
| Sc3–F1 | 2.021 | 1 | 0.514 | 1.03 | 0.99 |
| Sc1–F22 | 2.025 | 1 | 0.513 | 1.03 | 0.99 |
| Sc3–F20 | 2.026 | 1 | 0.511 | 1.03 | 0.99 |
| Sc4–F25 | 2.026 | 1 | 0.510 | 1.03 | 0.99 |
| Sc4–F24 | 2.030 | 1 | 0.508 | 1.04 | 0.99 |
| Sc1–F19 | 2.041 | 1 | 0.489 | 1.04 | 1.00 |
| Sc3–F43 | 2.046 | 1 | 0.482 | 1.04 | 1.00 |
| Sc2–F41 | 2.052 | 1 | 0.475 | 1.05 | 1.01 |
| Sc4–F28 | 2.110 | 1 | 0.411 | 1.05 | 1.05 |
| Sm4–F32 | 2.190 | 1 | 0.529 | 1.20 | 0.99 |
| Sm3–F31 | 2.197 | 1 | 0.523 | 1.19 | 1.01 |
| Sm1–F9 | 2.198 | 1 | 0.521 | 1.19 | 1.01 |
| Sm2–F10 | 2.199 | 1 | 0.520 | 1.19 | 1.01 |
| Sm4–F37 | 2.276 | 1 | 0.430 | 1.23 | 1.05 |
| Sm2–F11 | 2.277 | 1 | 0.428 | 1.23 | 1.05 |
| Sm1–F13 | 2.279 | 1 | 0.426 | 1.23 | 1.05 |
| Sm3–F35 | 2.281 | 1 | 0.424 | 1.23 | 1.05 |
| Sm4–F33 | 2.281 | 1 | 0.425 | 1.23 | 1.05 |
| Sm1–F12 | 2.283 | 1 | 0.424 | 1.23 | 1.05 |
| Sm2–F15 | 2.285 | 1 | 0.421 | 1.23 | 1.05 |
| Sm3–F38 | 2.286 | 1 | 0.428 | 1.23 | 1.05 |
| Sm2–F36 | 2.287 | 1 | 0.427 | 1.23 | 1.05 |
| Sm3–F34 | 2.287 | 1 | 0.420 | 1.23 | 1.05 |
| Sm1–F16 | 2.288 | 1 | 0.426 | 1.24 | 1.05 |
| Sm4–F14 | 2.288 | 1 | 0.425 | 1.24 | 1.05 |
| Sm3–F40 | 2.342 | 1 | 0.372 | 1.26 | 1.08 |
| Sm2–F17 | 2.345 | 1 | 0.370 | 1.27 | 1.08 |
| Sm4–F39 | 2.346 | 1 | 0.368 | 1.27 | 1.08 |
| Sm1–F18 | 2.347 | 1 | 0.368 | 1.27 | 1.08 |
| Sm3–F37 | 2.373 | 1 | 0.339 | 1.28 | 1.09 |
| Sm2–F35 | 2.375 | 1 | 0.337 | 1.28 | 1.09 |
| Sm1–F15 | 2.376 | 1 | 0.337 | 1.28 | 1.09 |
| Sm4–F13 | 2.382 | 1 | 0.332 | 1.29 | 1.10 |
| Sm2–F16 | 2.413 | 1 | 0.309 | 1.30 | 1.11 |
| Sm1–F14 | 2.425 | 1 | 0.300 | 1.31 | 1.12 |
| Sm3–F36 | 2.428 | 1 | 0.298 | 1.31 | 1.12 |
| Sm4–F38 | 2.428 | 1 | 0.298 | 1.31 | 1.12 |
| Sm4–F30 | 2.502 | 1 | 0.243 | 1.35 | 1.15 |
| Sm2–F8 | 2.515 | 1 | 0.235 | 1.36 | 1.16 |
| Sm1–F6 | 2.526 | 1 | 0.229 | 1.36 | 1.16 |
| Sm3–F28 | 2.539 | 1 | 0.224 | 1.37 | 1.17 |
| Mg4–F7 | 1.899 | 1 | 0.367 | 0.85 | 1.04 |
| Mg3–F5 | 1.901 | 1 | 0.364 | 0.86 | 1.05 |
| Mg2–F29 | 1.903 | 1 | 0.362 | 0.86 | 1.05 |
| Mg1–F27 | 1.904 | 1 | 0.361 | 0.86 | 1.05 |
| Mg2–F13 | 1.961 | 1 | 0.302 | 0.86 | 1.10 |
| Mg1–F37 | 1.966 | 1 | 0.298 | 0.87 | 1.10 |
| Mg4–F35 | 1.966 | 1 | 0.298 | 0.87 | 1.10 |
| Mg3–F15 | 1.975 | 1 | 0.290 | 0.87 | 1.11 |
| Mg2–F40 | 1.998 | 1 | 0.276 | 0.88 | 1.12 |
| Mg3–F39 | 2.005 | 1 | 0.271 | 0.88 | 1.12 |
| Mg4–F18 | 2.005 | 1 | 0.271 | 0.88 | 1.12 |
| Mg1–F17 | 2.007 | 1 | 0.269 | 0.88 | 1.12 |
| Mg1–F6 | 2.021 | 1 | 0.259 | 0.89 | 1.13 |
| Mg2–F8 | 2.021 | 1 | 0.259 | 0.89 | 1.13 |
| Mg3–F28 | 2.023 | 1 | 0.258 | 0.89 | 1.13 |
| Mg4–F30 | 2.024 | 1 | 0.256 | 0.89 | 1.13 |
| Mg3–F38 | 2.032 | 1 | 0.253 | 0.89 | 1.14 |
| Mg2–F36 | 2.034 | 1 | 0.252 | 0.89 | 1.14 |
| Mg4–F14 | 2.036 | 1 | 0.250 | 0.90 | 1.14 |
| Mg1–F16 | 2.039 | 1 | 0.248 | 0.90 | 1.14 |
| Mg1–F40 | 2.042 | 1 | 0.242 | 0.90 | 1.14 |
| Mg3–F18 | 2.042 | 1 | 0.242 | 0.90 | 1.14 |
| Mg2–F39 | 2.046 | 1 | 0.240 | 0.90 | 1.15 |
| Mg4–F17 | 2.050 | 1 | 0.236 | 0.90 | 1.15 |

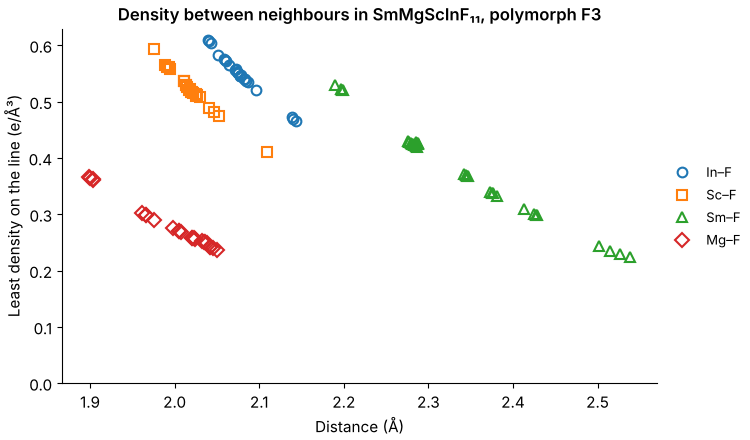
Ordering F3-4 (P1). The least electron density on the straight line between each pair of neighbours, against their distance.

This is the density in e/Å³ along the densest contact of each pair of elements, against the share of the way from the first atom to the second.

| Share | In–F, 2.04 Å | Sc–F, 1.98 Å | Sm–F, 2.19 Å | Mg–F, 1.90 Å |
| --- | --- | --- | --- | --- |
| 0.15 | 31 | 12.3 | 58.2 | 20.3 |
| 0.20 | 20.1 | 7.64 | 18.3 | 9.06 |
| 0.25 | 11.7 | 5.54 | 7.04 | 3.83 |
| 0.30 | 5.88 | 3.47 | 3.83 | 1.63 |
| 0.35 | 2.84 | 2 | 2.32 | 0.752 |
| 0.40 | 1.44 | 1.15 | 1.4 | 0.434 |
| 0.45 | 0.838 | 0.73 | 0.863 | 0.367 |
| 0.50 | 0.628 | 0.595 | 0.598 | 0.435 |
| 0.55 | 0.638 | 0.655 | 0.529 | 0.617 |
| 0.60 | 0.827 | 0.9 | 0.631 | 0.955 |
| 0.65 | 1.25 | 1.4 | 0.945 | 1.54 |
| 0.70 | 2.02 | 2.26 | 1.59 | 2.51 |
| 0.75 | 3.36 | 3.75 | 2.79 | 4.12 |
| 0.80 | 5.62 | 6.17 | 4.94 | 6.65 |
| 0.85 | 8.93 | 9.62 | 8.37 | 10.1 |

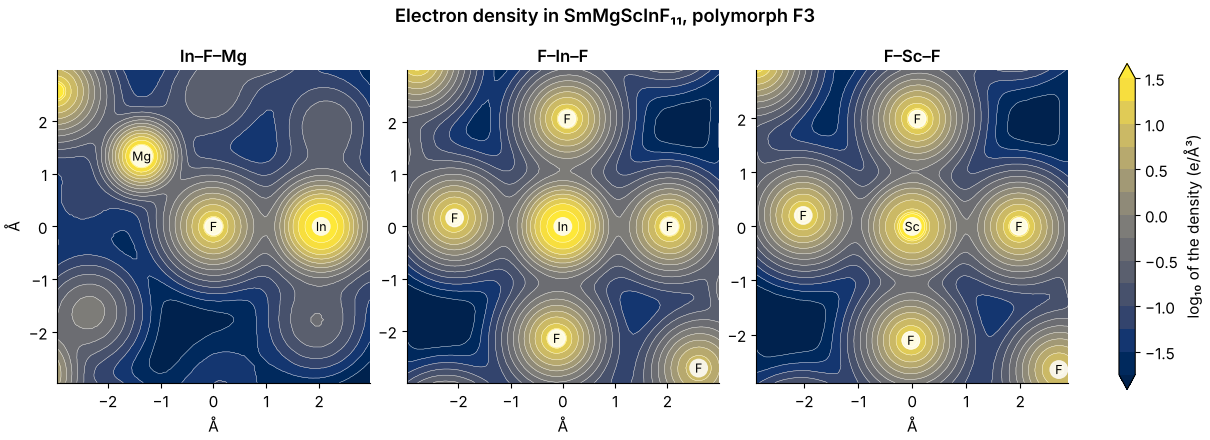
Ordering F3-4 (P1). The density of all electrons in planes through In–F–Mg, F–In–F and F–Sc–F, with contours a quarter of a decade apart. Atoms within 0.35 Å of a plane are labelled.

The electron localisation function, ELF, is near 1 where electrons pair, 0.5 in a uniform gas, and near 0 between closed shells. It was found from the smooth valence orbitals on a grid of 56×56×70 points, so it is only qualitative near a nucleus, and means nothing inside the cores. These are its values along the same lines.

| Share | In–F | Sc–F | Sm–F | Mg–F |
| --- | --- | --- | --- | --- |
| 0.25 | 0.04 | 0.87 | 0.68 | 0.07 |
| 0.30 | 0.11 | 0.85 | 0.74 | 0.13 |
| 0.35 | 0.17 | 0.74 | 0.75 | 0.22 |
| 0.40 | 0.18 | 0.47 | 0.67 | 0.36 |
| 0.45 | 0.15 | 0.19 | 0.46 | 0.53 |
| 0.50 | 0.13 | 0.12 | 0.24 | 0.65 |
| 0.55 | 0.22 | 0.25 | 0.18 | 0.74 |
| 0.60 | 0.46 | 0.52 | 0.33 | 0.80 |
| 0.65 | 0.70 | 0.74 | 0.59 | 0.83 |
| 0.70 | 0.81 | 0.82 | 0.78 | 0.84 |
| 0.75 | 0.81 | 0.82 | 0.82 | 0.83 |

| Pair | Mean ELF where the density is least |
| --- | --- |
| In–F | 0.14 |
| Sc–F | 0.11 |
| Sm–F | 0.11 |
| Mg–F | 0.50 |

Only the outer shell of Mg counts in this ELF, which raises it beside that element even where a bond is ionic. A high value there doesn't show covalent bonding.

Its maxima above 0.6 that lie over 0.45 Å from every nucleus mark bonding pairs, lone pairs, or the closed outer shell of an anion or a cation. One this close to a heavy atom can lie inside its core. In a void with almost no density the function is unreliable. Those over 0.5 Å beyond the nearest atom's covalent radius aren't listed. This is the highest beside each site.

| Nearest site | ELF | Fractional position | Distance (Å) | Next nearest | Its distance (Å) |
| --- | --- | --- | --- | --- | --- |
| Sc4 | 0.88 | 0.607 0.161 0.243 | 0.55 | F25 | 1.57 |
| Sc3 | 0.88 | 0.429 0.625 0.014 | 0.53 | F43 | 1.58 |
| Sc1 | 0.88 | 0.214 0.857 0.971 | 0.54 | F22 | 1.57 |
| Sc2 | 0.88 | 0.643 0.321 0.014 | 0.56 | F41 | 1.50 |
| F21 | 0.86 | 0.161 0.196 0.057 | 0.57 | In1 | 2.25 |
| F4 | 0.86 | 0.054 0.946 0.257 | 0.56 | In4 | 2.30 |
| F23 | 0.86 | 0.911 0.143 0.200 | 0.55 | In4 | 2.28 |
| F3 | 0.86 | 0.071 0.464 0.286 | 0.57 | In2 | 2.30 |
| F5 | 0.85 | 0.357 0.821 0.300 | 0.57 | In2 | 2.20 |
| F7 | 0.85 | 0.250 0.196 0.314 | 0.58 | Mg4 | 2.19 |
| F29 | 0.85 | 0.750 0.696 0.314 | 0.58 | Mg2 | 2.22 |
| F43 | 0.85 | 0.661 0.732 0.043 | 0.55 | Sc3 | 2.30 |
| F19 | 0.85 | 0.125 0.661 0.071 | 0.55 | Sc1 | 2.23 |
| F1 | 0.85 | 0.339 0.625 0.171 | 0.56 | In3 | 2.26 |
| F25 | 0.85 | 0.589 0.982 0.300 | 0.56 | Sc4 | 2.24 |
| F42 | 0.85 | 0.911 0.839 0.986 | 0.55 | Sc1 | 2.27 |
| F16 | 0.85 | 0.196 0.696 0.714 | 0.53 | Mg1 | 2.25 |
| F38 | 0.85 | 0.696 0.196 0.714 | 0.53 | Mg3 | 2.25 |
| F2 | 0.85 | 0.804 0.589 0.171 | 0.54 | In2 | 2.20 |
| F44 | 0.85 | 0.893 0.321 0.986 | 0.53 | In1 | 2.25 |
| F14 | 0.85 | 0.268 0.268 0.714 | 0.53 | Mg4 | 2.25 |
| F32 | 0.85 | 0.929 0.018 0.800 | 0.54 | In1 | 2.26 |
| F36 | 0.85 | 0.768 0.768 0.714 | 0.52 | Mg2 | 2.22 |
| F11 | 0.85 | 0.607 0.875 0.900 | 0.54 | In1 | 2.21 |
| F26 | 0.85 | 0.571 0.446 0.314 | 0.55 | Sc4 | 2.25 |
| F6 | 0.85 | 0.036 0.750 0.443 | 0.57 | In2 | 2.27 |
| F30 | 0.85 | 0.964 0.161 0.429 | 0.54 | Mg4 | 2.10 |
| F8 | 0.85 | 0.464 0.661 0.429 | 0.54 | Mg2 | 2.11 |
| F27 | 0.85 | 0.857 0.321 0.314 | 0.53 | Mg1 | 2.16 |
| F24 | 0.85 | 0.304 0.054 0.186 | 0.54 | Sc4 | 2.22 |
| F9 | 0.85 | 0.536 0.143 0.786 | 0.57 | Sc2 | 2.25 |
| F31 | 0.85 | 0.036 0.643 0.786 | 0.56 | Sc1 | 2.23 |
| F10 | 0.85 | 0.429 0.518 0.800 | 0.55 | Sc3 | 2.23 |
| F33 | 0.85 | 0.089 0.411 0.886 | 0.56 | Sc3 | 2.25 |
| F22 | 0.85 | 0.393 0.821 0.986 | 0.57 | Sc3 | 2.25 |
| F20 | 0.85 | 0.411 0.339 0.971 | 0.53 | Sc2 | 2.19 |
| F41 | 0.85 | 0.536 0.143 0.043 | 0.58 | Sc4 | 2.24 |
| F34 | 0.85 | 0.768 0.536 0.900 | 0.55 | Sc2 | 2.17 |
| F12 | 0.85 | 0.268 0.036 0.900 | 0.54 | Sc1 | 2.16 |
| F28 | 0.85 | 0.518 0.214 0.429 | 0.55 | Mg3 | 2.09 |
| F17 | 0.85 | 0.125 0.446 0.500 | 0.56 | Mg1 | 1.50 |
| F39 | 0.85 | 0.625 0.946 0.500 | 0.57 | Mg3 | 1.49 |
| F40 | 0.85 | 0.857 0.554 0.500 | 0.57 | Mg1 | 1.52 |
| F18 | 0.84 | 0.304 0.036 0.471 | 0.56 | Mg3 | 1.89 |
| F15 | 0.84 | 0.482 0.929 0.586 | 0.59 | Mg3 | 1.44 |
| F13 | 0.84 | 0.911 0.857 0.586 | 0.57 | Mg2 | 1.44 |
| F37 | 0.84 | 0.982 0.429 0.586 | 0.60 | Mg1 | 1.43 |
| F35 | 0.84 | 0.411 0.357 0.586 | 0.55 | Mg4 | 1.46 |
| Sm2 | 0.80 | 0.464 0.679 0.600 | 0.80 | F8 | 1.75 |
| Sm1 | 0.80 | 0.179 0.893 0.600 | 0.77 | F6 | 1.78 |
| Sm4 | 0.80 | 0.964 0.179 0.600 | 0.79 | F30 | 1.75 |
| Sm3 | 0.80 | 0.679 0.411 0.586 | 0.84 | F28 | 1.80 |

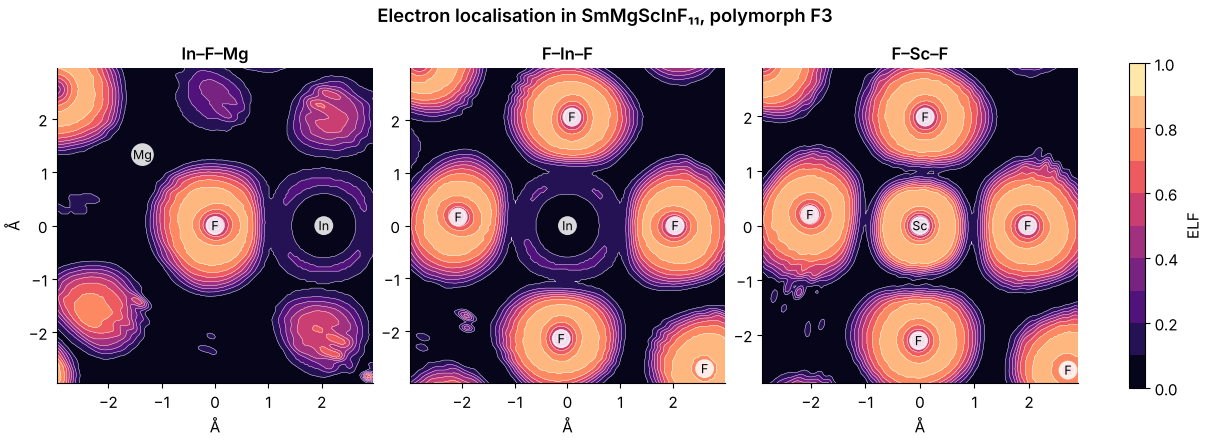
Ordering F3-4 (P1). The electron localisation function of the valence electrons in planes through In–F–Mg, F–In–F and F–Sc–F. Atoms within 0.35 Å of a plane are labelled, and values inside their cores mean nothing. Any specks or ragged edges where the density is low are numerical noise.

VASP averages an electron's electrostatic energy in the smooth density over a small sphere round each nucleus. Between atoms of one element, a lower energy tends to bind the core electrons more tightly. It isn't a core level, which also feels exchange and correlation, and the true shape of the atom's own shells inside its sphere. So calculated core levels can split by more or less. These are VASP's values in eV, with the atoms in order of atomic number.

```
 average (electrostatic) potential at core
       1-120.2925       2-120.2839       3-120.4412       4-120.4277       5-119.8372
       6-120.6017       7-119.8243       8-120.6433       9-120.0748      10-120.0632
      11-119.9545      12-119.8995      13-120.5331      14-120.2772      15-120.5102
      16-120.2894      17-120.2566      18-120.2631      19-120.0763      20-120.1090
      21-120.1376      22-120.0825      23-120.3711      24-120.1542      25-120.3875
      26-120.3922      27-119.8201      28-120.4003      29-119.8778      30-120.6305
      31-120.0119      32-120.1008      33-119.9162      34-119.8869      35-120.5365
      36-120.2754      37-120.5330      38-120.2757      39-120.2543      40-120.2346
      41-120.0923      42-120.1211      43-120.1106      44-120.1509      45 -41.0891
      46 -41.0740      47 -41.0546      48 -41.0909      49-105.6341      50-105.6677
      51-105.6631      52-105.8140      53 -81.2507      54 -81.4213      55 -81.4333
      56 -81.4536      57 -39.7100      58 -39.6930      59 -39.6916      60 -39.6865
```

| Site | Energy at the core (eV) | Below the element's mean (eV) | Madelung potential of the Bader charges (V) | Of the nominal charges (V) |
| --- | --- | --- | --- | --- |
| Sm1 | -39.710 | +0.01 | -20.46 | -26.23 |
| Sm2 | -39.693 | 0.00 | -20.43 | -26.22 |
| Sm3 | -39.692 | 0.00 | -20.48 | -26.25 |
| Sm4 | -39.687 | -0.01 | -20.45 | -26.24 |
| Mg1 | -41.089 | +0.01 | -18.72 | -22.46 |
| Mg2 | -41.074 | 0.00 | -18.67 | -22.39 |
| Mg3 | -41.055 | -0.02 | -18.69 | -22.36 |
| Mg4 | -41.091 | +0.01 | -18.67 | -22.38 |
| Sc1 | -105.634 | -0.06 | -23.20 | -30.41 |
| Sc2 | -105.668 | -0.03 | -23.16 | -30.40 |
| Sc3 | -105.663 | -0.03 | -23.16 | -30.38 |
| Sc4 | -105.814 | +0.12 | -22.70 | -29.61 |
| In1 | -81.251 | -0.14 | -22.11 | -29.44 |
| In2 | -81.421 | +0.03 | -21.57 | -28.61 |
| In3 | -81.433 | +0.04 | -21.57 | -28.61 |
| In4 | -81.454 | +0.06 | -21.54 | -28.60 |
| F1 | -120.293 | +0.08 | +8.98 | +12.29 |
| F2 | -120.284 | +0.07 | +8.94 | +12.23 |
| F3 | -120.441 | +0.23 | +9.03 | +12.45 |
| F4 | -120.428 | +0.21 | +9.02 | +12.44 |
| F5 | -119.837 | -0.38 | +9.10 | +11.61 |
| F6 | -120.602 | +0.39 | +10.44 | +13.00 |
| F7 | -119.824 | -0.39 | +9.09 | +11.56 |
| F8 | -120.643 | +0.43 | +10.49 | +13.11 |
| F9 | -120.075 | -0.14 | +8.86 | +11.58 |
| F10 | -120.063 | -0.15 | +8.84 | +11.53 |
| F11 | -119.954 | -0.26 | +8.37 | +11.08 |
| F12 | -119.900 | -0.31 | +8.63 | +11.20 |
| F13 | -120.533 | +0.32 | +10.66 | +12.92 |
| F14 | -120.277 | +0.06 | +10.06 | +12.16 |
| F15 | -120.510 | +0.30 | +10.65 | +12.90 |
| F16 | -120.289 | +0.08 | +10.06 | +12.15 |
| F17 | -120.257 | +0.04 | +10.62 | +12.30 |
| F18 | -120.263 | +0.05 | +10.67 | +12.39 |
| F19 | -120.076 | -0.14 | +8.72 | +11.91 |
| F20 | -120.109 | -0.10 | +9.00 | +11.96 |
| F21 | -120.138 | -0.08 | +8.49 | +11.80 |
| F22 | -120.082 | -0.13 | +8.96 | +11.92 |
| F23 | -120.371 | +0.16 | +8.70 | +12.12 |
| F24 | -120.154 | -0.06 | +9.19 | +12.36 |
| F25 | -120.388 | +0.17 | +9.26 | +12.57 |
| F26 | -120.392 | +0.18 | +9.23 | +12.54 |
| F27 | -119.820 | -0.39 | +9.35 | +11.70 |
| F28 | -120.400 | +0.19 | +10.58 | +12.94 |
| F29 | -119.878 | -0.34 | +9.11 | +11.61 |
| F30 | -120.630 | +0.42 | +10.45 | +13.02 |
| F31 | -120.012 | -0.20 | +8.75 | +11.43 |
| F32 | -120.101 | -0.11 | +8.63 | +11.43 |
| F33 | -119.916 | -0.30 | +8.63 | +11.23 |
| F34 | -119.887 | -0.33 | +8.61 | +11.17 |
| F35 | -120.537 | +0.32 | +10.68 | +12.95 |
| F36 | -120.275 | +0.06 | +10.06 | +12.16 |
| F37 | -120.533 | +0.32 | +10.63 | +12.87 |
| F38 | -120.276 | +0.06 | +10.08 | +12.21 |
| F39 | -120.254 | +0.04 | +10.64 | +12.37 |
| F40 | -120.235 | +0.02 | +10.59 | +12.24 |
| F41 | -120.092 | -0.12 | +9.01 | +12.08 |
| F42 | -120.121 | -0.09 | +8.74 | +11.84 |
| F43 | -120.111 | -0.10 | +8.77 | +11.97 |
| F44 | -120.151 | -0.06 | +8.72 | +11.81 |

The Madelung potentials are Ewald sums over point charges at the other nuclei. A higher one binds electrons more tightly, but it leaves out the atom's own charge and the shapes of its neighbours, so it need not follow small shifts. Their energy, E = ½ Σ qV, is -8.74 eV per atom with the Bader charges and -14.46 with the nominal ones.

### Ordering F3-15 (P1)

The cell has 60 atoms, and these vectors in Å, which fix the axes x, y and z and all fractional coordinates: a₁ = (9.2693, 0.0007, -0.0390); a₂ = (-3.3685, 8.6380, 0.0352); a₃ = (-2.3207, -4.7522, 10.0569). The 4f electrons of Sm are kept in the core, so their levels, moments and transitions are left out. The density is that of r²SCAN+rVV10 in VASP at 600 eV, on a 2×2×2 mesh of k-points, and is tabulated on a grid of 160×160×192 points.

```
       N       E                     dE             d eps       ncg     rms          rms(c)
DAV:   1    -0.631093303320E+03   -0.63109E+03   -0.97938E+00  8736   0.226E+01    0.406E+00
DAV:   2    -0.630954367437E+03    0.13894E+00   -0.10850E+00  8856   0.108E+01    0.197E+00
DAV:   3    -0.630944716685E+03    0.96508E-02   -0.26107E-01  9088   0.382E+00    0.134E+00
DAV:   4    -0.630948347009E+03   -0.36303E-02   -0.47555E-02  9016   0.256E+00    0.130E+00
DAV:   5    -0.630950841244E+03   -0.24942E-02   -0.12217E-02  9088   0.114E+00    0.506E-01
DAV:   6    -0.630948699760E+03    0.21415E-02   -0.95650E-03  9072   0.110E+00    0.109E-01
DAV:   7    -0.630948891669E+03   -0.19191E-03   -0.32073E-03  9088   0.468E-01    0.602E-02
DAV:   8    -0.630948913278E+03   -0.21610E-04   -0.43686E-04  7472   0.229E-01    0.474E-02
DAV:   9    -0.630948894273E+03    0.19005E-04   -0.28801E-04  7104   0.164E-01    0.224E-02
DAV:  10    -0.630948903134E+03   -0.88607E-05   -0.46811E-05  4200   0.134E-01
   1 F= -.63094890E+03 E0= -.63094890E+03  d E =-.630883E-22
```

This is critic2's table, with the atoms in order of atomic number. Volumes are in bohr³, each of 0.14818 Å³. The last column has the valence electrons in each basin, and the columns cp, ncp and mult, which label the sites, aren't used. Nor are Pop and Lap, the sums of the whole density and its Laplacian, which the cusps spoil.

```
* Integrated atomic properties
# Integrable properties 1 to 4
# Id   cp   ncp   Name  Z   mult     Volume            Pop             Lap          electrons
  1    1    1      F    9   --   1.04899743E+02  9.75340831E+00 -3.08443591E-01  7.76269855E+00
  2    2    2      F    9   --   1.05094203E+02  9.74175168E+00 -7.97350973E-01  7.76473506E+00
  3    3    3      F    9   --   1.02212018E+02  9.78545952E+00  3.43429410E+00  7.76475494E+00
  4    4    4      F    9   --   1.02083627E+02  9.76337112E+00 -1.06551139E+01  7.75813796E+00
  5    5    5      F    9   --   1.04249868E+02  9.80563063E+00 -1.76267764E-01  7.78851638E+00
  6    6    6      F    9   --   9.57723345E+01  9.83713944E+00  7.45502517E+00  7.81888357E+00
  7    7    7      F    9   --   1.04459151E+02  9.78003539E+00  5.91591698E-02  7.78779178E+00
  8    8    8      F    9   --   9.57121702E+01  9.81220189E+00  1.28446138E+00  7.81944473E+00
  9    9    9      F    9   --   9.69148077E+01  9.75510946E+00  3.17913070E-02  7.75652050E+00
  10   10   10     F    9   --   9.65004848E+01  9.73427654E+00  1.14272486E+00  7.75405706E+00
  11   11   11     F    9   --   1.10947957E+02  9.80740206E+00 -6.53224315E+00  7.75928908E+00
  12   12   12     F    9   --   1.11764407E+02  9.75242823E+00 -1.27747716E+00  7.75819446E+00
  13   13   13     F    9   --   8.83581728E+01  9.86387795E+00  3.99116635E+00  7.80665057E+00
  14   14   14     F    9   --   9.18060477E+01  9.81256477E+00 -1.66445223E+01  7.80534496E+00
  15   15   15     F    9   --   8.75698364E+01  9.81906111E+00 -1.49620608E+00  7.80445836E+00
  16   16   16     F    9   --   9.23812944E+01  9.80282823E+00 -1.74165215E+01  7.80644946E+00
  17   17   17     F    9   --   9.30851587E+01  9.83569487E+00  2.52813862E+00  7.83471109E+00
  18   18   18     F    9   --   9.34013407E+01  9.86267721E+00  1.78037775E+00  7.83505600E+00
  19   19   19     F    9   --   1.04031360E+02  9.76304794E+00 -6.97421510E-01  7.74889490E+00
  20   20   20     F    9   --   1.07410440E+02  9.73730749E+00  3.38274414E-01  7.76054526E+00
  21   21   21     F    9   --   1.05219676E+02  9.74032148E+00  1.52278445E+00  7.75153305E+00
  22   22   22     F    9   --   1.07528287E+02  9.78379527E+00  4.41862794E+00  7.75533845E+00
  23   23   23     F    9   --   1.01836194E+02  9.72712101E+00 -2.50914455E+00  7.73875513E+00
  24   24   24     F    9   --   1.02802103E+02  9.72166134E+00  3.13325004E+00  7.74073332E+00
  25   25   25     F    9   --   1.00843689E+02  9.74845995E+00 -1.72345150E+00  7.75105183E+00
  26   26   26     F    9   --   1.00902054E+02  9.75434547E+00  2.66503913E+00  7.75743420E+00
  27   27   27     F    9   --   1.03148686E+02  9.77546647E+00  2.46938429E+00  7.78026252E+00
  28   28   28     F    9   --   9.35687711E+01  9.79884377E+00  3.36327173E+00  7.80335442E+00
  29   29   29     F    9   --   1.02863314E+02  9.81755561E+00 -8.27657754E-01  7.77978814E+00
  30   30   30     F    9   --   9.40959421E+01  9.79940722E+00 -5.75776729E+00  7.80430922E+00
  31   31   31     F    9   --   9.73506749E+01  9.82016634E+00  4.83840262E+00  7.75127001E+00
  32   32   32     F    9   --   9.67694937E+01  9.75250691E+00  8.95631550E-01  7.74951752E+00
  33   33   33     F    9   --   1.13046453E+02  9.76300330E+00 -6.82439068E+00  7.76882456E+00
  34   34   34     F    9   --   1.11286463E+02  9.75531989E+00  2.59665564E-01  7.76612910E+00
  35   35   35     F    9   --   8.74454653E+01  9.80283886E+00 -6.81967039E+00  7.80480238E+00
  36   36   36     F    9   --   9.28937443E+01  9.80272589E+00 -1.95325227E+00  7.80715378E+00
  37   37   37     F    9   --   8.77604782E+01  9.82711723E+00 -9.15082874E-01  7.80466581E+00
  38   38   38     F    9   --   9.23904523E+01  9.85268951E+00  1.31201020E+00  7.80632342E+00
  39   39   39     F    9   --   9.34819877E+01  9.86575805E+00  3.00758410E+00  7.83641428E+00
  40   40   40     F    9   --   9.31276689E+01  9.85844527E+00  1.68134289E+00  7.83479688E+00
  41   41   41     F    9   --   1.04567764E+02  9.73139204E+00  9.79300598E-01  7.75374293E+00
  42   42   42     F    9   --   1.06448950E+02  9.74026092E+00  8.49354559E+00  7.74644121E+00
  43   43   43     F    9   --   1.04252898E+02  9.77340703E+00  8.35070146E+00  7.75521752E+00
  44   44   44     F    9   --   1.06384774E+02  9.74612937E+00 -2.35228361E+01  7.75195642E+00
  45   45   45     Mg   12  --   3.13682469E+01  1.01590069E+01 -1.06851495E+00  2.77480197E-01
  46   46   46     Mg   12  --   3.13618008E+01  1.02558146E+01 -2.59004642E+00  2.76477986E-01
  47   47   47     Mg   12  --   3.16424424E+01  1.01449802E+01 -1.24942397E+00  2.75322794E-01
  48   48   48     Mg   12  --   3.14944868E+01  1.01428799E+01 -1.42561197E+00  2.75735505E-01
  49   49   49     Sc   21  --   5.58126575E+01  1.84717093E+01 -1.26803130E+00  8.72722803E+00
  50   50   50     Sc   21  --   5.58649671E+01  1.83112840E+01 -1.73035593E+00  8.72656234E+00
  51   51   51     Sc   21  --   5.55701058E+01  1.83508683E+01  4.92484575E-01  8.72412419E+00
  52   52   52     Sc   21  --   5.57136476E+01  1.83437616E+01 -1.96285603E+00  8.72401540E+00
  53   53   53     In   49  --   7.53479078E+01  4.51901086E+01 -6.30881155E+00  1.07716718E+01
  54   54   54     In   49  --   7.51493758E+01  5.10854915E+01  1.16587508E+01  1.07724319E+01
  55   55   55     In   49  --   7.54117219E+01  4.52404934E+01  3.33744325E+00  1.07799345E+01
  56   56   56     In   49  --   7.53238574E+01  4.61286322E+01  3.48677290E+00  1.07808046E+01
  57   57   57     Sm   62  --   9.92380014E+01  6.03649485E+01  1.34414708E+01  8.64778211E+00
  58   58   58     Sm   62  --   9.90632049E+01  5.98988986E+01  1.80630013E+01  8.64843794E+00
  59   59   59     Sm   62  --   9.89583457E+01  5.81087128E+01  3.26816707E-01  8.64885239E+00
  60   60   60     Sm   62  --   9.91600654E+01  5.85197592E+01  4.21577789E+00  8.64818856E+00
------------------------------------------------------------------------------------------------
  Sum                            5.43515124E+03  9.69301362E+02 -1.01270103E-11  4.56000001E+02
```

critic2 took 22.5 s, reading the grids included, with 16 threads (AMD EPYC).

The basins hold 456.000 of the cell's 456 valence electrons, and fill 805.41 of its 805.41 Å³. An atom's charge is the valence count that the calculation gives it, less the electrons N in its basin. Its radius is that of a sphere of the basin's volume.

| Site | Atoms | Fractional position | Valence | N | Charge (e) | Volume (Å³) | Radius (Å) |
| --- | --- | --- | --- | --- | --- | --- | --- |
| Sm1 | 1 | 0.424 0.704 0.667 | 11 | 8.648 | +2.352 | 14.71 | 1.52 |
| Sm2 | 1 | 0.212 0.992 0.666 | 11 | 8.648 | +2.352 | 14.68 | 1.52 |
| Sm3 | 1 | 0.927 0.208 0.666 | 11 | 8.649 | +2.351 | 14.66 | 1.52 |
| Sm4 | 1 | 0.710 0.492 0.666 | 11 | 8.648 | +2.352 | 14.69 | 1.52 |
| Mg1 | 1 | 0.495 0.979 0.506 | 2 | 0.278 | +1.722 | 4.65 | 1.04 |
| Mg2 | 1 | 0.777 0.762 0.505 | 2 | 0.277 | +1.724 | 4.65 | 1.04 |
| Mg3 | 1 | 0.993 0.479 0.502 | 2 | 0.275 | +1.725 | 4.69 | 1.04 |
| Mg4 | 1 | 0.275 0.259 0.503 | 2 | 0.276 | +1.724 | 4.67 | 1.04 |
| Sc1 | 1 | 0.174 0.555 0.258 | 11 | 8.727 | +2.273 | 8.27 | 1.25 |
| Sc2 | 1 | 0.955 0.833 0.258 | 11 | 8.727 | +2.273 | 8.28 | 1.25 |
| Sc3 | 1 | 0.321 0.622 0.978 | 11 | 8.724 | +2.276 | 8.23 | 1.25 |
| Sc4 | 1 | 0.603 0.409 0.978 | 11 | 8.724 | +2.276 | 8.26 | 1.25 |
| In1 | 1 | 0.823 0.127 0.980 | 13 | 10.772 | +2.228 | 11.17 | 1.39 |
| In2 | 1 | 0.107 0.907 0.980 | 13 | 10.772 | +2.228 | 11.14 | 1.39 |
| In3 | 1 | 0.671 0.049 0.257 | 13 | 10.780 | +2.220 | 11.17 | 1.39 |
| In4 | 1 | 0.457 0.338 0.257 | 13 | 10.781 | +2.219 | 11.16 | 1.39 |
| F1 | 1 | 0.791 0.581 0.152 | 7 | 7.763 | -0.763 | 15.54 | 1.55 |
| F2 | 1 | 0.323 0.611 0.153 | 7 | 7.765 | -0.765 | 15.57 | 1.55 |
| F3 | 1 | 0.136 0.760 0.270 | 7 | 7.765 | -0.765 | 15.15 | 1.53 |
| F4 | 1 | 0.255 0.383 0.271 | 7 | 7.758 | -0.758 | 15.13 | 1.53 |
| F5 | 1 | 0.008 0.489 0.340 | 7 | 7.788 | -0.788 | 15.45 | 1.55 |
| F6 | 1 | 0.362 0.725 0.445 | 7 | 7.819 | -0.819 | 14.19 | 1.50 |
| F7 | 1 | 0.103 0.082 0.341 | 7 | 7.788 | -0.788 | 15.48 | 1.55 |
| F8 | 1 | 0.972 0.832 0.445 | 7 | 7.819 | -0.819 | 14.18 | 1.50 |
| F9 | 1 | 0.312 0.651 0.811 | 7 | 7.756 | -0.756 | 14.36 | 1.51 |
| F10 | 1 | 0.408 0.248 0.810 | 7 | 7.754 | -0.754 | 14.30 | 1.51 |
| F11 | 1 | 0.239 0.964 0.861 | 7 | 7.759 | -0.759 | 16.44 | 1.58 |
| F12 | 1 | 0.646 0.875 0.861 | 7 | 7.758 | -0.758 | 16.56 | 1.58 |
| F13 | 1 | 0.637 0.685 0.604 | 7 | 7.807 | -0.807 | 13.09 | 1.46 |
| F14 | 1 | 0.456 0.460 0.673 | 7 | 7.805 | -0.805 | 13.60 | 1.48 |
| F15 | 1 | 0.169 0.716 0.605 | 7 | 7.804 | -0.804 | 12.98 | 1.46 |
| F16 | 1 | 0.464 0.966 0.675 | 7 | 7.806 | -0.806 | 13.69 | 1.48 |
| F17 | 1 | 0.334 0.073 0.522 | 7 | 7.835 | -0.835 | 13.79 | 1.49 |
| F18 | 1 | 0.197 0.438 0.521 | 7 | 7.835 | -0.835 | 13.84 | 1.49 |
| F19 | 1 | 0.993 0.389 0.083 | 7 | 7.749 | -0.749 | 15.42 | 1.54 |
| F20 | 1 | 0.521 0.584 0.983 | 7 | 7.761 | -0.761 | 15.92 | 1.56 |
| F21 | 1 | 0.948 0.840 0.083 | 7 | 7.752 | -0.752 | 15.59 | 1.55 |
| F22 | 1 | 0.646 0.213 0.986 | 7 | 7.755 | -0.755 | 15.93 | 1.56 |
| F23 | 1 | 0.301 0.076 0.159 | 7 | 7.739 | -0.739 | 15.09 | 1.53 |
| F24 | 1 | 0.832 0.111 0.158 | 7 | 7.741 | -0.741 | 15.23 | 1.54 |
| F25 | 1 | 0.649 0.270 0.272 | 7 | 7.751 | -0.751 | 14.94 | 1.53 |
| F26 | 1 | 0.759 0.876 0.270 | 7 | 7.757 | -0.757 | 14.95 | 1.53 |
| F27 | 1 | 0.497 0.985 0.341 | 7 | 7.780 | -0.780 | 15.29 | 1.54 |
| F28 | 1 | 0.865 0.225 0.446 | 7 | 7.803 | -0.803 | 13.87 | 1.49 |
| F29 | 1 | 0.606 0.595 0.340 | 7 | 7.780 | -0.780 | 15.24 | 1.54 |
| F30 | 1 | 0.471 0.332 0.446 | 7 | 7.804 | -0.804 | 13.94 | 1.49 |
| F31 | 1 | 0.811 0.155 0.807 | 7 | 7.751 | -0.751 | 14.43 | 1.51 |
| F32 | 1 | 0.903 0.750 0.808 | 7 | 7.750 | -0.750 | 14.34 | 1.51 |
| F33 | 1 | 0.731 0.467 0.862 | 7 | 7.769 | -0.769 | 16.75 | 1.59 |
| F34 | 1 | 0.148 0.379 0.862 | 7 | 7.766 | -0.766 | 16.49 | 1.58 |
| F35 | 1 | 0.140 0.186 0.606 | 7 | 7.805 | -0.805 | 12.96 | 1.46 |
| F36 | 1 | 0.958 0.962 0.674 | 7 | 7.807 | -0.807 | 13.77 | 1.49 |
| F37 | 1 | 0.670 0.218 0.605 | 7 | 7.805 | -0.805 | 13.00 | 1.46 |
| F38 | 1 | 0.963 0.468 0.673 | 7 | 7.806 | -0.806 | 13.69 | 1.48 |
| F39 | 1 | 0.831 0.572 0.520 | 7 | 7.836 | -0.836 | 13.85 | 1.49 |
| F40 | 1 | 0.700 0.941 0.520 | 7 | 7.835 | -0.835 | 13.80 | 1.49 |
| F41 | 1 | 0.485 0.878 0.075 | 7 | 7.754 | -0.754 | 15.50 | 1.55 |
| F42 | 1 | 0.035 0.097 0.988 | 7 | 7.746 | -0.746 | 15.77 | 1.56 |
| F43 | 1 | 0.445 0.339 0.075 | 7 | 7.755 | -0.755 | 15.45 | 1.55 |
| F44 | 1 | 0.144 0.701 0.982 | 7 | 7.752 | -0.752 | 15.76 | 1.56 |

For an error bar the charges were found again in r²SCAN with lighter settings: 500 eV, a 1×2×1 mesh, a grid of 128×128×160 points and no rVV10.

```
* Integrated atomic properties
# Integrable properties 1 to 4
# Id   cp   ncp   Name  Z   mult     Volume            Pop             Lap          electrons
  1    1    1      F    9   --   1.04838627E+02  9.77965018E+00  1.02156809E+00  7.76343355E+00
  2    2    2      F    9   --   1.05208221E+02  9.73481191E+00  4.85660146E-01  7.76573644E+00
  3    3    3      F    9   --   1.02208048E+02  9.76057003E+00  3.02815400E+00  7.76547554E+00
  4    4    4      F    9   --   1.02002507E+02  9.71561023E+00 -1.01393866E+01  7.75844756E+00
  5    5    5      F    9   --   1.04201554E+02  9.75437767E+00  2.11780639E+00  7.78879057E+00
  6    6    6      F    9   --   9.57422020E+01  9.80193132E+00  1.11653348E+00  7.81921476E+00
  7    7    7      F    9   --   1.04550395E+02  9.75518037E+00 -1.43577164E-01  7.78819940E+00
  8    8    8      F    9   --   9.56930386E+01  9.80042931E+00 -2.39265154E+00  7.82022715E+00
  9    9    9      F    9   --   9.71303860E+01  9.73004100E+00 -7.17786426E-01  7.75790829E+00
  10   10   10     F    9   --   9.65356313E+01  9.71340374E+00  2.37542931E-01  7.75500546E+00
  11   11   11     F    9   --   1.10807905E+02  9.71929243E+00 -3.85580951E+00  7.76052657E+00
  12   12   12     F    9   --   1.11610660E+02  9.79707541E+00 -1.33029730E+00  7.75859000E+00
  13   13   13     F    9   --   8.82807946E+01  9.80028496E+00 -3.96104665E+00  7.80735337E+00
  14   14   14     F    9   --   9.18375134E+01  9.78796772E+00  1.98149658E+00  7.80613151E+00
  15   15   15     F    9   --   8.74040778E+01  9.85017885E+00  5.56224904E+00  7.80496000E+00
  16   16   16     F    9   --   9.22382678E+01  9.79070142E+00  3.99131786E+00  7.80704442E+00
  17   17   17     F    9   --   9.28761557E+01  9.80753818E+00 -1.38493908E+00  7.83463431E+00
  18   18   18     F    9   --   9.32157706E+01  9.84534944E+00 -3.48452100E+00  7.83447624E+00
  19   19   19     F    9   --   1.03925783E+02  9.75781581E+00  4.23604368E-01  7.74923162E+00
  20   20   20     F    9   --   1.07286637E+02  9.73292044E+00 -2.28863382E-01  7.76095808E+00
  21   21   21     F    9   --   1.05216321E+02  9.70805287E+00  3.76168157E+00  7.75226219E+00
  22   22   22     F    9   --   1.07293923E+02  9.70288739E+00  7.16750820E+00  7.75538451E+00
  23   23   23     F    9   --   1.01796645E+02  9.69423318E+00 -1.69726033E+00  7.73887840E+00
  24   24   24     F    9   --   1.02886368E+02  9.71317785E+00 -9.23380767E+00  7.74142823E+00
  25   25   25     F    9   --   1.00795486E+02  9.70916815E+00 -1.87791305E+00  7.75111783E+00
  26   26   26     F    9   --   1.00863300E+02  9.89292593E+00  2.29492160E+00  7.75798123E+00
  27   27   27     F    9   --   1.03044431E+02  9.73795905E+00  3.88917052E+00  7.78040325E+00
  28   28   28     F    9   --   9.35560840E+01  9.78433445E+00  2.97442742E+00  7.80387605E+00
  29   29   29     F    9   --   1.02955662E+02  9.75669133E+00  9.55570850E-01  7.77996437E+00
  30   30   30     F    9   --   9.40510643E+01  9.78081785E+00  5.31610752E+00  7.80448434E+00
  31   31   31     F    9   --   9.75254045E+01  9.82804351E+00 -3.93134741E+00  7.75254873E+00
  32   32   32     F    9   --   9.68067282E+01  9.72693455E+00  7.24922997E-01  7.75027804E+00
  33   33   33     F    9   --   1.12827221E+02  9.75842190E+00 -4.20048772E+00  7.76972959E+00
  34   34   34     F    9   --   1.11197904E+02  9.76271421E+00  3.55990360E-01  7.76673508E+00
  35   35   35     F    9   --   8.73622144E+01  1.00511173E+01  2.16751319E+00  7.80558577E+00
  36   36   36     F    9   --   9.28702200E+01  9.82820776E+00  2.55907904E-01  7.80786035E+00
  37   37   37     F    9   --   8.76190988E+01  9.98620816E+00  1.70367637E+00  7.80521876E+00
  38   38   38     F    9   --   9.22710387E+01  9.79681559E+00  4.73762721E+00  7.80697191E+00
  39   39   39     F    9   --   9.32333264E+01  9.90969237E+00 -2.98579422E+00  7.83613717E+00
  40   40   40     F    9   --   9.29741831E+01  9.81014557E+00 -3.06392217E+00  7.83432695E+00
  41   41   41     F    9   --   1.04371237E+02  9.82037933E+00  1.93330992E-01  7.75431374E+00
  42   42   42     F    9   --   1.06282971E+02  9.70950587E+00 -4.20231659E+00  7.74634790E+00
  43   43   43     F    9   --   1.04169998E+02  9.75209983E+00 -1.05448436E+01  7.75584280E+00
  44   44   44     F    9   --   1.06330514E+02  9.71689510E+00 -1.02997035E+01  7.75209443E+00
  45   45   45     Mg   12  --   3.15819726E+01  1.01457998E+01  8.03331114E-01  2.78607402E-01
  46   46   46     Mg   12  --   3.15519782E+01  1.00891526E+01  2.51545062E+00  2.77648511E-01
  47   47   47     Mg   12  --   3.18537643E+01  1.02577574E+01  2.59841926E+00  2.76449912E-01
  48   48   48     Mg   12  --   3.16786183E+01  1.01599668E+01  2.96681415E+00  2.76843532E-01
  49   49   49     Sc   21  --   5.59299801E+01  1.90642826E+01 -4.39231866E-01  8.72507618E+00
  50   50   50     Sc   21  --   5.59908706E+01  1.82192345E+01  2.00487006E+00  8.72437901E+00
  51   51   51     Sc   21  --   5.57007695E+01  1.81763218E+01  1.35940921E+00  8.72211566E+00
  52   52   52     Sc   21  --   5.58571883E+01  1.82638214E+01 -2.08144520E+00  8.72192123E+00
  53   53   53     In   49  --   7.55158919E+01  4.51565876E+01  1.37436641E+01  1.07706441E+01
  54   54   54     In   49  --   7.53226353E+01  4.53865723E+01  6.04886046E+00  1.07711817E+01
  55   55   55     In   49  --   7.55505335E+01  4.54794050E+01  3.56964812E+00  1.07785812E+01
  56   56   56     In   49  --   7.55253119E+01  4.52644210E+01  9.47738771E+00  1.07801022E+01
  57   57   57     Sm   62  --   9.93384529E+01  5.76299158E+01 -1.72212626E+01  8.64450041E+00
  58   58   58     Sm   62  --   9.91646708E+01  5.85156692E+01  3.29855336E+00  8.64511454E+00
  59   59   59     Sm   62  --   9.90348472E+01  5.75798812E+01 -9.09622955E+00  8.64535587E+00
  60   60   60     Sm   62  --   9.92333411E+01  5.91106622E+01  3.54417520E+00  8.64493564E+00
  61    --   --    ??   --  --   3.07135632E-01  3.24909062E-04  5.13071122E-02  3.22457367E-04
  62    --   --    ??   --  --   1.17756689E-01  1.11278245E-04  6.82640444E-02  1.10787514E-04
------------------------------------------------------------------------------------------------
  Sum                            5.43515124E+03  9.58872447E+02 -1.76324094E-11  4.56000007E+02
```

critic2 took 9.9 s, reading the grids included, with 16 threads (AMD EPYC).

Then they were found with those settings in the hybrid HSE06.

```
       N       E                     dE             d eps       ncg     rms          rms(c)
DAV:   1    -0.442920192987E+03   -0.44292E+03   -0.52224E+00  1920   0.139E+01    0.184E+00
DAV:   2    -0.442987354128E+03   -0.67161E-01   -0.48817E-01  2032   0.694E+00    0.139E+00
DAV:   3    -0.442984595840E+03    0.27583E-02   -0.88133E-02  2048   0.272E+00    0.112E+00
DAV:   4    -0.442981572031E+03    0.30238E-02   -0.24990E-02  1736   0.155E+00    0.827E-01
DAV:   5    -0.442979685828E+03    0.18862E-02   -0.56958E-03  1072   0.957E-01    0.643E-01
DAV:   6    -0.442978599500E+03    0.10863E-02   -0.17600E-03   720   0.612E-01    0.479E-01
DAV:   7    -0.442978045251E+03    0.55425E-03   -0.12551E-03   704   0.572E-01    0.364E-01
DAV:   8    -0.442977796117E+03    0.24913E-03   -0.12129E-03   704   0.527E-01    0.271E-01
DAV:   9    -0.442977712643E+03    0.83474E-04   -0.11840E-03   704   0.538E-01    0.207E-01
DAV:  10    -0.442977718459E+03   -0.58162E-05   -0.11668E-03   680   0.513E-01    0.153E-01
DAV:  11    -0.442977767924E+03   -0.49465E-04   -0.11020E-03   656   0.520E-01    0.117E-01
DAV:  12    -0.442977837575E+03   -0.69650E-04   -0.10413E-03   656   0.482E-01    0.866E-02
DAV:  13    -0.442977912273E+03   -0.74698E-04   -0.94534E-04   656   0.486E-01    0.669E-02
DAV:  14    -0.442977985812E+03   -0.73539E-04   -0.85891E-04   632   0.438E-01
   1 F= -.44297799E+03 E0= -.44297799E+03  d E =-.362222E-17
```

```
* Integrated atomic properties
# Integrable properties 1 to 4
# Id   cp   ncp   Name  Z   mult     Volume            Pop             Lap          electrons
  1    1    1      F    9   --   1.05097420E+02  9.79594455E+00  9.83302052E-01  7.77993461E+00
  2    2    2      F    9   --   1.05487561E+02  9.75096197E+00  6.92426680E-01  7.78210925E+00
  3    3    3      F    9   --   1.02467902E+02  9.77662758E+00  3.51883399E+00  7.78167822E+00
  4    4    4      F    9   --   1.02258167E+02  9.72666311E+00 -1.02255464E+01  7.76962116E+00
  5    5    5      F    9   --   1.04358317E+02  9.76446591E+00  2.01137221E+00  7.79896184E+00
  6    6    6      F    9   --   9.58950533E+01  9.80859656E+00  1.21008121E+00  7.82588857E+00
  7    7    7      F    9   --   1.04739353E+02  9.76537951E+00 -2.43302785E-01  7.79848703E+00
  8    8    8      F    9   --   9.58328091E+01  9.80703662E+00 -2.26329236E+00  7.82682292E+00
  9    9    9      F    9   --   9.73459859E+01  9.74177766E+00 -6.46768887E-01  7.76931438E+00
  10   10   10     F    9   --   9.67458797E+01  9.72529917E+00  2.74648202E-01  7.76655087E+00
  11   11   11     F    9   --   1.11082404E+02  9.72577483E+00 -4.48732607E+00  7.76676356E+00
  12   12   12     F    9   --   1.11911147E+02  9.80381058E+00 -1.59295999E+00  7.76509660E+00
  13   13   13     F    9   --   8.84060880E+01  9.80304577E+00 -3.38285758E+00  7.80969419E+00
  14   14   14     F    9   --   9.19561560E+01  9.79121193E+00  1.84094915E+00  7.80890855E+00
  15   15   15     F    9   --   8.75141248E+01  9.85294820E+00  5.53650193E+00  7.80735324E+00
  16   16   16     F    9   --   9.23837553E+01  9.79383072E+00  3.95977887E+00  7.80976156E+00
  17   17   17     F    9   --   9.28849848E+01  9.80897970E+00 -1.46454700E+00  7.83580808E+00
  18   18   18     F    9   --   9.32261604E+01  9.84677950E+00 -3.51275076E+00  7.83564667E+00
  19   19   19     F    9   --   1.04137003E+02  9.77037532E+00  5.00454979E-01  7.76189515E+00
  20   20   20     F    9   --   1.07592421E+02  9.74935368E+00 -1.78351345E-01  7.77752031E+00
  21   21   21     F    9   --   1.05454966E+02  9.72022890E+00  3.87388570E+00  7.76457002E+00
  22   22   22     F    9   --   1.07582551E+02  9.71417644E+00  7.18639135E+00  7.76681031E+00
  23   23   23     F    9   --   1.02006005E+02  9.70066294E+00 -1.59916558E+00  7.74544872E+00
  24   24   24     F    9   --   1.03042871E+02  9.71923678E+00 -9.21732758E+00  7.74762368E+00
  25   25   25     F    9   --   1.00992443E+02  9.71520511E+00 -2.11179800E+00  7.75724198E+00
  26   26   26     F    9   --   1.01062653E+02  9.90364784E+00  2.25019026E+00  7.76889544E+00
  27   27   27     F    9   --   1.03120090E+02  9.74125354E+00  3.66007882E+00  7.78378012E+00
  28   28   28     F    9   --   9.36919178E+01  9.78803960E+00  2.89221804E+00  7.80743900E+00
  29   29   29     F    9   --   1.03017926E+02  9.76016598E+00  1.02452895E+00  7.78352543E+00
  30   30   30     F    9   --   9.41988322E+01  9.78444641E+00  5.05040920E+00  7.80799448E+00
  31   31   31     F    9   --   9.76734620E+01  9.83411168E+00 -3.94032240E+00  7.75832042E+00
  32   32   32     F    9   --   9.69894736E+01  9.73318757E+00  6.65415609E-01  7.75620895E+00
  33   33   33     F    9   --   1.13181259E+02  9.77073311E+00 -4.84524164E+00  7.78185158E+00
  34   34   34     F    9   --   1.11539500E+02  9.77520353E+00  4.63754544E-01  7.77900749E+00
  35   35   35     F    9   --   8.74563169E+01  1.00536621E+01  2.53252012E+00  7.80780250E+00
  36   36   36     F    9   --   9.30256333E+01  9.83123276E+00  1.21544562E+00  7.81048653E+00
  37   37   37     F    9   --   8.77354991E+01  9.98899227E+00  1.47572231E+00  7.80762061E+00
  38   38   38     F    9   --   9.24051827E+01  9.80010221E+00  5.28916800E+00  7.80980063E+00
  39   39   39     F    9   --   9.32783342E+01  9.91107455E+00 -2.99996353E+00  7.83731279E+00
  40   40   40     F    9   --   9.30111475E+01  9.81165619E+00 -3.00213690E+00  7.83559165E+00
  41   41   41     F    9   --   1.04615953E+02  9.83112586E+00  2.82065266E-01  7.76529603E+00
  42   42   42     F    9   --   1.06517285E+02  9.71565690E+00 -4.32875718E+00  7.75252041E+00
  43   43   43     F    9   --   1.04359737E+02  9.76264088E+00 -1.06488466E+01  7.76656623E+00
  44   44   44     F    9   --   1.06584016E+02  9.72801496E+00 -1.01350269E+01  7.76329420E+00
  45   45   45     Mg   12  --   3.16516950E+01  1.01489677E+01  8.80151316E-01  2.81280654E-01
  46   46   46     Mg   12  --   3.16245742E+01  1.00923398E+01  2.59758151E+00  2.80337006E-01
  47   47   47     Mg   12  --   3.19245999E+01  1.02608106E+01  2.64349136E+00  2.79018713E-01
  48   48   48     Mg   12  --   3.17504131E+01  1.01631259E+01  3.04133044E+00  2.79507848E-01
  49   49   49     Sc   21  --   5.53584862E+01  1.90141518E+01 -8.87851360E-01  8.67559942E+00
  50   50   50     Sc   21  --   5.54155383E+01  1.81690476E+01  1.53979077E+00  8.67491069E+00
  51   51   51     Sc   21  --   5.51245313E+01  1.81263174E+01  9.42611937E-01  8.67281598E+00
  52   52   52     Sc   21  --   5.52763362E+01  1.82136818E+01 -2.12791555E+00  8.67249577E+00
  53   53   53     In   49  --   7.48433388E+01  4.51371327E+01  1.43108137E+01  1.07515677E+01
  54   54   54     In   49  --   7.46640331E+01  4.53672619E+01  6.15313130E+00  1.07521879E+01
  55   55   55     In   49  --   7.48955543E+01  4.54592794E+01  3.88848240E+00  1.07588601E+01
  56   56   56     In   49  --   7.48688003E+01  4.52441893E+01  9.96560938E+00  1.07602798E+01
  57   57   57     Sm   62  --   9.85119196E+01  5.76138739E+01 -1.70495604E+01  8.62890891E+00
  58   58   58     Sm   62  --   9.83384963E+01  5.84997937E+01  2.71627088E+00  8.62962426E+00
  59   59   59     Sm   62  --   9.82130327E+01  5.75641298E+01 -9.93310753E+00  8.62997791E+00
  60   60   60     Sm   62  --   9.84041430E+01  5.90948715E+01  3.66597657E+00  8.62942429E+00
  61    --   --    ??   --  --   3.06393246E-01  2.88431148E-04  3.33024426E-02  2.87876043E-04
  62    --   --    ??   --  --   1.13605983E-01  9.58262475E-05  5.60373457E-02  9.59324277E-05
------------------------------------------------------------------------------------------------
  Sum                            5.43515124E+03  9.58872680E+02 -4.95095631E-12  4.56000007E+02
```

The error bar is the root of the sum of the squares of the two changes in each element's mean. It covers the settings and the choice between these two functionals, and not the choice of how to divide space.

| Element | First run (e) | Lighter settings (e) | HSE06 (e) | ± |
| --- | --- | --- | --- | --- |
| Sm | +2.352 | +2.355 | +2.371 | 0.016 |
| Mg | +1.724 | +1.723 | +1.720 | 0.003 |
| Sc | +2.275 | +2.277 | +2.326 | 0.049 |
| In | +2.224 | +2.225 | +2.244 | 0.019 |
| F | -0.779 | -0.780 | -0.787 | 0.007 |

Hirshfeld's rule divides space otherwise. It shares the density at each point among the atoms in proportion to their free, neutral densities, and usually gives smaller charges. Here it was applied to the smooth valence density of the first run.

```
* Integrated atomic properties
# Integrable properties 1 to 4
# Id   cp   ncp   Name  Z   mult     Volume            Pop             Lap          electrons
  1    1    1      F    9   --   6.50025689E+01  9.21737253E+00 -2.25070105E+00  7.22693152E+00
  2    2    2      F    9   --   6.52207342E+01  9.20700278E+00 -2.23532807E+00  7.23024684E+00
  3    3    3      F    9   --   6.34282265E+01  9.24015742E+00 -2.28741236E+00  7.21966353E+00
  4    4    4      F    9   --   6.45138099E+01  9.22456313E+00 -2.20895610E+00  7.21648678E+00
  5    5    5      F    9   --   6.48952000E+01  9.24223917E+00 -2.25135299E+00  7.21797564E+00
  6    6    6      F    9   --   5.89349881E+01  9.22654938E+00 -2.49904738E+00  7.20464961E+00
  7    7    7      F    9   --   6.54744970E+01  9.22089606E+00 -2.23398804E+00  7.22160284E+00
  8    8    8      F    9   --   5.86923462E+01  9.19998938E+00 -2.50447684E+00  7.20368697E+00
  9    9    9      F    9   --   6.22550379E+01  9.24510857E+00 -2.19106767E+00  7.24455836E+00
  10   10   10     F    9   --   6.19265672E+01  9.22408369E+00 -2.20142818E+00  7.24186718E+00
  11   11   11     F    9   --   6.82592895E+01  9.29686955E+00 -2.10067500E+00  7.24441407E+00
  12   12   12     F    9   --   6.87561020E+01  9.24558025E+00 -2.08660043E+00  7.24705758E+00
  13   13   13     F    9   --   5.70382503E+01  9.28704501E+00 -2.41324970E+00  7.22266220E+00
  14   14   14     F    9   --   5.86664104E+01  9.23753211E+00 -2.39109302E+00  7.22550594E+00
  15   15   15     F    9   --   5.66203686E+01  9.23991658E+00 -2.42990515E+00  7.21799424E+00
  16   16   16     F    9   --   5.92352723E+01  9.23008683E+00 -2.37270702E+00  7.22870915E+00
  17   17   17     F    9   --   5.73052743E+01  9.20187075E+00 -2.54892342E+00  7.19233489E+00
  18   18   18     F    9   --   5.74908799E+01  9.23019167E+00 -2.54584326E+00  7.19420975E+00
  19   19   19     F    9   --   6.52316796E+01  9.23342020E+00 -2.19512927E+00  7.21666704E+00
  20   20   20     F    9   --   6.53477264E+01  9.19833402E+00 -2.25987348E+00  7.22184903E+00
  21   21   21     F    9   --   6.60676727E+01  9.21367012E+00 -2.16982333E+00  7.22225410E+00
  22   22   22     F    9   --   6.69717496E+01  9.25292581E+00 -2.17421997E+00  7.22160360E+00
  23   23   23     F    9   --   6.60303250E+01  9.20320705E+00 -2.10689380E+00  7.20858704E+00
  24   24   24     F    9   --   6.59258341E+01  9.19204405E+00 -2.12412197E+00  7.20482125E+00
  25   25   25     F    9   --   6.46142073E+01  9.21230860E+00 -2.15016433E+00  7.20891238E+00
  26   26   26     F    9   --   6.34791483E+01  9.21197799E+00 -2.22634072E+00  7.21210090E+00
  27   27   27     F    9   --   6.52492272E+01  9.21088877E+00 -2.19271279E+00  7.20471660E+00
  28   28   28     F    9   --   5.86046342E+01  9.19835077E+00 -2.43696407E+00  7.19654646E+00
  29   29   29     F    9   --   6.48311672E+01  9.25037949E+00 -2.21407417E+00  7.20170225E+00
  30   30   30     F    9   --   5.88917196E+01  9.19859081E+00 -2.43031200E+00  7.19709204E+00
  31   31   31     F    9   --   6.26591902E+01  9.30841553E+00 -2.14985262E+00  7.23386926E+00
  32   32   32     F    9   --   6.30203891E+01  9.24572757E+00 -2.13398133E+00  7.23714211E+00
  33   33   33     F    9   --   6.79247858E+01  9.24870496E+00 -2.16037994E+00  7.25353298E+00
  34   34   34     F    9   --   6.74168032E+01  9.24100427E+00 -2.16854160E+00  7.25077967E+00
  35   35   35     F    9   --   5.63404838E+01  9.22210326E+00 -2.43216788E+00  7.21653951E+00
  36   36   36     F    9   --   5.97025217E+01  9.23241190E+00 -2.35917835E+00  7.23197446E+00
  37   37   37     F    9   --   5.68045634E+01  9.25115557E+00 -2.41475182E+00  7.22138270E+00
  38   38   38     F    9   --   5.91758765E+01  9.28018459E+00 -2.37865729E+00  7.22908499E+00
  39   39   39     F    9   --   5.78076075E+01  9.23698537E+00 -2.52223310E+00  7.19917315E+00
  40   40   40     F    9   --   5.76828227E+01  9.22971132E+00 -2.52674596E+00  7.19743855E+00
  41   41   41     F    9   --   6.65651110E+01  9.20646957E+00 -2.15092745E+00  7.22575020E+00
  42   42   42     F    9   --   6.74933928E+01  9.21255750E+00 -2.11027055E+00  7.21264463E+00
  43   43   43     F    9   --   6.57305055E+01  9.24113957E+00 -2.17909838E+00  7.21985663E+00
  44   44   44     F    9   --   6.57876487E+01  9.20927252E+00 -2.20251900E+00  7.21209772E+00
  45   45   45     Mg   12  --   1.11533360E+02  1.15288607E+01  5.19936191E+00  1.69422858E+00
  46   46   46     Mg   12  --   1.11647976E+02  1.16274969E+01  5.20940407E+00  1.69449937E+00
  47   47   47     Mg   12  --   1.12473495E+02  1.15127222E+01  5.20517219E+00  1.68907347E+00
  48   48   48     Mg   12  --   1.12538743E+02  1.15095726E+01  5.19340129E+00  1.68879244E+00
  49   49   49     Sc   21  --   1.74740122E+02  2.01283035E+01  6.95856052E+00  1.03743538E+01
  50   50   50     Sc   21  --   1.75293836E+02  1.99675869E+01  6.95932128E+00  1.03733694E+01
  51   51   51     Sc   21  --   1.82491676E+02  2.00075238E+01  6.95560449E+00  1.03754538E+01
  52   52   52     Sc   21  --   1.83599338E+02  1.99985282E+01  6.95121015E+00  1.03735619E+01
  53   53   53     In   49  --   1.75956315E+02  4.66880765E+01  5.91361079E+00  1.22893878E+01
  54   54   54     In   49  --   1.74920669E+02  5.25845993E+01  5.92730262E+00  1.22913164E+01
  55   55   55     In   49  --   1.68834496E+02  4.67338639E+01  5.88257682E+00  1.22900172E+01
  56   56   56     In   49  --   1.68382575E+02  4.76220526E+01  5.88242636E+00  1.22910027E+01
  57   57   57     Sm   62  --   2.06214748E+02  6.19483390E+01  7.01230881E+00  1.02269735E+01
  58   58   58     Sm   62  --   2.05303640E+02  6.14806130E+01  7.00581588E+00  1.02260395E+01
  59   59   59     Sm   62  --   2.05613939E+02  5.96956267E+01  7.03064639E+00  1.02310562E+01
  60   60   60     Sm   62  --   2.06533696E+02  6.01085997E+01  7.03596726E+00  1.02321986E+01
------------------------------------------------------------------------------------------------
  Sum                            5.43515124E+03  9.69301362E+02 -1.14251719E-10  4.56000001E+02
```

critic2 took 38.3 s, reading the grids included, with 16 threads (AMD EPYC).

| Element | Valence | Mean N | Hirshfeld charge (e) | Bader charge (e) |
| --- | --- | --- | --- | --- |
| Sm | 11 | 10.229 | +0.771 | +2.352 |
| Mg | 2 | 1.692 | +0.308 | +1.724 |
| Sc | 11 | 10.374 | +0.626 | +2.275 |
| In | 13 | 12.290 | +0.710 | +2.224 |
| F | 7 | 7.220 | -0.220 | -0.779 |

The nominal charges are oxidation states that were assumed with the composition, and not calculated, so they need not be this structure's. Against them the mean Bader charges are Sm +2.35 for +3 (78%), Mg +1.72 for +2 (86%), Sc +2.27 for +3 (76%), In +2.22 for +3 (74%) and F -0.78 for -1 (78%).

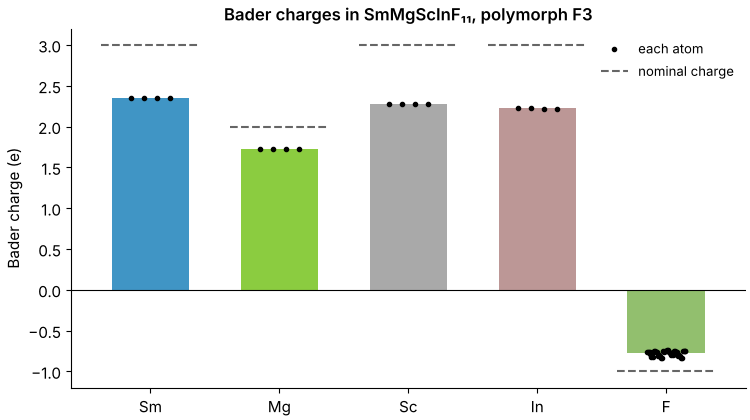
Ordering F3-15 (P1). The Bader charge of each atom (dots) and each element's mean (bars), with the assumed nominal charges (dashed).

Neighbours are pairs with no third atom in the sphere that they span, and within 1.2 times either atom's nearest distance, with each distance scaled by the two covalent radii. A contact with under a fifth of the density of the densest one between the same elements is left out, as is one whose line dips twice. Along each pair's straight line the density of all electrons was interpolated, and its least value found. That lies close to the bond critical point of an unbent bond. It is low where closed shells touch, and higher where electrons are shared. Its place divides the distance into two radii.

| Pair | Distance (Å) | In the cell | Least density (e/Å³) | First radius (Å) | Second radius (Å) |
| --- | --- | --- | --- | --- | --- |
| In3–F27 | 2.035 | 1 | 0.615 | 1.06 | 0.98 |
| In4–F29 | 2.036 | 1 | 0.614 | 1.06 | 0.98 |
| In1–F31 | 2.048 | 1 | 0.587 | 1.06 | 0.98 |
| In2–F32 | 2.052 | 1 | 0.582 | 1.07 | 0.98 |
| In4–F43 | 2.057 | 1 | 0.578 | 1.07 | 0.99 |
| In3–F41 | 2.060 | 1 | 0.574 | 1.07 | 0.99 |
| In1–F24 | 2.062 | 1 | 0.568 | 1.07 | 0.99 |
| In2–F23 | 2.066 | 1 | 0.563 | 1.07 | 0.99 |
| In2–F44 | 2.066 | 1 | 0.564 | 1.07 | 0.99 |
| In2–F11 | 2.071 | 1 | 0.560 | 1.08 | 0.99 |
| In1–F42 | 2.072 | 1 | 0.554 | 1.08 | 0.99 |
| In1–F12 | 2.073 | 1 | 0.557 | 1.08 | 1.00 |
| In3–F24 | 2.074 | 1 | 0.551 | 1.08 | 1.00 |
| In4–F23 | 2.074 | 1 | 0.551 | 1.08 | 1.00 |
| In3–F26 | 2.077 | 1 | 0.547 | 1.08 | 1.00 |
| In1–F22 | 2.078 | 1 | 0.546 | 1.08 | 1.00 |
| In2–F42 | 2.078 | 1 | 0.545 | 1.08 | 1.00 |
| In4–F25 | 2.083 | 1 | 0.540 | 1.08 | 1.00 |
| In3–F25 | 2.087 | 1 | 0.534 | 1.09 | 1.00 |
| In4–F4 | 2.087 | 1 | 0.535 | 1.09 | 1.00 |
| In2–F21 | 2.102 | 1 | 0.512 | 1.09 | 1.01 |
| In1–F19 | 2.104 | 1 | 0.509 | 1.09 | 1.01 |
| In4–F30 | 2.139 | 1 | 0.472 | 1.11 | 1.03 |
| In3–F28 | 2.143 | 1 | 0.467 | 1.11 | 1.03 |
| Sc1–F5 | 1.976 | 1 | 0.592 | 1.01 | 0.97 |
| Sc2–F7 | 1.978 | 1 | 0.590 | 1.01 | 0.97 |
| Sc1–F19 | 1.990 | 1 | 0.566 | 1.01 | 0.98 |
| Sc2–F21 | 1.992 | 1 | 0.561 | 1.02 | 0.98 |
| Sc4–F10 | 1.992 | 1 | 0.561 | 1.02 | 0.98 |
| Sc3–F9 | 1.994 | 1 | 0.558 | 1.02 | 0.98 |
| Sc3–F20 | 2.009 | 1 | 0.536 | 1.02 | 0.98 |
| Sc3–F34 | 2.009 | 1 | 0.540 | 1.02 | 0.98 |
| Sc4–F22 | 2.013 | 1 | 0.527 | 1.03 | 0.99 |
| Sc4–F33 | 2.013 | 1 | 0.534 | 1.03 | 0.99 |
| Sc4–F1 | 2.016 | 1 | 0.525 | 1.03 | 0.99 |
| Sc2–F3 | 2.019 | 1 | 0.522 | 1.03 | 0.99 |
| Sc3–F2 | 2.019 | 1 | 0.521 | 1.03 | 0.99 |
| Sc4–F20 | 2.020 | 1 | 0.519 | 1.03 | 0.99 |
| Sc3–F44 | 2.021 | 1 | 0.518 | 1.03 | 0.99 |
| Sc1–F4 | 2.023 | 1 | 0.515 | 1.03 | 0.99 |
| Sc2–F26 | 2.025 | 1 | 0.511 | 1.03 | 0.99 |
| Sc1–F3 | 2.027 | 1 | 0.510 | 1.03 | 0.99 |
| Sc1–F2 | 2.028 | 1 | 0.510 | 1.03 | 0.99 |
| Sc2–F1 | 2.028 | 1 | 0.511 | 1.03 | 0.99 |
| Sc3–F41 | 2.046 | 1 | 0.481 | 1.04 | 1.00 |
| Sc4–F43 | 2.048 | 1 | 0.480 | 1.04 | 1.00 |
| Sc1–F6 | 2.099 | 1 | 0.422 | 1.05 | 1.05 |
| Sc2–F8 | 2.103 | 1 | 0.418 | 1.05 | 1.05 |
| Sm3–F31 | 2.190 | 1 | 0.529 | 1.20 | 0.99 |
| Sm4–F32 | 2.192 | 1 | 0.527 | 1.21 | 0.99 |
| Sm2–F10 | 2.198 | 1 | 0.521 | 1.19 | 1.01 |
| Sm1–F9 | 2.199 | 1 | 0.520 | 1.19 | 1.01 |
| Sm3–F35 | 2.274 | 1 | 0.432 | 1.23 | 1.05 |
| Sm2–F11 | 2.275 | 1 | 0.430 | 1.23 | 1.05 |
| Sm4–F37 | 2.277 | 1 | 0.429 | 1.23 | 1.05 |
| Sm1–F12 | 2.280 | 1 | 0.424 | 1.23 | 1.05 |
| Sm3–F34 | 2.281 | 1 | 0.426 | 1.23 | 1.05 |
| Sm2–F15 | 2.282 | 1 | 0.423 | 1.23 | 1.05 |
| Sm1–F13 | 2.283 | 1 | 0.422 | 1.23 | 1.05 |
| Sm4–F14 | 2.283 | 1 | 0.431 | 1.23 | 1.05 |
| Sm4–F33 | 2.285 | 1 | 0.421 | 1.23 | 1.05 |
| Sm1–F16 | 2.286 | 1 | 0.428 | 1.23 | 1.05 |
| Sm3–F38 | 2.286 | 1 | 0.427 | 1.23 | 1.05 |
| Sm2–F36 | 2.287 | 1 | 0.426 | 1.23 | 1.05 |
| Sm2–F17 | 2.337 | 1 | 0.377 | 1.26 | 1.08 |
| Sm1–F18 | 2.343 | 1 | 0.372 | 1.27 | 1.08 |
| Sm3–F40 | 2.345 | 1 | 0.369 | 1.27 | 1.08 |
| Sm4–F39 | 2.350 | 1 | 0.364 | 1.27 | 1.08 |
| Sm2–F35 | 2.370 | 1 | 0.341 | 1.28 | 1.09 |
| Sm1–F15 | 2.371 | 1 | 0.341 | 1.28 | 1.09 |
| Sm3–F37 | 2.380 | 1 | 0.333 | 1.29 | 1.09 |
| Sm4–F13 | 2.382 | 1 | 0.332 | 1.29 | 1.10 |
| Sm1–F14 | 2.417 | 1 | 0.306 | 1.31 | 1.11 |
| Sm4–F38 | 2.422 | 1 | 0.303 | 1.31 | 1.11 |
| Sm2–F16 | 2.423 | 1 | 0.301 | 1.31 | 1.11 |
| Sm3–F36 | 2.429 | 1 | 0.297 | 1.31 | 1.12 |
| Sm3–F28 | 2.510 | 1 | 0.239 | 1.36 | 1.15 |
| Sm4–F30 | 2.526 | 1 | 0.229 | 1.36 | 1.16 |
| Sm2–F8 | 2.535 | 1 | 0.225 | 1.37 | 1.17 |
| Sm1–F6 | 2.550 | 1 | 0.217 | 1.38 | 1.17 |
| Mg2–F29 | 1.899 | 1 | 0.366 | 0.85 | 1.04 |
| Mg1–F27 | 1.900 | 1 | 0.365 | 0.85 | 1.04 |
| Mg3–F5 | 1.903 | 1 | 0.363 | 0.86 | 1.05 |
| Mg4–F7 | 1.904 | 1 | 0.362 | 0.86 | 1.05 |
| Mg4–F35 | 1.962 | 1 | 0.302 | 0.86 | 1.10 |
| Mg3–F15 | 1.966 | 1 | 0.298 | 0.87 | 1.10 |
| Mg1–F37 | 1.967 | 1 | 0.297 | 0.87 | 1.10 |
| Mg2–F13 | 1.970 | 1 | 0.294 | 0.87 | 1.10 |
| Mg1–F17 | 2.001 | 1 | 0.274 | 0.88 | 1.12 |
| Mg2–F40 | 2.002 | 1 | 0.273 | 0.88 | 1.12 |
| Mg3–F39 | 2.003 | 1 | 0.272 | 0.88 | 1.12 |
| Mg4–F18 | 2.003 | 1 | 0.272 | 0.88 | 1.12 |
| Mg4–F30 | 2.015 | 1 | 0.263 | 0.89 | 1.13 |
| Mg1–F6 | 2.016 | 1 | 0.263 | 0.89 | 1.13 |
| Mg3–F28 | 2.019 | 1 | 0.260 | 0.89 | 1.13 |
| Mg2–F8 | 2.021 | 1 | 0.259 | 0.89 | 1.13 |
| Mg1–F16 | 2.028 | 1 | 0.256 | 0.89 | 1.14 |
| Mg2–F36 | 2.030 | 1 | 0.255 | 0.89 | 1.14 |
| Mg1–F40 | 2.038 | 1 | 0.244 | 0.90 | 1.14 |
| Mg4–F14 | 2.039 | 1 | 0.248 | 0.90 | 1.14 |
| Mg2–F39 | 2.041 | 1 | 0.242 | 0.90 | 1.14 |
| Mg3–F38 | 2.043 | 1 | 0.245 | 0.90 | 1.14 |
| Mg4–F17 | 2.044 | 1 | 0.240 | 0.90 | 1.14 |
| Mg3–F18 | 2.048 | 1 | 0.238 | 0.90 | 1.15 |

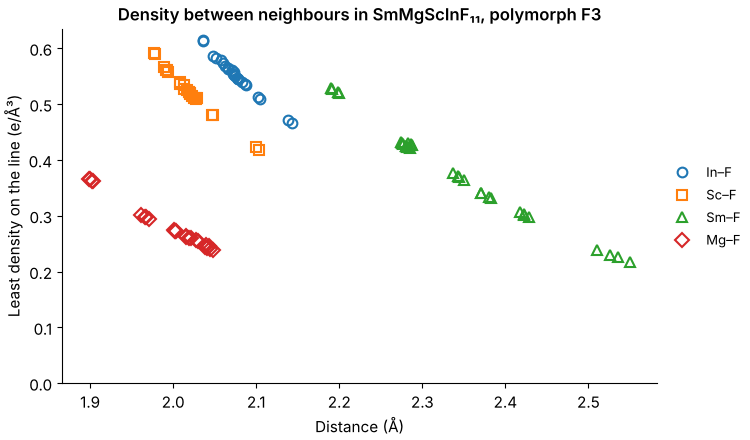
Ordering F3-15 (P1). The least electron density on the straight line between each pair of neighbours, against their distance.

This is the density in e/Å³ along the densest contact of each pair of elements, against the share of the way from the first atom to the second.

| Share | In–F, 2.04 Å | Sc–F, 1.98 Å | Sm–F, 2.19 Å | Mg–F, 1.90 Å |
| --- | --- | --- | --- | --- |
| 0.15 | 31.2 | 12.3 | 58.2 | 20.3 |
| 0.20 | 20.1 | 7.64 | 18.3 | 9.06 |
| 0.25 | 11.8 | 5.54 | 7.04 | 3.83 |
| 0.30 | 5.92 | 3.47 | 3.83 | 1.63 |
| 0.35 | 2.87 | 2 | 2.32 | 0.752 |
| 0.40 | 1.45 | 1.15 | 1.4 | 0.434 |
| 0.45 | 0.845 | 0.729 | 0.863 | 0.366 |
| 0.50 | 0.633 | 0.594 | 0.598 | 0.434 |
| 0.55 | 0.643 | 0.654 | 0.529 | 0.617 |
| 0.60 | 0.833 | 0.899 | 0.63 | 0.955 |
| 0.65 | 1.25 | 1.39 | 0.944 | 1.54 |
| 0.70 | 2.03 | 2.26 | 1.59 | 2.51 |
| 0.75 | 3.38 | 3.75 | 2.79 | 4.12 |
| 0.80 | 5.64 | 6.17 | 4.94 | 6.65 |
| 0.85 | 8.94 | 9.61 | 8.37 | 10.1 |

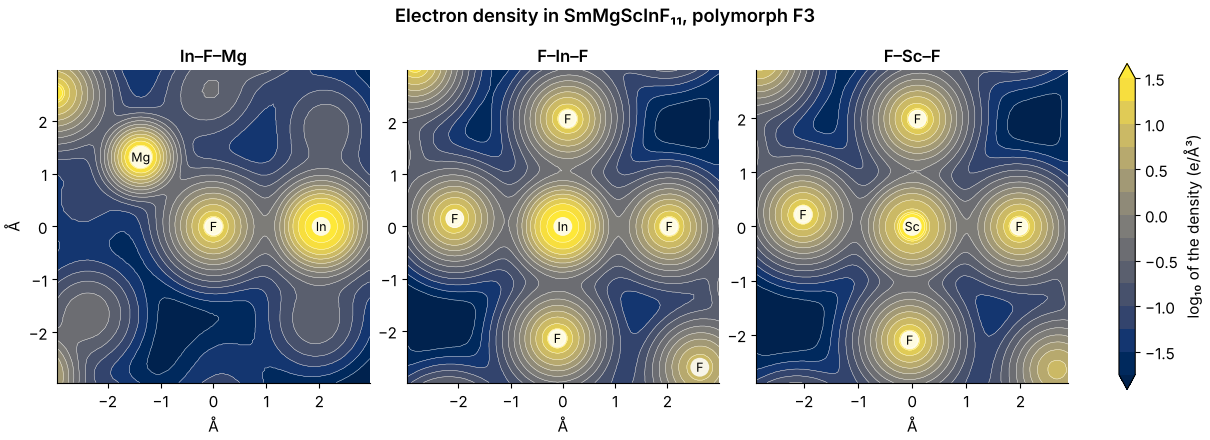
Ordering F3-15 (P1). The density of all electrons in planes through In–F–Mg, F–In–F and F–Sc–F, with contours a quarter of a decade apart. Atoms within 0.35 Å of a plane are labelled.

The electron localisation function, ELF, is near 1 where electrons pair, 0.5 in a uniform gas, and near 0 between closed shells. It was found from the smooth valence orbitals on a grid of 56×56×70 points, so it is only qualitative near a nucleus, and means nothing inside the cores. These are its values along the same lines.

| Share | In–F | Sc–F | Sm–F | Mg–F |
| --- | --- | --- | --- | --- |
| 0.25 | 0.04 | 0.87 | 0.68 | 0.06 |
| 0.30 | 0.11 | 0.85 | 0.74 | 0.15 |
| 0.35 | 0.17 | 0.74 | 0.75 | 0.24 |
| 0.40 | 0.18 | 0.46 | 0.67 | 0.43 |
| 0.45 | 0.15 | 0.20 | 0.46 | 0.54 |
| 0.50 | 0.13 | 0.13 | 0.25 | 0.66 |
| 0.55 | 0.22 | 0.25 | 0.18 | 0.74 |
| 0.60 | 0.46 | 0.51 | 0.33 | 0.80 |
| 0.65 | 0.70 | 0.74 | 0.59 | 0.83 |
| 0.70 | 0.80 | 0.82 | 0.78 | 0.84 |
| 0.75 | 0.81 | 0.82 | 0.82 | 0.83 |

| Pair | Mean ELF where the density is least |
| --- | --- |
| In–F | 0.14 |
| Sc–F | 0.11 |
| Sm–F | 0.12 |
| Mg–F | 0.50 |

Only the outer shell of Mg counts in this ELF, which raises it beside that element even where a bond is ionic. A high value there doesn't show covalent bonding.

Its maxima above 0.6 that lie over 0.45 Å from every nucleus mark bonding pairs, lone pairs, or the closed outer shell of an anion or a cation. One this close to a heavy atom can lie inside its core. In a void with almost no density the function is unreliable. Those over 0.5 Å beyond the nearest atom's covalent radius aren't listed. This is the highest beside each site.

| Nearest site | ELF | Fractional position | Distance (Å) | Next nearest | Its distance (Å) |
| --- | --- | --- | --- | --- | --- |
| Sc2 | 0.88 | 0.946 0.821 0.300 | 0.54 | F8 | 1.58 |
| Sc1 | 0.88 | 0.143 0.589 0.243 | 0.54 | F3 | 1.54 |
| Sc3 | 0.88 | 0.375 0.679 0.014 | 0.53 | F41 | 1.57 |
| Sc4 | 0.88 | 0.607 0.464 0.971 | 0.53 | F20 | 1.58 |
| F23 | 0.86 | 0.304 0.036 0.186 | 0.55 | In2 | 2.26 |
| F24 | 0.86 | 0.893 0.125 0.186 | 0.53 | In1 | 2.30 |
| F25 | 0.86 | 0.696 0.304 0.257 | 0.54 | In3 | 2.28 |
| F42 | 0.86 | 0.071 0.143 0.971 | 0.55 | In1 | 2.28 |
| F29 | 0.85 | 0.571 0.607 0.300 | 0.56 | In4 | 2.17 |
| F27 | 0.85 | 0.446 0.000 0.314 | 0.59 | Mg1 | 2.22 |
| F41 | 0.85 | 0.482 0.911 0.043 | 0.55 | In3 | 2.30 |
| F11 | 0.85 | 0.304 0.982 0.886 | 0.54 | In2 | 2.31 |
| F12 | 0.85 | 0.661 0.839 0.886 | 0.53 | In1 | 2.27 |
| F43 | 0.85 | 0.411 0.375 0.071 | 0.54 | In4 | 2.22 |
| F4 | 0.85 | 0.214 0.321 0.271 | 0.56 | In4 | 2.24 |
| F21 | 0.85 | 0.893 0.786 0.043 | 0.55 | Sc2 | 2.25 |
| F26 | 0.85 | 0.714 0.821 0.271 | 0.53 | Sc2 | 2.24 |
| F14 | 0.85 | 0.446 0.446 0.714 | 0.54 | Mg4 | 2.26 |
| F44 | 0.85 | 0.089 0.661 0.986 | 0.53 | In2 | 2.25 |
| F16 | 0.85 | 0.518 0.018 0.714 | 0.53 | Mg1 | 2.23 |
| F38 | 0.85 | 0.018 0.518 0.714 | 0.53 | Mg3 | 2.27 |
| F36 | 0.85 | 0.946 0.946 0.714 | 0.54 | Mg2 | 2.24 |
| F31 | 0.85 | 0.750 0.143 0.786 | 0.52 | In1 | 2.24 |
| F19 | 0.85 | 0.982 0.429 0.057 | 0.56 | Sc1 | 2.21 |
| F22 | 0.85 | 0.589 0.161 0.986 | 0.57 | Sc4 | 2.29 |
| F30 | 0.85 | 0.464 0.268 0.429 | 0.55 | Mg4 | 2.09 |
| F32 | 0.85 | 0.875 0.786 0.800 | 0.51 | In2 | 2.25 |
| F28 | 0.85 | 0.911 0.214 0.429 | 0.53 | Mg3 | 2.10 |
| F5 | 0.85 | 0.946 0.482 0.314 | 0.56 | Mg3 | 2.10 |
| F7 | 0.85 | 0.071 0.107 0.314 | 0.54 | Mg4 | 2.16 |
| F3 | 0.85 | 0.196 0.804 0.271 | 0.55 | Sc1 | 2.19 |
| F1 | 0.85 | 0.804 0.554 0.186 | 0.54 | Sc2 | 2.21 |
| F10 | 0.85 | 0.393 0.286 0.786 | 0.54 | Sc4 | 2.22 |
| F34 | 0.85 | 0.161 0.339 0.886 | 0.55 | Sc3 | 2.24 |
| F20 | 0.85 | 0.571 0.643 0.986 | 0.56 | Sc3 | 2.24 |
| F9 | 0.85 | 0.250 0.643 0.786 | 0.55 | Sc3 | 2.24 |
| F2 | 0.85 | 0.357 0.571 0.157 | 0.57 | Sc3 | 2.21 |
| F8 | 0.85 | 0.964 0.768 0.429 | 0.54 | Mg2 | 2.09 |
| F40 | 0.85 | 0.696 0.875 0.500 | 0.57 | Mg2 | 1.50 |
| F33 | 0.85 | 0.786 0.518 0.900 | 0.53 | Sc4 | 2.15 |
| F18 | 0.85 | 0.143 0.446 0.500 | 0.56 | Mg3 | 1.53 |
| F39 | 0.85 | 0.786 0.554 0.471 | 0.55 | Mg2 | 1.89 |
| F6 | 0.85 | 0.411 0.714 0.429 | 0.55 | Mg1 | 2.09 |
| F17 | 0.85 | 0.304 0.107 0.500 | 0.57 | Mg4 | 1.52 |
| F13 | 0.84 | 0.679 0.732 0.586 | 0.59 | Mg2 | 1.44 |
| F35 | 0.84 | 0.179 0.232 0.586 | 0.59 | Mg4 | 1.44 |
| F37 | 0.84 | 0.607 0.161 0.586 | 0.57 | Mg1 | 1.46 |
| F15 | 0.84 | 0.107 0.661 0.586 | 0.55 | Mg3 | 1.47 |
| Sm1 | 0.81 | 0.429 0.714 0.600 | 0.80 | F6 | 1.79 |
| Sm2 | 0.80 | 0.161 0.929 0.586 | 0.83 | F8 | 1.80 |
| Sm4 | 0.80 | 0.661 0.429 0.586 | 0.83 | F30 | 1.80 |
| Sm3 | 0.80 | 0.929 0.214 0.600 | 0.77 | F28 | 1.77 |

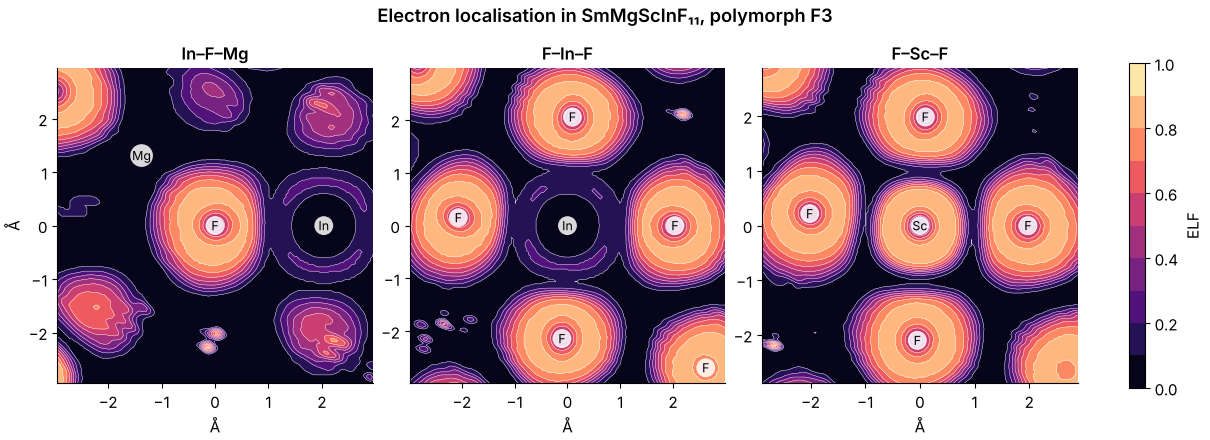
Ordering F3-15 (P1). The electron localisation function of the valence electrons in planes through In–F–Mg, F–In–F and F–Sc–F. Atoms within 0.35 Å of a plane are labelled, and values inside their cores mean nothing. Any specks or ragged edges where the density is low are numerical noise.

VASP averages an electron's electrostatic energy in the smooth density over a small sphere round each nucleus. Between atoms of one element, a lower energy tends to bind the core electrons more tightly. It isn't a core level, which also feels exchange and correlation, and the true shape of the atom's own shells inside its sphere. So calculated core levels can split by more or less. These are VASP's values in eV, with the atoms in order of atomic number.

```
 average (electrostatic) potential at core
       1-120.1433       2-120.1611       3-120.3220       4-120.3681       5-119.8050
       6-120.4349       7-119.8160       8-120.4357       9-120.0180      10-120.0112
      11-119.9401      12-119.9330      13-120.4914      14-120.2689      15-120.5171
      16-120.2774      17-120.2354      18-120.2319      19-120.1417      20-120.1120
      21-120.1669      22-120.1438      23-120.3946      24-120.3698      25-120.4013
      26-120.3516      27-119.8622      28-120.6116      29-119.8379      30-120.6152
      31-120.1052      32-120.1072      33-119.8912      34-119.9084      35-120.5347
      36-120.2704      37-120.5109      38-120.2632      39-120.2580      40-120.2614
      41-120.1137      42-120.2103      43-120.0814      44-120.1728      45 -41.0257
      46 -41.0383      47 -41.0906      48 -41.0726      49-105.8057      50-105.8129
      51-105.6281      52-105.6278      53 -81.2591      54 -81.2596      55 -81.4338
      56 -81.4250      57 -39.6853      58 -39.6685      59 -39.6760      60 -39.6930
```

| Site | Energy at the core (eV) | Below the element's mean (eV) | Madelung potential of the Bader charges (V) | Of the nominal charges (V) |
| --- | --- | --- | --- | --- |
| Sm1 | -39.685 | 0.00 | -20.47 | -26.23 |
| Sm2 | -39.669 | -0.01 | -20.48 | -26.25 |
| Sm3 | -39.676 | 0.00 | -20.46 | -26.24 |
| Sm4 | -39.693 | +0.01 | -20.45 | -26.21 |
| Mg1 | -41.026 | -0.03 | -18.71 | -22.41 |
| Mg2 | -41.038 | -0.02 | -18.69 | -22.35 |
| Mg3 | -41.091 | +0.03 | -18.69 | -22.40 |
| Mg4 | -41.073 | +0.02 | -18.72 | -22.46 |
| Sc1 | -105.806 | +0.09 | -22.69 | -29.59 |
| Sc2 | -105.813 | +0.09 | -22.71 | -29.63 |
| Sc3 | -105.628 | -0.09 | -23.16 | -30.38 |
| Sc4 | -105.628 | -0.09 | -23.19 | -30.41 |
| In1 | -81.259 | -0.09 | -22.12 | -29.47 |
| In2 | -81.260 | -0.08 | -22.08 | -29.43 |
| In3 | -81.434 | +0.09 | -21.57 | -28.64 |
| In4 | -81.425 | +0.08 | -21.54 | -28.59 |
| F1 | -120.143 | -0.06 | +9.18 | +12.32 |
| F2 | -120.161 | -0.05 | +9.23 | +12.39 |
| F3 | -120.322 | +0.12 | +9.49 | +12.68 |
| F4 | -120.368 | +0.16 | +9.26 | +12.56 |
| F5 | -119.805 | -0.40 | +9.39 | +11.76 |
| F6 | -120.435 | +0.23 | +10.63 | +13.04 |
| F7 | -119.816 | -0.39 | +9.38 | +11.74 |
| F8 | -120.436 | +0.23 | +10.62 | +13.01 |
| F9 | -120.018 | -0.19 | +8.81 | +11.50 |
| F10 | -120.011 | -0.20 | +8.76 | +11.45 |
| F11 | -119.940 | -0.27 | +8.37 | +11.07 |
| F12 | -119.933 | -0.27 | +8.35 | +11.06 |
| F13 | -120.491 | +0.28 | +10.64 | +12.91 |
| F14 | -120.269 | +0.06 | +10.04 | +12.14 |
| F15 | -120.517 | +0.31 | +10.65 | +12.93 |
| F16 | -120.277 | +0.07 | +10.08 | +12.21 |
| F17 | -120.235 | +0.03 | +10.59 | +12.27 |
| F18 | -120.232 | +0.02 | +10.60 | +12.26 |
| F19 | -120.142 | -0.07 | +8.73 | +11.92 |
| F20 | -120.112 | -0.09 | +9.02 | +12.02 |
| F21 | -120.167 | -0.04 | +8.80 | +12.00 |
| F22 | -120.144 | -0.06 | +8.77 | +11.87 |
| F23 | -120.395 | +0.19 | +8.73 | +12.18 |
| F24 | -120.370 | +0.16 | +8.70 | +12.10 |
| F25 | -120.401 | +0.19 | +9.01 | +12.41 |
| F26 | -120.352 | +0.14 | +9.22 | +12.51 |
| F27 | -119.862 | -0.34 | +9.11 | +11.62 |
| F28 | -120.612 | +0.40 | +10.45 | +13.01 |
| F29 | -119.838 | -0.37 | +9.11 | +11.64 |
| F30 | -120.615 | +0.41 | +10.46 | +13.04 |
| F31 | -120.105 | -0.10 | +8.64 | +11.44 |
| F32 | -120.107 | -0.10 | +8.65 | +11.48 |
| F33 | -119.891 | -0.32 | +8.62 | +11.19 |
| F34 | -119.908 | -0.30 | +8.62 | +11.21 |
| F35 | -120.535 | +0.33 | +10.66 | +12.92 |
| F36 | -120.270 | +0.06 | +10.09 | +12.23 |
| F37 | -120.511 | +0.30 | +10.63 | +12.90 |
| F38 | -120.263 | +0.06 | +10.06 | +12.17 |
| F39 | -120.258 | +0.05 | +10.68 | +12.41 |
| F40 | -120.261 | +0.05 | +10.67 | +12.41 |
| F41 | -120.114 | -0.09 | +8.80 | +12.01 |
| F42 | -120.210 | 0.00 | +8.50 | +11.69 |
| F43 | -120.081 | -0.13 | +8.75 | +11.93 |
| F44 | -120.173 | -0.03 | +8.75 | +11.84 |

The Madelung potentials are Ewald sums over point charges at the other nuclei. A higher one binds electrons more tightly, but it leaves out the atom's own charge and the shapes of its neighbours, so it need not follow small shifts. Their energy, E = ½ Σ qV, is -8.75 eV per atom with the Bader charges and -14.47 with the nominal ones.

### Means over the orderings

The weights are scaled to add to one: 0.598 and 0.402. The spread is the weighted standard deviation.

| Element | Bader charge (e) | Spread between orderings (e) | Volume (Å³) |
| --- | --- | --- | --- |
| Sm | +2.352 | 0.000 | 14.69 |
| Mg | +1.724 | 0.000 | 4.67 |
| Sc | +2.275 | 0.001 | 8.26 |
| In | +2.222 | 0.001 | 11.17 |
| F | -0.779 | 0.000 | 14.79 |

| Pair | Distance (Å) | Least density (e/Å³) | Orderings that have it |
| --- | --- | --- | --- |
| In–F | 2.077 | 0.550 | F3-4 (P1) and F3-15 (P1) |
| Sc–F | 2.020 | 0.522 | F3-4 (P1) and F3-15 (P1) |
| Sm–F | 2.339 | 0.380 | F3-4 (P1) and F3-15 (P1) |
| Mg–F | 1.995 | 0.281 | F3-4 (P1) and F3-15 (P1) |

## Thermal expansion and heat capacity of polymorph F3

The phonons here are calculated in the learned interatomic potential that was used for the structure search.

A harmonic crystal doesn't expand. A real one does because its frequencies change with strain, so that straining it can lower the phonons' free energy at the cost of some elastic energy. Two routes are taken. The first expands to first order about the static structure, which gives every direction. The second finds the least of the free energy over several volumes, which also gives the bulk modulus against temperature, but it keeps the static shape of the cell at each volume. Neither includes the change of frequency that the phonons' own amplitudes bring.

Polymorph F3 is an ensemble of orderings. The values are for ordering F3-4 (P1, 60 atoms), ordering F3-15 (P1, 60 atoms) and ordering F3-1 (Pc, 30 atoms), which stand for 53%, 35% and 8% of its weight at 300 K, each for itself and for any uncalculated orderings that are assigned to it. Its values are their averages with those weights, scaled to add up to one, at every temperature, and a spread is their weighted standard deviation. Each is a periodic ordering, so disorder within a crystal isn't included.

### Ordering F3-4

The ordering (P1, 60 atoms) was taken from DFT and relaxed again in the learned potential, since phonons need a structure at rest in the forces that are used. Its volume went from 13.435 to 13.682 Å³ per atom, a change of 1.8%, and the furthest that an atom moved within the cell was 0.105 Å. The conventional cell is then a = 9.334, b = 9.342 and c = 11.422 Å, with α = 101.7°, β = 108.5° and γ = 111.3°.

The force constants come from moving each of the 60 atoms of the primitive cell by ±0.02 Å along three axes, in a supercell of 3180 atoms whose shortest repeat is 36.6 Å. On a mesh of 8×6×6 wave vectors, which avoids Γ, the frequencies reach 19.05 THz and average 8.42 THz. The lowest is 0.25 THz, so none is imaginary.

The mesh's modes are spread as follows, per atom of the crystal. Each mode is divided among the elements by their shares of its kinetic energy.

| Frequency (THz) | All | F | Mg | Sc | In | Sm |
| --- | --- | --- | --- | --- | --- | --- |
| 0.00 to 0.63 | 0.0021 | 0.0008 | 0.0001 | 0.0002 | 0.0004 | 0.0006 |
| 0.63 to 1.27 | 0.0155 | 0.0058 | 0.0006 | 0.0013 | 0.0036 | 0.0042 |
| 1.27 to 1.90 | 0.0638 | 0.0231 | 0.0018 | 0.0052 | 0.0177 | 0.0160 |
| 1.90 to 2.54 | 0.1264 | 0.0502 | 0.0028 | 0.0090 | 0.0277 | 0.0367 |
| 2.54 to 3.17 | 0.1481 | 0.0897 | 0.0026 | 0.0079 | 0.0218 | 0.0262 |
| 3.17 to 3.81 | 0.1731 | 0.1229 | 0.0033 | 0.0066 | 0.0182 | 0.0221 |
| 3.81 to 4.44 | 0.1834 | 0.1333 | 0.0044 | 0.0072 | 0.0159 | 0.0226 |
| 4.44 to 5.08 | 0.1539 | 0.1137 | 0.0048 | 0.0068 | 0.0126 | 0.0160 |
| 5.08 to 5.71 | 0.1737 | 0.1361 | 0.0062 | 0.0088 | 0.0108 | 0.0119 |
| 5.71 to 6.35 | 0.1569 | 0.1293 | 0.0072 | 0.0066 | 0.0069 | 0.0069 |
| 6.35 to 6.98 | 0.1576 | 0.1325 | 0.0084 | 0.0056 | 0.0051 | 0.0059 |
| 6.98 to 7.62 | 0.1475 | 0.1238 | 0.0093 | 0.0045 | 0.0045 | 0.0054 |
| 7.62 to 8.25 | 0.1506 | 0.1297 | 0.0075 | 0.0048 | 0.0045 | 0.0040 |
| 8.25 to 8.89 | 0.1544 | 0.1296 | 0.0082 | 0.0054 | 0.0075 | 0.0036 |
| 8.89 to 9.52 | 0.0990 | 0.0741 | 0.0086 | 0.0044 | 0.0088 | 0.0030 |
| 9.52 to 10.16 | 0.0920 | 0.0574 | 0.0138 | 0.0133 | 0.0046 | 0.0030 |
| 10.16 to 10.79 | 0.0956 | 0.0604 | 0.0131 | 0.0152 | 0.0040 | 0.0029 |
| 10.79 to 11.43 | 0.0993 | 0.0600 | 0.0170 | 0.0156 | 0.0037 | 0.0030 |
| 11.43 to 12.06 | 0.0589 | 0.0384 | 0.0131 | 0.0043 | 0.0019 | 0.0012 |
| 12.06 to 12.70 | 0.1075 | 0.0748 | 0.0170 | 0.0104 | 0.0038 | 0.0015 |
| 12.70 to 13.33 | 0.0896 | 0.0640 | 0.0141 | 0.0089 | 0.0021 | 0.0005 |
| 13.33 to 13.97 | 0.0912 | 0.0659 | 0.0120 | 0.0113 | 0.0015 | 0.0005 |
| 13.97 to 14.60 | 0.1221 | 0.0999 | 0.0089 | 0.0108 | 0.0018 | 0.0008 |
| 14.60 to 15.24 | 0.0550 | 0.0462 | 0.0010 | 0.0054 | 0.0022 | 0.0001 |
| 15.24 to 15.87 | 0.0532 | 0.0453 | 0.0012 | 0.0047 | 0.0019 | 0.0002 |
| 15.87 to 16.51 | 0.0456 | 0.0372 | 0.0022 | 0.0046 | 0.0014 | 0.0002 |
| 16.51 to 17.14 | 0.0383 | 0.0307 | 0.0034 | 0.0022 | 0.0017 | 0.0002 |
| 17.14 to 17.78 | 0.0150 | 0.0122 | 0.0013 | 0.0009 | 0.0005 | 0.0001 |
| 17.78 to 18.41 | 0.0545 | 0.0483 | 0.0023 | 0.0025 | 0.0011 | 0.0003 |
| 18.41 to 19.05 | 0.0759 | 0.0647 | 0.0034 | 0.0058 | 0.0017 | 0.0003 |

#### Heat capacity and entropy

With x = hν/kT, a mode adds k·x²eˣ/(eˣ − 1)² to the heat capacity, k[x/(eˣ − 1) − ln(1 − e⁻ˣ)] to the entropy, and hν/2 + kT ln(1 − e⁻ˣ) to the free energy. These are averaged over the mesh, and given per atom. The mean square frequency is 91.97 THz², which corresponds to a Debye temperature of (h/k)·√(5⟨ν²⟩/3) = 594 K.

| T (K) | Free energy (meV) | Energy (meV) | Entropy (k) | Cv (k) | Cv (J/(g K)) |
| --- | --- | --- | --- | --- | --- |
| 0 | 52.22 | 52.22 | 0.0000 | 0.0000 | 0.0000 |
| 30 | 52.18 | 52.34 | 0.0634 | 0.1725 | 0.0396 |
| 40 | 52.09 | 52.55 | 0.1322 | 0.3157 | 0.0725 |
| 50 | 51.94 | 52.89 | 0.2193 | 0.4721 | 0.1084 |
| 75 | 51.19 | 54.33 | 0.4855 | 0.8638 | 0.1982 |
| 100 | 49.83 | 56.58 | 0.7834 | 1.2154 | 0.2789 |
| 125 | 47.81 | 59.53 | 1.0877 | 1.5139 | 0.3474 |
| 150 | 45.15 | 63.06 | 1.3862 | 1.7607 | 0.4041 |
| 200 | 37.95 | 71.49 | 1.9462 | 2.1244 | 0.4876 |
| 250 | 28.46 | 81.19 | 2.4478 | 2.3628 | 0.5423 |
| 300 | 16.93 | 91.74 | 2.8935 | 2.5216 | 0.5787 |
| 350 | 3.59 | 102.85 | 3.2909 | 2.6303 | 0.6037 |
| 400 | −11.37 | 114.36 | 3.6474 | 2.7070 | 0.6213 |
| 450 | −27.79 | 126.15 | 3.9697 | 2.7628 | 0.6341 |
| 500 | −45.53 | 138.15 | 4.2630 | 2.8044 | 0.6436 |
| 600 | −84.56 | 162.58 | 4.7797 | 2.8609 | 0.6566 |
| 700 | −127.70 | 187.39 | 5.2236 | 2.8963 | 0.6647 |
| 800 | −174.42 | 212.46 | 5.6120 | 2.9199 | 0.6701 |
| 900 | −224.30 | 237.70 | 5.9569 | 2.9363 | 0.6739 |
| 1000 | −276.99 | 263.05 | 6.2669 | 2.9481 | 0.6766 |

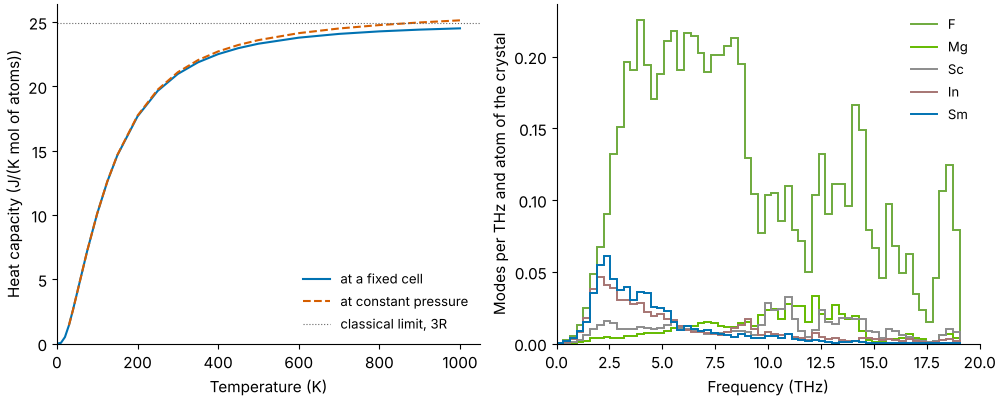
The lattice's heat capacity in ordering F3-4 (left), and the density of the phonons from which it comes, divided among the elements by their shares of each mode's kinetic energy (right).

#### Stiffness

The cell was strained by ±0.6% in each of the six Voigt directions, with shears as engineering strains, and its atoms were relaxed each time. x, y and z are the Cartesian axes in which the conventional cell's unit vectors are a = (1.000, 0.000, 0.000), b = (−0.363, 0.932, 0.000), c = (−0.318, −0.341, 0.885). Stresses are in GPa, and positive in tension.

| Strain | xx | yy | zz | yz | xz | xy | Energy (meV/atom) | Largest shift (Å) |
| --- | --- | --- | --- | --- | --- | --- | --- | --- |
| +xx | 0.539 | 0.133 | 0.114 | −0.005 | 0.040 | −0.084 | 0.142 | 0.023 |
| −xx | −0.548 | −0.138 | −0.120 | 0.005 | −0.038 | 0.084 | 0.144 | 0.023 |
| +yy | 0.133 | 0.472 | 0.187 | −0.038 | 0.025 | −0.008 | 0.125 | 0.022 |
| −yy | −0.138 | −0.481 | −0.194 | 0.037 | −0.025 | 0.009 | 0.127 | 0.022 |
| +zz | 0.117 | 0.188 | 0.543 | −0.031 | 0.045 | 0.091 | 0.143 | 0.022 |
| −zz | −0.118 | −0.193 | −0.551 | 0.029 | −0.043 | −0.096 | 0.144 | 0.022 |
| +yz | −0.005 | −0.036 | −0.030 | 0.283 | 0.114 | 0.001 | 0.076 | 0.016 |
| −yz | 0.005 | 0.039 | 0.030 | −0.282 | −0.114 | −0.001 | 0.076 | 0.016 |
| +xz | 0.040 | 0.025 | 0.044 | 0.114 | 0.193 | 0.011 | 0.053 | 0.012 |
| −xz | −0.038 | −0.026 | −0.044 | −0.115 | −0.194 | −0.010 | 0.053 | 0.012 |
| +xy | −0.083 | −0.008 | 0.094 | 0.001 | 0.010 | 0.271 | 0.073 | 0.013 |
| −xy | 0.085 | 0.009 | −0.094 | −0.001 | −0.010 | −0.271 | 0.073 | 0.013 |

Each column of the stiffness is the difference between two such stresses over 0.012. So C₁₁ = (0.539 − (−0.548))/0.012 = 90.6 GPa. Making the matrix symmetric and giving it the relaxed structure's symmetry changes no entry by more than 0.1 GPa.

| C (GPa) | xx | yy | zz | yz | xz | xy |
| --- | --- | --- | --- | --- | --- | --- |
| xx | 90.6 | 22.6 | 19.6 | −0.9 | 6.5 | −14.0 |
| yy | 22.6 | 79.4 | 31.7 | −6.3 | 4.2 | −1.4 |
| zz | 19.6 | 31.7 | 91.2 | −5.0 | 7.3 | 15.6 |
| yz | −0.9 | −6.3 | −5.0 | 47.1 | 19.0 | 0.2 |
| xz | 6.5 | 4.2 | 7.3 | 19.0 | 32.2 | 1.7 |
| xy | −14.0 | −1.4 | 15.6 | 0.2 | 1.7 | 45.2 |

Its least eigenvalue is 17.8 GPa, so it resists every strain. Its inverse is the compliance S, and one over the sum of S's upper left nine entries is the static bulk modulus under even pressure, 42.6 GPa.

#### Grüneisen parameters

The force constants were calculated again in each of the twelve strained cells. A mode with eigenvector e and angular frequency ω then has γᵢ = −⟨e|∂D/∂εᵢ|e⟩/(2ω²) = −∂ln ω/∂εᵢ, where D is the dynamical matrix, and its volume parameter is the mean of γ along x, y and z. The optical modes at Γ are these. Modes within 0.005 THz share their mean. No separate long-range electric term is added to the phonons, so the splitting of longitudinal from transverse optical modes is missing at Γ and rough near it.

| Mode | THz | Mostly | γ xx | γ yy | γ zz | γ volume |
| --- | --- | --- | --- | --- | --- | --- |
| 4 | 1.74 | Sm 37% | −0.86 | −0.89 | −0.42 | −0.73 |
| 5 | 1.90 | Sm 47% | −1.04 | −0.55 | 0.76 | −0.28 |
| 6 | 1.97 | In 40% | −0.42 | −0.98 | −1.01 | −0.80 |
| 7 | 2.05 | In 48% | −1.21 | −1.39 | −1.22 | −1.27 |
| 8 | 2.16 | Sm 44% | −0.94 | −0.23 | −0.15 | −0.44 |
| 9 | 2.22 | F 46% | 0.21 | 0.30 | 1.05 | 0.52 |
| 10 | 2.34 | F 37% | 0.08 | 0.25 | −0.09 | 0.08 |
| 11 | 2.38 | F 43% | 0.28 | −0.30 | 0.14 | 0.04 |
| 12 | 2.46 | F 59% | −0.02 | 0.37 | 1.04 | 0.46 |
| 13 | 2.60 | F 56% | −0.40 | −0.25 | 0.72 | 0.02 |
| 14 | 2.64 | F 61% | −0.24 | 0.74 | 0.67 | 0.39 |
| 15 | 2.76 | F 67% | 0.55 | 0.69 | 0.53 | 0.59 |
| 16 | 2.78 | F 74% | 0.14 | −0.26 | 0.30 | 0.06 |
| 17 | 2.80 | F 70% | 0.41 | −0.12 | 0.45 | 0.25 |
| 18 | 2.86 | F 69% | 0.36 | 0.28 | 0.14 | 0.26 |
| 19 | 2.90 | F 65% | 0.27 | −0.09 | −0.50 | −0.11 |
| 20 | 2.97 | F 64% | −0.32 | −0.52 | −0.21 | −0.35 |
| 21 | 3.02 | F 76% | 0.67 | 0.69 | 0.89 | 0.75 |
| 22 | 3.29 | F 77% | 0.90 | 0.47 | −0.05 | 0.44 |
| 23 | 3.43 | F 59% | 0.34 | 0.38 | 0.28 | 0.33 |
| 24 | 3.47 | F 72% | 0.36 | 0.33 | −0.23 | 0.15 |
| 25 | 3.50 | F 69% | 0.06 | 0.30 | 0.79 | 0.38 |
| 26 | 3.57 | F 67% | 0.94 | 0.55 | 0.70 | 0.73 |
| 27 | 3.62 | F 55% | 0.40 | 0.04 | 0.27 | 0.24 |
| 28 | 3.65 | F 57% | 0.27 | 0.63 | 0.39 | 0.43 |
| 29 | 3.68 | F 68% | 0.42 | 0.75 | 0.64 | 0.60 |
| 30 | 3.69 | F 66% | 0.21 | −0.02 | −0.15 | 0.01 |
| 31 | 3.71 | F 64% | 0.46 | 0.10 | 0.49 | 0.35 |
| 32 | 3.80 | F 62% | 0.03 | 0.11 | 0.59 | 0.25 |
| 33 | 3.82 | F 63% | 0.59 | 0.60 | 1.76 | 0.98 |
| 34 | 3.86 | F 77% | 0.16 | 0.28 | 0.35 | 0.26 |
| 35 | 3.96 | F 68% | 0.20 | 0.38 | 0.13 | 0.24 |
| 36 | 3.99 | F 80% | 0.23 | 0.80 | 0.00 | 0.34 |
| 37 | 4.03 | F 88% | 0.70 | 0.44 | 0.17 | 0.44 |
| 38 | 4.06 | F 67% | −0.23 | 0.35 | 0.64 | 0.25 |
| 39 | 4.18 | F 75% | 0.29 | 0.06 | 0.23 | 0.20 |
| 40 | 4.23 | F 77% | 0.27 | 0.12 | 0.26 | 0.22 |
| 41 | 4.30 | F 82% | 0.47 | 0.47 | 0.37 | 0.44 |
| 42 | 4.30 | F 74% | 0.60 | 0.66 | 0.14 | 0.47 |
| 43 | 4.38 | F 66% | 0.40 | 0.38 | 0.71 | 0.50 |
| 44 | 4.50 | F 70% | 0.63 | 0.35 | 0.27 | 0.42 |
| 45 | 4.54 | F 80% | 0.52 | 0.50 | 0.36 | 0.46 |
| 46 | 4.58 | F 64% | 0.76 | 0.51 | 0.37 | 0.55 |
| 47 | 4.63 | F 74% | 0.38 | 0.33 | 0.33 | 0.35 |
| 48 | 4.74 | F 77% | 0.34 | 0.70 | 0.37 | 0.47 |
| 49 | 4.83 | F 77% | 0.29 | 0.06 | −0.25 | 0.03 |
| 50 | 4.90 | F 74% | −0.01 | 0.32 | 0.25 | 0.19 |
| 51 | 5.02 | F 76% | 0.19 | 0.42 | 0.18 | 0.26 |
| 52 | 5.05 | F 71% | 0.04 | 0.31 | 0.15 | 0.17 |
| 53 | 5.12 | F 83% | 0.13 | 0.04 | −0.09 | 0.03 |
| 54 | 5.15 | F 82% | 0.23 | 0.18 | 0.25 | 0.22 |
| 55 | 5.20 | F 84% | 1.02 | 0.62 | 0.07 | 0.57 |
| 56 | 5.31 | F 81% | 0.41 | 0.15 | 0.21 | 0.26 |
| 57 | 5.35 | F 83% | 0.15 | 0.04 | 0.61 | 0.27 |
| 58 | 5.49 | F 75% | 0.31 | 0.30 | 0.67 | 0.43 |
| 59 | 5.52 | F 78% | 0.21 | 0.06 | 0.45 | 0.24 |
| 60 | 5.56 | F 71% | 0.19 | 0.33 | 0.52 | 0.35 |
| 61 | 5.61 | F 70% | 0.27 | 0.37 | 0.44 | 0.36 |
| 62 | 5.64 | F 79% | 0.12 | 0.30 | 0.45 | 0.29 |
| 63 | 5.66 | F 83% | 0.24 | −0.19 | 0.38 | 0.14 |
| 64 | 5.82 | F 85% | 0.35 | 0.72 | 0.81 | 0.63 |
| 65 | 5.85 | F 86% | 0.47 | 0.68 | 0.85 | 0.67 |
| 66 | 5.89 | F 83% | 0.37 | 0.60 | 0.82 | 0.60 |
| 67 | 6.04 | F 86% | 1.12 | 1.31 | 1.46 | 1.30 |
| 68 | 6.09 | F 82% | 0.56 | 0.70 | 0.57 | 0.61 |
| 69 | 6.11 | F 78% | 0.57 | 0.74 | 0.50 | 0.60 |
| 70 | 6.15 | F 85% | 0.52 | 1.02 | 1.84 | 1.13 |
| 71 | 6.22 | F 86% | 0.83 | 0.79 | 1.16 | 0.93 |
| 72 | 6.35 | F 79% | 0.41 | 0.70 | 0.56 | 0.56 |
| 73 | 6.39 | F 83% | 1.29 | 1.40 | 1.47 | 1.39 |
| 74 | 6.46 | F 88% | 0.70 | 1.01 | 1.06 | 0.92 |
| 75 | 6.50 | F 88% | 1.19 | 1.26 | 1.24 | 1.23 |
| 76 | 6.57 | F 82% | 1.07 | 0.86 | 0.83 | 0.92 |
| 77 | 6.64 | F 83% | 0.84 | 0.68 | 0.56 | 0.70 |
| 78 | 6.68 | F 84% | 0.76 | 0.58 | 0.64 | 0.66 |
| 79 | 6.76 | F 80% | 0.83 | 0.76 | 0.71 | 0.76 |
| 80 | 6.84 | F 80% | 0.72 | 0.28 | 0.71 | 0.57 |
| 81 | 6.94 | F 79% | 0.63 | 0.96 | 1.00 | 0.86 |
| 82 | 7.05 | F 81% | 1.09 | 1.31 | 0.99 | 1.13 |
| 83 | 7.10 | F 83% | 0.98 | 0.97 | 0.74 | 0.90 |
| 84 | 7.15 | F 86% | 1.35 | 1.04 | 1.18 | 1.19 |
| 85 | 7.23 | F 83% | 0.82 | 1.20 | 0.84 | 0.95 |
| 86 | 7.31 | F 84% | 1.13 | 0.79 | 1.09 | 1.01 |
| 87 | 7.38 | F 84% | 1.03 | 0.88 | 1.11 | 1.01 |
| 88 | 7.41 | F 91% | 1.76 | 1.14 | 0.94 | 1.28 |
| 89 | 7.53 | F 89% | 0.93 | 0.91 | 0.99 | 0.94 |
| 90 | 7.57 | F 87% | 0.82 | 0.88 | 0.99 | 0.90 |
| 91 | 7.62 | F 92% | 0.96 | 0.86 | 1.14 | 0.99 |
| 92 | 7.67 | F 84% | 1.07 | 1.67 | 0.97 | 1.24 |
| 93 | 7.84 | F 89% | 0.88 | 1.01 | 1.11 | 1.00 |
| 94 | 7.89 | F 89% | 1.04 | 1.09 | 1.33 | 1.15 |
| 95 | 7.94 | F 87% | 1.65 | 0.98 | 1.36 | 1.33 |
| 96 | 7.97 | F 85% | 1.04 | 1.57 | 1.20 | 1.27 |
| 97 | 8.04 | F 81% | 0.88 | 1.07 | 1.26 | 1.07 |
| 98 | 8.13 | F 82% | 0.95 | 1.28 | 1.11 | 1.11 |
| 99 | 8.15 | F 84% | 1.20 | 1.03 | 0.90 | 1.04 |
| 100 | 8.20 | F 82% | 0.75 | 0.76 | 1.40 | 0.97 |
| 101 | 8.25 | F 85% | 1.20 | 1.07 | 0.82 | 1.03 |
| 102 | 8.32 | F 78% | 0.86 | 0.51 | 1.01 | 0.79 |
| 103 | 8.37 | F 82% | 1.50 | 0.56 | 0.86 | 0.97 |
| 104 | 8.51 | F 89% | 1.05 | 0.88 | 1.02 | 0.99 |
| 105 | 8.59 | F 89% | 1.02 | 0.78 | 0.89 | 0.90 |
| 106 | 8.64 | F 70% | 0.90 | 1.13 | 1.22 | 1.08 |
| 107 | 8.85 | F 75% | 1.36 | 1.32 | 0.85 | 1.18 |
| 108 | 8.89 | F 81% | 0.70 | 1.40 | 1.04 | 1.05 |
| 109 | 8.96 | F 80% | 0.98 | 1.15 | 0.84 | 0.99 |
| 110 | 9.00 | F 76% | 1.43 | 1.11 | 0.77 | 1.11 |
| 111 | 9.06 | F 70% | 1.18 | 1.35 | 1.31 | 1.28 |
| 112 | 9.15 | F 66% | 1.41 | 1.28 | 0.96 | 1.22 |
| 113 | 9.39 | F 82% | 1.21 | 1.49 | 0.78 | 1.16 |
| 114 | 9.47 | F 75% | 1.51 | 0.73 | 0.62 | 0.95 |
| 115 | 9.51 | F 74% | 1.60 | 1.31 | 0.70 | 1.21 |
| 116 | 9.58 | F 64% | 1.75 | 1.28 | 0.68 | 1.24 |
| 117 | 9.67 | F 59% | 1.47 | 0.59 | 0.44 | 0.83 |
| 118 | 9.95 | F 68% | 1.26 | 1.54 | 0.50 | 1.10 |
| 119 | 10.04 | F 55% | 1.01 | 0.94 | 1.01 | 0.98 |
| 120 | 10.11 | F 70% | 1.23 | 1.22 | 0.65 | 1.03 |
| 121 | 10.22 | F 59% | 0.93 | 0.84 | 0.66 | 0.81 |
| 122 | 10.25 | F 53% | 1.68 | 1.68 | 0.41 | 1.26 |
| 123 | 10.35 | F 57% | 1.41 | 0.74 | 0.57 | 0.91 |
| 124 | 10.53 | F 63% | 0.75 | 0.70 | 0.88 | 0.78 |
| 125 | 10.61 | F 80% | 1.14 | 1.19 | 0.69 | 1.01 |
| 126 | 10.66 | F 61% | 0.93 | 0.72 | 0.65 | 0.77 |
| 127 | 10.76 | F 59% | 1.11 | 1.03 | 0.51 | 0.89 |
| 128 | 10.94 | F 60% | 0.77 | 0.83 | 0.77 | 0.79 |
| 129 | 11.00 | F 60% | 0.50 | 1.03 | 0.81 | 0.78 |
| 130 | 11.06 | F 59% | 0.88 | 0.87 | 0.69 | 0.81 |
| 131 | 11.28 | F 58% | 0.77 | 0.99 | 0.79 | 0.85 |
| 132 | 11.31 | F 58% | 0.59 | 0.72 | 0.74 | 0.68 |
| 133 | 11.55 | F 67% | 1.18 | 0.87 | 0.68 | 0.91 |
| 134 | 11.60 | F 79% | 0.76 | 1.22 | 0.48 | 0.82 |
| 135 | 11.68 | F 62% | 1.00 | 0.70 | 0.59 | 0.76 |
| 136 | 12.00 | F 69% | 0.53 | 0.60 | 0.75 | 0.63 |
| 137 | 12.19 | F 67% | 0.79 | 0.76 | 0.68 | 0.74 |
| 138 | 12.27 | F 63% | 0.91 | 0.80 | 0.52 | 0.74 |
| 139 | 12.41 | F 80% | 0.83 | 0.70 | 0.89 | 0.81 |
| 140 | 12.60 | F 75% | 0.29 | 0.95 | 0.98 | 0.74 |
| 141 | 12.66 | F 68% | 0.72 | 0.75 | 0.30 | 0.59 |
| 142 | 12.75 | F 83% | 1.55 | 1.21 | 0.61 | 1.12 |
| 143 | 12.84 | F 53% | 0.94 | 0.45 | 0.34 | 0.58 |
| 144 | 12.89 | F 76% | 0.78 | 0.75 | 0.76 | 0.76 |
| 145 | 12.98 | F 69% | 0.29 | 1.41 | 1.04 | 0.91 |
| 146 | 13.20 | F 68% | 0.68 | 0.81 | 1.04 | 0.84 |
| 147 | 13.20 | F 75% | 0.68 | 0.81 | 1.04 | 0.84 |
| 148 | 13.33 | F 72% | 0.08 | 0.87 | 1.20 | 0.72 |
| 149 | 13.43 | F 68% | 0.54 | 0.60 | 0.82 | 0.66 |
| 150 | 13.53 | F 62% | 0.43 | 0.84 | 0.92 | 0.73 |
| 151 | 13.89 | F 73% | 0.50 | 0.78 | 0.84 | 0.71 |
| 152 | 13.92 | F 81% | 0.47 | 0.61 | 0.64 | 0.57 |
| 153 | 13.98 | F 75% | 0.57 | 0.96 | 0.96 | 0.83 |
| 154 | 14.00 | F 82% | 0.42 | 0.88 | 0.93 | 0.74 |
| 155 | 14.11 | F 77% | 1.07 | 0.81 | 0.72 | 0.86 |
| 156 | 14.20 | F 85% | 1.09 | 0.81 | 0.74 | 0.88 |
| 157 | 14.24 | F 84% | 0.83 | 0.50 | 0.50 | 0.61 |
| 158 | 14.27 | F 76% | 0.79 | 0.44 | 0.35 | 0.53 |
| 159 | 14.52 | F 80% | 0.27 | 0.50 | 1.06 | 0.61 |
| 160 | 14.58 | F 80% | 0.25 | 0.81 | 0.85 | 0.64 |
| 161 | 14.66 | F 84% | 0.11 | 0.33 | 0.97 | 0.47 |
| 162 | 14.84 | F 87% | 0.36 | 0.15 | 0.54 | 0.35 |
| 163 | 14.98 | F 88% | −0.06 | 0.22 | 0.69 | 0.28 |
| 164 | 15.23 | F 82% | 0.71 | −0.13 | −0.38 | 0.07 |
| 165 | 15.60 | F 86% | 0.95 | 0.19 | −0.31 | 0.28 |
| 166 | 15.66 | F 87% | 0.56 | 0.55 | 0.65 | 0.59 |
| 167 | 15.82 | F 85% | 0.33 | 0.58 | 0.81 | 0.57 |
| 168 | 15.96 | F 81% | 0.48 | 0.42 | 0.83 | 0.57 |
| 169 | 16.20 | F 80% | 0.62 | 0.53 | 0.63 | 0.59 |
| 170 | 16.55 | F 81% | 0.30 | 0.65 | 0.65 | 0.53 |
| 171 | 16.63 | F 80% | 0.48 | 0.42 | 0.64 | 0.51 |
| 172 | 16.77 | F 84% | 0.21 | 0.59 | 0.73 | 0.51 |
| 173 | 18.00 | F 91% | 0.25 | 0.27 | 0.20 | 0.24 |
| 174 | 18.18 | F 87% | 0.15 | 0.29 | 0.55 | 0.33 |
| 175 | 18.22 | F 87% | 0.27 | 0.12 | 0.25 | 0.21 |
| 176 | 18.35 | F 79% | 0.21 | 0.29 | 0.33 | 0.28 |
| 177 | 18.41 | F 88% | 0.17 | 0.09 | 0.23 | 0.16 |
| 178 | 18.55 | F 87% | 0.12 | 0.20 | 0.28 | 0.20 |
| 179 | 18.61 | F 86% | 0.22 | 0.07 | 0.25 | 0.18 |
| 180 | 18.74 | F 95% | −0.02 | −0.01 | 0.12 | 0.03 |

Over the whole mesh, with the branches numbered by frequency at each wave vector:

| Branch | Range (THz) | Mean γ | Its standard deviation | Heat capacity at 300 K (k) | Mostly |
| --- | --- | --- | --- | --- | --- |
| 1 | 0.25 to 1.68 | −0.46 | 0.56 | 0.997 | F 37% |
| 2 | 0.39 to 1.77 | −0.12 | 0.43 | 0.996 | F 38% |
| 3 | 0.54 to 1.86 | −0.11 | 0.50 | 0.995 | F 38% |
| 4 | 1.54 to 1.91 | −0.17 | 0.43 | 0.993 | F 35% |
| 5 | 1.57 to 2.00 | −0.20 | 0.33 | 0.993 | F 34% |
| 6 | 1.65 to 2.12 | −0.13 | 0.29 | 0.992 | F 36% |
| 7 | 1.79 to 2.17 | −0.10 | 0.30 | 0.991 | F 36% |
| 8 | 1.97 to 2.26 | −0.06 | 0.29 | 0.990 | F 37% |
| 9 | 2.14 to 2.33 | 0.07 | 0.32 | 0.989 | F 39% |
| 10 | 2.18 to 2.39 | 0.09 | 0.29 | 0.989 | F 39% |
| 11 | 2.23 to 2.52 | 0.20 | 0.27 | 0.988 | F 43% |
| 12 | 2.34 to 2.58 | 0.28 | 0.28 | 0.987 | F 46% |
| 13 | 2.44 to 2.67 | 0.27 | 0.24 | 0.986 | F 50% |
| 14 | 2.52 to 2.74 | 0.22 | 0.23 | 0.985 | F 52% |
| 15 | 2.60 to 2.78 | 0.24 | 0.20 | 0.985 | F 56% |
| 16 | 2.66 to 2.85 | 0.26 | 0.23 | 0.984 | F 60% |
| 17 | 2.74 to 2.91 | 0.25 | 0.19 | 0.983 | F 61% |
| 18 | 2.82 to 3.04 | 0.30 | 0.23 | 0.982 | F 60% |
| 19 | 2.89 to 3.08 | 0.33 | 0.22 | 0.981 | F 65% |
| 20 | 2.94 to 3.15 | 0.25 | 0.18 | 0.981 | F 65% |
| 21 | 3.03 to 3.21 | 0.31 | 0.23 | 0.980 | F 67% |
| 22 | 3.10 to 3.29 | 0.37 | 0.19 | 0.979 | F 66% |
| 23 | 3.16 to 3.41 | 0.32 | 0.18 | 0.978 | F 66% |
| 24 | 3.21 to 3.45 | 0.33 | 0.16 | 0.977 | F 68% |
| 25 | 3.30 to 3.50 | 0.43 | 0.17 | 0.976 | F 73% |
| 26 | 3.35 to 3.57 | 0.44 | 0.16 | 0.975 | F 72% |
| 27 | 3.40 to 3.61 | 0.55 | 0.17 | 0.975 | F 72% |
| 28 | 3.48 to 3.63 | 0.39 | 0.18 | 0.974 | F 73% |
| 29 | 3.56 to 3.69 | 0.34 | 0.17 | 0.973 | F 72% |
| 30 | 3.59 to 3.75 | 0.38 | 0.15 | 0.972 | F 73% |
| 31 | 3.67 to 3.81 | 0.31 | 0.16 | 0.971 | F 72% |
| 32 | 3.73 to 3.86 | 0.33 | 0.16 | 0.970 | F 72% |
| 33 | 3.80 to 3.92 | 0.33 | 0.18 | 0.969 | F 72% |
| 34 | 3.85 to 3.96 | 0.36 | 0.16 | 0.968 | F 74% |
| 35 | 3.91 to 4.02 | 0.36 | 0.13 | 0.967 | F 73% |
| 36 | 3.95 to 4.08 | 0.32 | 0.13 | 0.966 | F 74% |
| 37 | 3.99 to 4.13 | 0.35 | 0.14 | 0.965 | F 74% |
| 38 | 4.03 to 4.18 | 0.37 | 0.14 | 0.965 | F 73% |
| 39 | 4.11 to 4.26 | 0.36 | 0.17 | 0.963 | F 73% |
| 40 | 4.21 to 4.32 | 0.32 | 0.17 | 0.962 | F 73% |
| 41 | 4.27 to 4.36 | 0.38 | 0.16 | 0.961 | F 72% |
| 42 | 4.30 to 4.43 | 0.40 | 0.14 | 0.960 | F 71% |
| 43 | 4.38 to 4.48 | 0.40 | 0.14 | 0.959 | F 70% |
| 44 | 4.44 to 4.58 | 0.41 | 0.12 | 0.958 | F 72% |
| 45 | 4.47 to 4.64 | 0.33 | 0.11 | 0.956 | F 73% |
| 46 | 4.58 to 4.74 | 0.30 | 0.10 | 0.955 | F 75% |
| 47 | 4.64 to 4.80 | 0.31 | 0.13 | 0.954 | F 73% |
| 48 | 4.71 to 4.89 | 0.25 | 0.15 | 0.953 | F 73% |
| 49 | 4.77 to 4.92 | 0.26 | 0.13 | 0.951 | F 76% |
| 50 | 4.86 to 4.97 | 0.26 | 0.13 | 0.950 | F 74% |
| 51 | 4.92 to 5.06 | 0.26 | 0.11 | 0.949 | F 75% |
| 52 | 5.00 to 5.10 | 0.26 | 0.12 | 0.947 | F 75% |
| 53 | 5.05 to 5.18 | 0.34 | 0.10 | 0.946 | F 76% |
| 54 | 5.10 to 5.21 | 0.35 | 0.08 | 0.945 | F 77% |
| 55 | 5.16 to 5.28 | 0.35 | 0.09 | 0.944 | F 76% |
| 56 | 5.22 to 5.34 | 0.34 | 0.10 | 0.943 | F 78% |
| 57 | 5.27 to 5.42 | 0.39 | 0.10 | 0.941 | F 79% |
| 58 | 5.35 to 5.48 | 0.39 | 0.09 | 0.940 | F 78% |
| 59 | 5.38 to 5.55 | 0.41 | 0.11 | 0.938 | F 78% |
| 60 | 5.45 to 5.61 | 0.41 | 0.10 | 0.937 | F 78% |
| 61 | 5.54 to 5.66 | 0.42 | 0.10 | 0.936 | F 80% |
| 62 | 5.61 to 5.74 | 0.47 | 0.10 | 0.934 | F 81% |
| 63 | 5.65 to 5.80 | 0.46 | 0.10 | 0.933 | F 81% |
| 64 | 5.73 to 5.87 | 0.52 | 0.09 | 0.931 | F 82% |
| 65 | 5.80 to 5.95 | 0.51 | 0.11 | 0.930 | F 81% |
| 66 | 5.84 to 6.04 | 0.58 | 0.11 | 0.928 | F 81% |
| 67 | 5.94 to 6.14 | 0.67 | 0.16 | 0.926 | F 83% |
| 68 | 6.00 to 6.20 | 0.76 | 0.15 | 0.925 | F 83% |
| 69 | 6.03 to 6.24 | 0.79 | 0.14 | 0.923 | F 83% |
| 70 | 6.15 to 6.28 | 0.83 | 0.11 | 0.922 | F 83% |
| 71 | 6.21 to 6.32 | 0.85 | 0.11 | 0.920 | F 83% |
| 72 | 6.27 to 6.38 | 0.85 | 0.11 | 0.919 | F 83% |
| 73 | 6.34 to 6.46 | 0.89 | 0.14 | 0.917 | F 84% |
| 74 | 6.43 to 6.52 | 0.92 | 0.11 | 0.915 | F 85% |
| 75 | 6.46 to 6.58 | 0.89 | 0.13 | 0.914 | F 85% |
| 76 | 6.51 to 6.62 | 0.80 | 0.11 | 0.913 | F 84% |
| 77 | 6.59 to 6.71 | 0.80 | 0.09 | 0.911 | F 84% |
| 78 | 6.66 to 6.80 | 0.82 | 0.08 | 0.909 | F 83% |
| 79 | 6.72 to 6.88 | 0.85 | 0.09 | 0.907 | F 83% |
| 80 | 6.80 to 6.93 | 0.89 | 0.10 | 0.905 | F 83% |
| 81 | 6.84 to 7.01 | 0.96 | 0.10 | 0.904 | F 84% |
| 82 | 6.91 to 7.09 | 1.02 | 0.09 | 0.902 | F 84% |
| 83 | 6.98 to 7.17 | 1.05 | 0.10 | 0.900 | F 83% |
| 84 | 7.04 to 7.25 | 1.03 | 0.11 | 0.898 | F 83% |
| 85 | 7.13 to 7.32 | 1.01 | 0.11 | 0.896 | F 82% |
| 86 | 7.17 to 7.40 | 1.03 | 0.10 | 0.894 | F 83% |
| 87 | 7.26 to 7.44 | 1.00 | 0.11 | 0.892 | F 84% |
| 88 | 7.34 to 7.50 | 1.01 | 0.09 | 0.890 | F 85% |
| 89 | 7.40 to 7.55 | 0.99 | 0.08 | 0.888 | F 85% |
| 90 | 7.52 to 7.65 | 0.99 | 0.08 | 0.886 | F 86% |
| 91 | 7.58 to 7.71 | 1.00 | 0.09 | 0.884 | F 86% |
| 92 | 7.63 to 7.80 | 1.01 | 0.13 | 0.882 | F 85% |
| 93 | 7.76 to 7.92 | 1.09 | 0.10 | 0.879 | F 87% |
| 94 | 7.82 to 7.95 | 1.10 | 0.09 | 0.878 | F 87% |
| 95 | 7.88 to 7.99 | 1.07 | 0.08 | 0.876 | F 86% |
| 96 | 7.93 to 8.04 | 1.10 | 0.08 | 0.874 | F 87% |
| 97 | 7.99 to 8.11 | 1.06 | 0.08 | 0.873 | F 87% |
| 98 | 8.04 to 8.23 | 1.07 | 0.08 | 0.870 | F 86% |
| 99 | 8.09 to 8.29 | 1.10 | 0.07 | 0.868 | F 85% |
| 100 | 8.20 to 8.38 | 1.07 | 0.08 | 0.865 | F 84% |
| 101 | 8.26 to 8.43 | 1.09 | 0.07 | 0.863 | F 86% |
| 102 | 8.31 to 8.51 | 1.11 | 0.08 | 0.861 | F 86% |
| 103 | 8.35 to 8.60 | 1.08 | 0.08 | 0.860 | F 86% |
| 104 | 8.44 to 8.65 | 1.05 | 0.08 | 0.858 | F 85% |
| 105 | 8.54 to 8.72 | 1.02 | 0.08 | 0.856 | F 85% |
| 106 | 8.60 to 8.76 | 1.07 | 0.11 | 0.854 | F 83% |
| 107 | 8.67 to 8.86 | 1.12 | 0.09 | 0.852 | F 82% |
| 108 | 8.74 to 8.91 | 1.12 | 0.10 | 0.850 | F 80% |
| 109 | 8.82 to 8.97 | 1.14 | 0.09 | 0.847 | F 77% |
| 110 | 8.90 to 9.07 | 1.13 | 0.09 | 0.844 | F 75% |
| 111 | 8.97 to 9.20 | 1.12 | 0.06 | 0.841 | F 72% |
| 112 | 9.11 to 9.32 | 1.08 | 0.07 | 0.838 | F 73% |
| 113 | 9.18 to 9.43 | 1.08 | 0.06 | 0.835 | F 77% |
| 114 | 9.32 to 9.52 | 1.10 | 0.06 | 0.831 | F 77% |
| 115 | 9.46 to 9.60 | 1.13 | 0.08 | 0.827 | F 73% |
| 116 | 9.54 to 9.83 | 1.10 | 0.12 | 0.821 | F 60% |
| 117 | 9.68 to 9.95 | 0.98 | 0.12 | 0.817 | F 61% |
| 118 | 9.82 to 10.06 | 0.99 | 0.09 | 0.813 | F 60% |
| 119 | 9.91 to 10.12 | 1.00 | 0.09 | 0.811 | F 61% |
| 120 | 10.03 to 10.20 | 0.97 | 0.10 | 0.807 | F 64% |
| 121 | 10.13 to 10.30 | 0.93 | 0.11 | 0.804 | F 64% |
| 122 | 10.22 to 10.40 | 0.91 | 0.10 | 0.801 | F 64% |
| 123 | 10.32 to 10.52 | 0.89 | 0.10 | 0.797 | F 64% |
| 124 | 10.36 to 10.65 | 0.84 | 0.09 | 0.794 | F 62% |
| 125 | 10.56 to 10.81 | 0.80 | 0.05 | 0.789 | F 62% |
| 126 | 10.65 to 10.91 | 0.81 | 0.05 | 0.785 | F 62% |
| 127 | 10.76 to 10.97 | 0.81 | 0.04 | 0.782 | F 61% |
| 128 | 10.84 to 11.04 | 0.78 | 0.04 | 0.779 | F 59% |
| 129 | 10.93 to 11.17 | 0.78 | 0.05 | 0.775 | F 59% |
| 130 | 10.98 to 11.28 | 0.78 | 0.05 | 0.772 | F 56% |
| 131 | 11.11 to 11.40 | 0.76 | 0.04 | 0.768 | F 65% |
| 132 | 11.29 to 11.57 | 0.83 | 0.09 | 0.763 | F 63% |
| 133 | 11.43 to 11.65 | 0.78 | 0.09 | 0.759 | F 62% |
| 134 | 11.56 to 11.91 | 0.90 | 0.05 | 0.752 | F 67% |
| 135 | 11.70 to 12.03 | 0.81 | 0.04 | 0.746 | F 67% |
| 136 | 12.00 to 12.20 | 0.78 | 0.06 | 0.738 | F 66% |
| 137 | 12.07 to 12.30 | 0.79 | 0.05 | 0.735 | F 65% |
| 138 | 12.23 to 12.43 | 0.78 | 0.08 | 0.731 | F 68% |
| 139 | 12.33 to 12.55 | 0.75 | 0.10 | 0.727 | F 73% |
| 140 | 12.41 to 12.69 | 0.73 | 0.08 | 0.723 | F 73% |
| 141 | 12.52 to 12.74 | 0.73 | 0.13 | 0.720 | F 70% |
| 142 | 12.58 to 12.80 | 0.81 | 0.15 | 0.717 | F 72% |
| 143 | 12.64 to 12.90 | 0.90 | 0.14 | 0.714 | F 72% |
| 144 | 12.87 to 13.05 | 0.80 | 0.06 | 0.707 | F 73% |
| 145 | 12.99 to 13.13 | 0.79 | 0.04 | 0.704 | F 72% |
| 146 | 13.13 to 13.27 | 0.81 | 0.04 | 0.699 | F 71% |
| 147 | 13.21 to 13.39 | 0.78 | 0.03 | 0.695 | F 71% |
| 148 | 13.31 to 13.51 | 0.74 | 0.05 | 0.691 | F 75% |
| 149 | 13.40 to 13.59 | 0.75 | 0.06 | 0.688 | F 72% |
| 150 | 13.44 to 13.71 | 0.72 | 0.06 | 0.684 | F 70% |
| 151 | 13.66 to 13.89 | 0.68 | 0.04 | 0.678 | F 66% |
| 152 | 13.77 to 13.97 | 0.69 | 0.04 | 0.674 | F 76% |
| 153 | 13.89 to 14.04 | 0.71 | 0.07 | 0.670 | F 77% |
| 154 | 13.99 to 14.10 | 0.74 | 0.05 | 0.667 | F 80% |
| 155 | 14.06 to 14.19 | 0.78 | 0.08 | 0.664 | F 82% |
| 156 | 14.15 to 14.27 | 0.82 | 0.08 | 0.661 | F 81% |
| 157 | 14.23 to 14.37 | 0.65 | 0.06 | 0.658 | F 82% |
| 158 | 14.28 to 14.45 | 0.61 | 0.07 | 0.655 | F 82% |
| 159 | 14.41 to 14.57 | 0.54 | 0.07 | 0.651 | F 84% |
| 160 | 14.47 to 14.67 | 0.62 | 0.06 | 0.648 | F 83% |
| 161 | 14.65 to 14.82 | 0.41 | 0.06 | 0.642 | F 84% |
| 162 | 14.85 to 15.04 | 0.36 | 0.03 | 0.635 | F 85% |
| 163 | 14.98 to 15.23 | 0.19 | 0.09 | 0.627 | F 84% |
| 164 | 15.23 to 15.56 | 0.31 | 0.10 | 0.618 | F 85% |
| 165 | 15.50 to 15.78 | 0.48 | 0.09 | 0.609 | F 86% |
| 166 | 15.61 to 15.88 | 0.53 | 0.05 | 0.603 | F 84% |
| 167 | 15.72 to 16.08 | 0.53 | 0.05 | 0.598 | F 83% |
| 168 | 15.85 to 16.27 | 0.54 | 0.04 | 0.592 | F 82% |
| 169 | 16.20 to 16.52 | 0.55 | 0.03 | 0.581 | F 81% |
| 170 | 16.55 to 16.85 | 0.51 | 0.03 | 0.571 | F 81% |
| 171 | 16.66 to 17.12 | 0.52 | 0.03 | 0.564 | F 80% |
| 172 | 16.79 to 17.76 | 0.50 | 0.03 | 0.549 | F 79% |
| 173 | 17.63 to 18.12 | 0.25 | 0.04 | 0.525 | F 91% |
| 174 | 17.98 to 18.26 | 0.22 | 0.04 | 0.517 | F 89% |
| 175 | 18.21 to 18.40 | 0.23 | 0.03 | 0.512 | F 88% |
| 176 | 18.32 to 18.54 | 0.21 | 0.03 | 0.508 | F 86% |
| 177 | 18.40 to 18.64 | 0.19 | 0.04 | 0.504 | F 86% |
| 178 | 18.51 to 18.80 | 0.19 | 0.03 | 0.500 | F 85% |
| 179 | 18.61 to 18.92 | 0.16 | 0.05 | 0.496 | F 85% |
| 180 | 18.74 to 19.05 | 0.16 | 0.09 | 0.492 | F 84% |

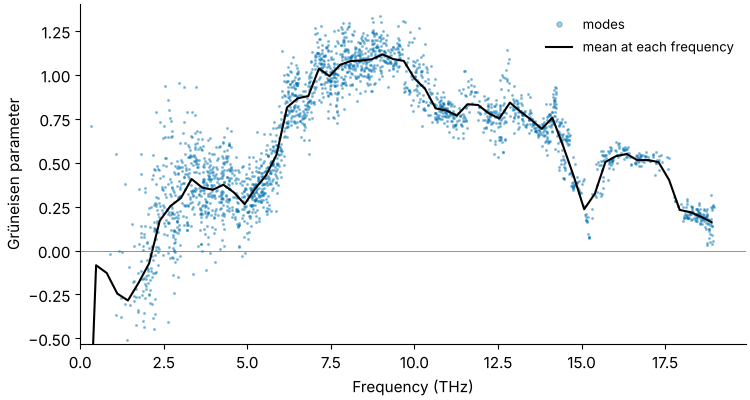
The volume Grüneisen parameters of 2,500 modes of ordering F3-4 picked at random from the mesh, of which 17 lie outside the plot. A positive one softens as the crystal swells. Modes with a negative one hold 4.9% of the heat capacity at 300 K.

#### Expansion to first order

Warming at a fixed cell builds up a thermal pressure, positive in compression, whose slope with temperature is Σ c·γᵢ/V over the modes, where c is a mode's heat capacity. Letting the cell yield turns that into α = S·Σ c·γ/V. At 300 K, Cv = 2.5216 k per atom and V = 13.682 Å³ per atom, so Cv/V = 2.5445 MPa/K.

| Direction | γ, weighted by heat capacity | Thermal pressure's slope (MPa/K) | α (10⁻⁶/K) |
| --- | --- | --- | --- |
| xx | 0.589 | 1.499 | 11.87 |
| yy | 0.600 | 1.526 | 12.32 |
| zz | 0.620 | 1.577 | 11.61 |
| yz | −0.009 | −0.024 | 6.85 |
| xz | 0.002 | 0.005 | −10.58 |
| xy | 0.000 | 0.001 | 0.45 |

The first three add up to a volume coefficient of 35.8×10⁻⁶/K, and the shears are engineering strains. The tensor's principal values are 5.4, 12.4, 18.0×10⁻⁶/K. Zero-point motion alone swells the static cell by 0.91% in volume. The heat capacity at constant pressure adds T·V·α·C·α, which is 0.0163 k per atom at 300 K.

| T (K) | γ = αBV/Cv | α along a (10⁻⁶/K) | along b | along c | α volume | Volume over the static one (%) | Cp (J/(K mol of atoms)) |
| --- | --- | --- | --- | --- | --- | --- | --- |
| 30 | 0.135 | −0.14 | −0.02 | 0.66 | 0.55 | 0.911 | 1.434 |
| 40 | 0.217 | 0.09 | 0.25 | 1.24 | 1.62 | 0.912 | 2.625 |
| 50 | 0.284 | 0.52 | 0.71 | 1.94 | 3.17 | 0.914 | 3.926 |
| 75 | 0.412 | 2.21 | 2.45 | 3.96 | 8.43 | 0.929 | 7.184 |
| 100 | 0.492 | 4.18 | 4.44 | 5.92 | 14.16 | 0.957 | 10.113 |
| 125 | 0.538 | 5.99 | 6.26 | 7.58 | 19.28 | 0.999 | 12.604 |
| 150 | 0.564 | 7.50 | 7.76 | 8.91 | 23.50 | 1.052 | 14.668 |
| 200 | 0.587 | 9.65 | 9.91 | 10.78 | 29.55 | 1.186 | 17.725 |
| 250 | 0.596 | 11.00 | 11.24 | 11.93 | 33.35 | 1.344 | 19.743 |
| 300 | 0.600 | 11.87 | 12.10 | 12.68 | 35.80 | 1.518 | 21.101 |
| 350 | 0.601 | 12.44 | 12.67 | 13.18 | 37.44 | 1.701 | 22.042 |
| 400 | 0.602 | 12.84 | 13.07 | 13.52 | 38.58 | 1.891 | 22.717 |
| 450 | 0.602 | 13.13 | 13.35 | 13.77 | 39.39 | 2.086 | 23.217 |
| 500 | 0.602 | 13.34 | 13.56 | 13.96 | 40.00 | 2.285 | 23.599 |
| 600 | 0.603 | 13.63 | 13.84 | 14.20 | 40.82 | 2.689 | 24.139 |
| 700 | 0.603 | 13.80 | 14.02 | 14.36 | 41.32 | 3.100 | 24.503 |
| 800 | 0.603 | 13.92 | 14.13 | 14.46 | 41.66 | 3.515 | 24.766 |
| 900 | 0.603 | 14.00 | 14.21 | 14.53 | 41.89 | 3.933 | 24.970 |
| 1000 | 0.603 | 14.06 | 14.27 | 14.58 | 42.06 | 4.353 | 25.136 |

Under 30 K the mesh is too coarse for the few modes that count.

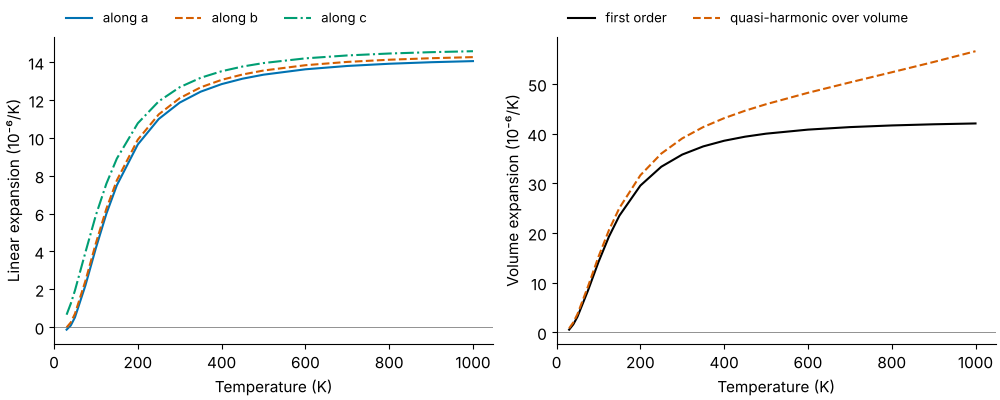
The coefficients of thermal expansion of ordering F3-4, along the conventional cell's axes to first order (left) and of its volume (right). The quasi-harmonic curve ends where its least free energy leaves the volumes in the fit, or at 1,000 K.

#### The quasi-harmonic approximation over volume

At each of these volumes the cell's shape and the atoms were relaxed in the static potential, and the phonons were calculated again. Energies are in meV per atom, the static one being measured from the static minimum.

| Change (%) | Volume (Å³/atom) | Static energy | Static pressure (GPa) | Lowest mode (THz) | Mean (THz) | Phonons' free energy at 0 K | 300 K | 600 K | 900 K | In the fit |
| --- | --- | --- | --- | --- | --- | --- | --- | --- | --- | --- |
| −3.5 | 13.203 | 2.37 | 1.643 | 0.25 | 8.612 | 53.42 | 18.91 | −81.07 | −219.21 | yes |
| −2.0 | 13.409 | 0.75 | 0.898 | 0.25 | 8.526 | 52.89 | 18.05 | −82.59 | −221.43 | yes |
| −1.0 | 13.545 | 0.18 | 0.437 | 0.25 | 8.471 | 52.55 | 17.48 | −83.58 | −222.87 | yes |
| 0.0 | 13.682 | 0.00 | 0.000 | 0.25 | 8.417 | 52.22 | 16.93 | −84.55 | −224.30 | yes |
| 1.0 | 13.819 | 0.18 | −0.416 | 0.25 | 8.364 | 51.89 | 16.38 | −85.53 | −225.73 | yes |
| 2.0 | 13.956 | 0.70 | −0.812 | 0.26 | 8.312 | 51.56 | 15.83 | −86.51 | −227.16 | yes |
| 3.5 | 14.161 | 2.11 | −1.375 | 0.26 | 8.236 | 51.09 | 15.01 | −87.97 | −229.30 | yes |
| 5.0 | 14.366 | 4.21 | −1.904 | 0.27 | 8.160 | 50.62 | 14.19 | −89.46 | −231.48 | yes |
| 7.0 | 14.640 | 8.03 | −2.548 | 0.26 | 8.062 | 50.01 | 13.05 | −91.51 | −234.50 | yes |
| 9.5 | 14.982 | 14.20 | −3.184 | 0.22 | 7.950 | 49.32 | 11.59 | −94.20 | −238.47 | yes |

The static energy is fitted by a third-order Birch–Murnaghan curve, which gives the calculated pressures within 0.07 GPa, and the phonons' free energy by a parabola, which misses it at 300 K by at most 0.030 meV per atom. Their sum F is least at the equilibrium volume. There B = V·∂²F/∂V², α = (∂s/∂V)/B with s the entropy, and Cp = Cv + T·V·B·α².

| T (K) | Volume (Å³/atom) | B (GPa) | α volume (10⁻⁶/K) | The same to first order | Cp (J/(K mol of atoms)) |
| --- | --- | --- | --- | --- | --- |
| 0 | 13.8077 | 42.1 | 0.0 | 0.0 | 0.000 |
| 50 | 13.8082 | 42.0 | 3.7 | 3.2 | 3.952 |
| 75 | 13.8104 | 41.9 | 9.3 | 8.4 | 7.240 |
| 100 | 13.8149 | 41.7 | 15.2 | 14.2 | 10.188 |
| 125 | 13.8211 | 41.5 | 20.6 | 19.3 | 12.689 |
| 150 | 13.8291 | 41.4 | 25.1 | 23.5 | 14.757 |
| 200 | 13.8487 | 40.9 | 31.6 | 29.6 | 17.813 |
| 250 | 13.8722 | 40.5 | 36.0 | 33.3 | 19.829 |
| 300 | 13.8985 | 40.1 | 39.1 | 35.8 | 21.184 |
| 350 | 13.9265 | 39.6 | 41.3 | 37.4 | 22.127 |
| 400 | 13.9558 | 39.2 | 43.1 | 38.6 | 22.805 |
| 450 | 13.9865 | 38.7 | 44.6 | 39.4 | 23.312 |
| 500 | 14.0181 | 38.2 | 45.9 | 40.0 | 23.702 |
| 600 | 14.0843 | 37.3 | 48.2 | 40.8 | 24.266 |
| 700 | 14.1537 | 36.3 | 50.3 | 41.3 | 24.663 |
| 800 | 14.2266 | 35.3 | 52.4 | 41.7 | 24.970 |
| 900 | 14.3027 | 34.3 | 54.4 | 41.9 | 25.228 |
| 1000 | 14.3827 | 33.3 | 56.6 | 42.1 | 25.460 |

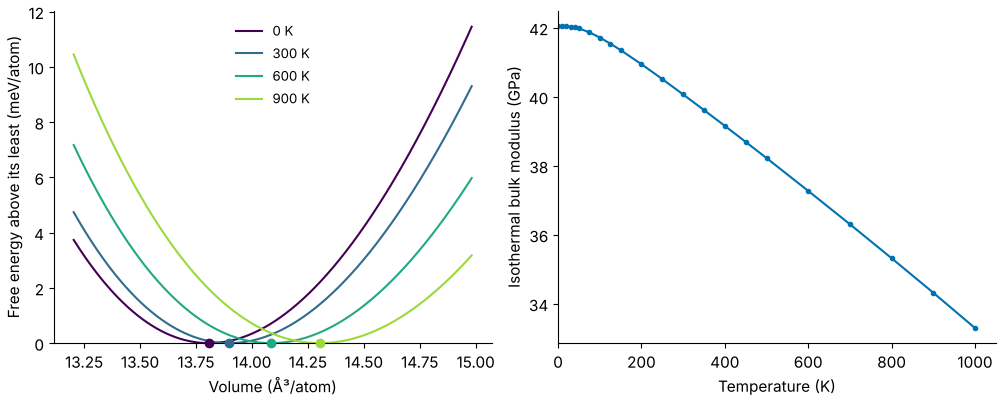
The fitted quasi-harmonic free energy of ordering F3-4 against volume, each curve measured from its own lowest value, with a dot on each minimum that lies inside the range (left). The bulk modulus is the curvature at the minimum (right).

#### Error bars

The first-order calculation was repeated with a supercell of 1380 atoms, a mesh of 6×6×4 and strains of ±1.0%. Its lowest mode is 0.39 THz. At 300 K the two runs give the following.

| Run | α along a (10⁻⁶/K) | along b | along c | α volume | γ = αBV/Cv | Static B (GPa) | Cp (J/(K mol of atoms)) | Entropy (J/(K mol of atoms)) |
| --- | --- | --- | --- | --- | --- | --- | --- | --- |
| Main | 11.87 | 12.10 | 12.68 | 35.80 | 0.60 | 42.62 | 21.10 | 24.06 |
| Repeated | 11.85 | 12.06 | 12.74 | 35.84 | 0.60 | 42.59 | 21.10 | 24.06 |

The fit over volume was repeated without an outer volume.

| Fit | B (GPa) | α volume (10⁻⁶/K) |
| --- | --- | --- |
| All volumes | 40.07 | 39.05 |
| Without the smallest | 39.96 | 38.64 |
| Without the largest | 40.40 | 38.54 |

| Value | Source | Arithmetic | Change |
| --- | --- | --- | --- |
| Volume expansion, first order (10⁻⁶/K) | supercell, mesh and strain | 35.84 − 35.80 | 0.04 |
| Volume expansion, first order (10⁻⁶/K) | the two theories | 39.05 − 35.80 | 3.25 |
| Volume expansion, quasi-harmonic over volume (10⁻⁶/K) | the two theories | 35.80 − 39.05 | −3.25 |
| Volume expansion, quasi-harmonic over volume (10⁻⁶/K) | the fit's range | 38.54 − 39.05 | −0.51 |
| Grüneisen parameter, αBV/Cv | supercell, mesh and strain | 0.60 − 0.60 | 0.00 |
| Grüneisen parameter, αBV/Cv | the two theories | 3.25 × 0.0167, which is BV/Cv in 10⁶ K | 0.05 |
| Cp (J/(K mol of atoms)) | supercell, mesh and strain | 21.10 − 21.10 | 0.00 |
| Cp (J/(K mol of atoms)) | the expansion's bar | 2 × 3.25/35.80 × 0.14, which is Cp − Cv | 0.03 |
| Vibrational entropy (J/(K mol of atoms)) | supercell, mesh and strain | 24.06 − 24.06 | 0.00 |
| Static bulk modulus (GPa) | supercell, mesh and strain | 42.59 − 42.62 | −0.03 |
| Bulk modulus, quasi-harmonic over volume (GPa) | the fit's range | 40.40 − 40.07 | 0.33 |

A value's bar is the root of the sum of the squares of its changes, and at least one in the last place that is printed.

### Ordering F3-15

The ordering (P1, 60 atoms) was taken from DFT and relaxed again in the learned potential, since phonons need a structure at rest in the forces that are used. Its volume went from 13.423 to 13.680 Å³ per atom, a change of 1.9%, and the furthest that an atom moved within the cell was 0.102 Å. The conventional cell is then a = 9.334, b = 9.336 and c = 11.428 Å, with α = 101.6°, β = 108.6° and γ = 111.3°.

The force constants come from moving each of the 60 atoms of the primitive cell by ±0.02 Å along three axes, in a supercell of 3420 atoms whose shortest repeat is 36.7 Å. On a mesh of 6×8×6 wave vectors, which avoids Γ, the frequencies reach 19.07 THz and average 8.42 THz. As interpolated, the lowest is imaginary, at 0.45i THz, and the 0.01% of the modes that are imaginary or under 0.1 THz are left out of every sum.

The softest interpolated modes were calculated again in supercells that hold their wave vectors, which are given in the conventional cell's reciprocal axes.

| q | Atoms in the supercell | Lowest mode as interpolated (THz) | Calculated directly (THz) |
| --- | --- | --- | --- |
| (4/17, −3/17, −2/17) | 1020 | 0.57i | 0.60 |
| (−1/6, 1/6, 0) | 360 | 0.61i | 0.47 |

The mesh's modes are spread as follows, per atom of the crystal. Each mode is divided among the elements by their shares of its kinetic energy.

| Frequency (THz) | All | F | Mg | Sc | In | Sm |
| --- | --- | --- | --- | --- | --- | --- |
| 0.00 to 0.64 | 0.0016 | 0.0006 | 0.0001 | 0.0001 | 0.0003 | 0.0004 |
| 0.64 to 1.27 | 0.0152 | 0.0057 | 0.0006 | 0.0012 | 0.0036 | 0.0040 |
| 1.27 to 1.91 | 0.0674 | 0.0236 | 0.0018 | 0.0047 | 0.0197 | 0.0175 |
| 1.91 to 2.54 | 0.1248 | 0.0496 | 0.0027 | 0.0086 | 0.0274 | 0.0365 |
| 2.54 to 3.18 | 0.1435 | 0.0892 | 0.0027 | 0.0082 | 0.0198 | 0.0237 |
| 3.18 to 3.81 | 0.1743 | 0.1235 | 0.0035 | 0.0073 | 0.0170 | 0.0230 |
| 3.81 to 4.45 | 0.1823 | 0.1332 | 0.0043 | 0.0082 | 0.0143 | 0.0221 |
| 4.45 to 5.09 | 0.1612 | 0.1175 | 0.0048 | 0.0075 | 0.0142 | 0.0172 |
| 5.09 to 5.72 | 0.1639 | 0.1283 | 0.0056 | 0.0087 | 0.0103 | 0.0110 |
| 5.72 to 6.36 | 0.1623 | 0.1339 | 0.0072 | 0.0070 | 0.0070 | 0.0071 |
| 6.36 to 6.99 | 0.1598 | 0.1343 | 0.0088 | 0.0054 | 0.0052 | 0.0061 |
| 6.99 to 7.63 | 0.1520 | 0.1263 | 0.0097 | 0.0047 | 0.0054 | 0.0058 |
| 7.63 to 8.26 | 0.1468 | 0.1258 | 0.0076 | 0.0044 | 0.0049 | 0.0041 |
| 8.26 to 8.90 | 0.1551 | 0.1285 | 0.0090 | 0.0056 | 0.0079 | 0.0041 |
| 8.90 to 9.53 | 0.1001 | 0.0735 | 0.0087 | 0.0062 | 0.0086 | 0.0031 |
| 9.53 to 10.17 | 0.1021 | 0.0652 | 0.0120 | 0.0146 | 0.0076 | 0.0027 |
| 10.17 to 10.81 | 0.0940 | 0.0626 | 0.0129 | 0.0113 | 0.0042 | 0.0030 |
| 10.81 to 11.44 | 0.0838 | 0.0509 | 0.0195 | 0.0092 | 0.0017 | 0.0025 |
| 11.44 to 12.08 | 0.0609 | 0.0386 | 0.0120 | 0.0071 | 0.0020 | 0.0011 |
| 12.08 to 12.71 | 0.1010 | 0.0708 | 0.0133 | 0.0126 | 0.0031 | 0.0012 |
| 12.71 to 13.35 | 0.0953 | 0.0704 | 0.0136 | 0.0087 | 0.0020 | 0.0006 |
| 13.35 to 13.98 | 0.0899 | 0.0626 | 0.0149 | 0.0104 | 0.0015 | 0.0006 |
| 13.98 to 14.62 | 0.1235 | 0.0998 | 0.0097 | 0.0110 | 0.0022 | 0.0007 |
| 14.62 to 15.26 | 0.0567 | 0.0468 | 0.0015 | 0.0064 | 0.0019 | 0.0001 |
| 15.26 to 15.89 | 0.0565 | 0.0480 | 0.0014 | 0.0050 | 0.0019 | 0.0002 |
| 15.89 to 16.53 | 0.0463 | 0.0380 | 0.0022 | 0.0044 | 0.0014 | 0.0003 |
| 16.53 to 17.16 | 0.0345 | 0.0282 | 0.0026 | 0.0017 | 0.0017 | 0.0003 |
| 17.16 to 17.80 | 0.0138 | 0.0113 | 0.0011 | 0.0007 | 0.0005 | 0.0001 |
| 17.80 to 18.43 | 0.0519 | 0.0454 | 0.0027 | 0.0026 | 0.0010 | 0.0002 |
| 18.43 to 19.07 | 0.0794 | 0.0677 | 0.0032 | 0.0064 | 0.0016 | 0.0004 |

#### Heat capacity and entropy

With x = hν/kT, a mode adds k·x²eˣ/(eˣ − 1)² to the heat capacity, k[x/(eˣ − 1) − ln(1 − e⁻ˣ)] to the entropy, and hν/2 + kT ln(1 − e⁻ˣ) to the free energy. These are averaged over the mesh, and given per atom. The mean square frequency is 92.06 THz², which corresponds to a Debye temperature of (h/k)·√(5⟨ν²⟩/3) = 594 K.

| T (K) | Free energy (meV) | Energy (meV) | Entropy (k) | Cv (k) | Cv (J/(g K)) |
| --- | --- | --- | --- | --- | --- |
| 0 | 52.23 | 52.23 | 0.0000 | 0.0000 | 0.0000 |
| 30 | 52.19 | 52.35 | 0.0637 | 0.1724 | 0.0396 |
| 40 | 52.10 | 52.56 | 0.1323 | 0.3152 | 0.0723 |
| 50 | 51.95 | 52.90 | 0.2193 | 0.4714 | 0.1082 |
| 75 | 51.20 | 54.34 | 0.4853 | 0.8633 | 0.1981 |
| 100 | 49.84 | 56.59 | 0.7831 | 1.2151 | 0.2789 |
| 125 | 47.83 | 59.54 | 1.0873 | 1.5136 | 0.3474 |
| 150 | 45.16 | 63.07 | 1.3858 | 1.7603 | 0.4040 |
| 200 | 37.96 | 71.50 | 1.9457 | 2.1239 | 0.4874 |
| 250 | 28.48 | 81.20 | 2.4471 | 2.3623 | 0.5421 |
| 300 | 16.96 | 91.74 | 2.8927 | 2.5210 | 0.5786 |
| 350 | 3.62 | 102.85 | 3.2900 | 2.6297 | 0.6035 |
| 400 | −11.34 | 114.35 | 3.6465 | 2.7065 | 0.6211 |
| 450 | −27.75 | 126.14 | 3.9686 | 2.7623 | 0.6340 |
| 500 | −45.49 | 138.14 | 4.2619 | 2.8039 | 0.6435 |
| 600 | −84.51 | 162.56 | 4.7786 | 2.8605 | 0.6565 |
| 700 | −127.64 | 187.38 | 5.2224 | 2.8959 | 0.6646 |
| 800 | −174.35 | 212.44 | 5.6107 | 2.9194 | 0.6700 |
| 900 | −224.22 | 237.67 | 5.9556 | 2.9359 | 0.6738 |
| 1000 | −276.90 | 263.03 | 6.2655 | 2.9477 | 0.6765 |

#### Stiffness

The cell was strained by ±0.6% in each of the six Voigt directions, with shears as engineering strains, and its atoms were relaxed each time. x, y and z are the Cartesian axes in which the conventional cell's unit vectors are a = (−1.000, 0.000, 0.000), b = (0.363, −0.932, 0.000), c = (0.319, 0.340, 0.885). Stresses are in GPa, and positive in tension.

| Strain | xx | yy | zz | yz | xz | xy | Energy (meV/atom) | Largest shift (Å) |
| --- | --- | --- | --- | --- | --- | --- | --- | --- |
| +xx | 0.540 | 0.130 | 0.113 | 0.006 | −0.037 | −0.084 | 0.142 | 0.024 |
| −xx | −0.548 | −0.135 | −0.118 | −0.006 | 0.036 | 0.084 | 0.144 | 0.024 |
| +yy | 0.130 | 0.469 | 0.185 | 0.036 | −0.025 | −0.008 | 0.124 | 0.023 |
| −yy | −0.135 | −0.477 | −0.192 | −0.034 | 0.024 | 0.009 | 0.125 | 0.023 |
| +zz | 0.115 | 0.186 | 0.538 | 0.030 | −0.044 | 0.091 | 0.142 | 0.022 |
| −zz | −0.116 | −0.191 | −0.546 | −0.029 | 0.042 | −0.096 | 0.143 | 0.022 |
| +yz | 0.006 | 0.037 | 0.030 | 0.281 | 0.115 | −0.001 | 0.076 | 0.017 |
| −yz | −0.006 | −0.034 | −0.029 | −0.283 | −0.115 | 0.000 | 0.076 | 0.017 |
| +xz | −0.035 | −0.025 | −0.043 | 0.115 | 0.192 | −0.010 | 0.053 | 0.012 |
| −xz | 0.038 | 0.024 | 0.043 | −0.114 | −0.191 | 0.010 | 0.053 | 0.012 |
| +xy | −0.083 | −0.008 | 0.093 | 0.000 | −0.010 | 0.270 | 0.073 | 0.013 |
| −xy | 0.084 | 0.009 | −0.093 | 0.000 | 0.010 | −0.270 | 0.073 | 0.013 |

Each column of the stiffness is the difference between two such stresses over 0.012. So C₁₁ = (0.540 − (−0.548))/0.012 = 90.7 GPa. Making the matrix symmetric and giving it the relaxed structure's symmetry changes no entry by more than 0.1 GPa.

| C (GPa) | xx | yy | zz | yz | xz | xy |
| --- | --- | --- | --- | --- | --- | --- |
| xx | 90.7 | 22.1 | 19.3 | 1.0 | −6.1 | −13.9 |
| yy | 22.1 | 78.8 | 31.4 | 5.9 | −4.1 | −1.4 |
| zz | 19.3 | 31.4 | 90.3 | 4.9 | −7.1 | 15.5 |
| yz | 1.0 | 5.9 | 4.9 | 47.0 | 19.1 | 0.0 |
| xz | −6.1 | −4.1 | −7.1 | 19.1 | 31.9 | −1.7 |
| xy | −13.9 | −1.4 | 15.5 | 0.0 | −1.7 | 44.9 |

Its least eigenvalue is 17.6 GPa, so it resists every strain. Its inverse is the compliance S, and one over the sum of S's upper left nine entries is the static bulk modulus under even pressure, 42.4 GPa.

#### Grüneisen parameters

The force constants were calculated again in each of the twelve strained cells. A mode with eigenvector e and angular frequency ω then has γᵢ = −⟨e|∂D/∂εᵢ|e⟩/(2ω²) = −∂ln ω/∂εᵢ, where D is the dynamical matrix, and its volume parameter is the mean of γ along x, y and z. The optical modes at Γ are these. Modes within 0.005 THz share their mean. No separate long-range electric term is added to the phonons, so the splitting of longitudinal from transverse optical modes is missing at Γ and rough near it.

| Mode | THz | Mostly | γ xx | γ yy | γ zz | γ volume |
| --- | --- | --- | --- | --- | --- | --- |
| 4 | 1.69 | Sm 33% | −0.97 | −1.36 | −0.92 | −1.08 |
| 5 | 1.85 | Sm 47% | −1.15 | −0.34 | 0.99 | −0.17 |
| 6 | 1.95 | In 47% | −0.70 | −0.55 | −0.63 | −0.63 |
| 7 | 2.04 | Sm 37% | −0.56 | −0.91 | −0.43 | −0.63 |
| 8 | 2.10 | In 40% | −0.93 | −0.80 | −0.41 | −0.71 |
| 9 | 2.22 | F 45% | 0.37 | 0.12 | 0.78 | 0.42 |
| 10 | 2.35 | F 41% | 0.36 | −0.12 | 0.44 | 0.23 |
| 11 | 2.39 | Sm 38% | 0.09 | 0.28 | 0.04 | 0.14 |
| 12 | 2.49 | F 58% | −0.07 | 0.35 | 0.54 | 0.27 |
| 13 | 2.61 | F 59% | −0.27 | −0.07 | 0.68 | 0.11 |
| 14 | 2.63 | F 63% | −0.16 | −0.26 | 0.64 | 0.07 |
| 15 | 2.71 | F 79% | −0.03 | −0.25 | 0.76 | 0.16 |
| 16 | 2.75 | F 72% | 0.29 | 0.25 | 0.54 | 0.36 |
| 17 | 2.87 | F 66% | 0.86 | 0.43 | 0.21 | 0.50 |
| 18 | 2.88 | F 69% | 0.11 | 0.11 | −0.16 | 0.02 |
| 19 | 2.92 | F 65% | 0.13 | −0.21 | −0.42 | −0.17 |
| 20 | 2.94 | F 67% | −0.23 | −0.22 | 0.21 | −0.08 |
| 21 | 3.06 | F 80% | 1.08 | 1.00 | 0.64 | 0.91 |
| 22 | 3.29 | F 77% | 0.76 | 0.52 | −0.04 | 0.41 |
| 23 | 3.45 | F 59% | −0.05 | −0.23 | 0.17 | −0.03 |
| 24 | 3.49 | F 71% | 0.51 | 0.55 | 0.53 | 0.53 |
| 25 | 3.54 | F 64% | 0.33 | 0.31 | 0.37 | 0.34 |
| 26 | 3.59 | F 49% | 0.43 | 0.28 | 0.09 | 0.27 |
| 27 | 3.60 | F 63% | 0.85 | 0.84 | 0.72 | 0.80 |
| 28 | 3.64 | F 59% | 0.28 | −0.15 | 0.11 | 0.08 |
| 29 | 3.70 | F 66% | 0.70 | 0.74 | 0.58 | 0.67 |
| 30 | 3.72 | F 77% | 0.48 | 0.64 | 0.28 | 0.46 |
| 31 | 3.75 | F 56% | −0.19 | 0.31 | 0.46 | 0.19 |
| 32 | 3.78 | F 68% | 0.16 | −0.06 | 0.41 | 0.17 |
| 33 | 3.84 | F 70% | 0.16 | 0.20 | 1.32 | 0.56 |
| 34 | 3.88 | F 78% | 0.39 | 0.53 | 0.95 | 0.62 |
| 35 | 3.99 | F 81% | 0.45 | 0.77 | 0.51 | 0.57 |
| 36 | 4.02 | F 86% | 0.68 | 0.98 | 0.50 | 0.72 |
| 37 | 4.04 | F 73% | 0.20 | −0.06 | −0.07 | 0.03 |
| 38 | 4.12 | F 75% | −0.08 | 0.12 | 0.22 | 0.09 |
| 39 | 4.15 | F 69% | −0.03 | 0.37 | 0.16 | 0.17 |
| 40 | 4.19 | F 71% | 0.59 | 0.51 | 0.02 | 0.37 |
| 41 | 4.28 | F 78% | 0.75 | 0.52 | 0.30 | 0.53 |
| 42 | 4.33 | F 80% | 0.47 | 0.47 | 0.22 | 0.38 |
| 43 | 4.40 | F 72% | 0.42 | 0.67 | 1.11 | 0.73 |
| 44 | 4.48 | F 64% | 0.34 | 0.47 | 0.42 | 0.41 |
| 45 | 4.49 | F 71% | 0.53 | 0.45 | 0.56 | 0.51 |
| 46 | 4.58 | F 78% | 0.40 | 0.05 | 0.00 | 0.15 |
| 47 | 4.67 | F 70% | 0.63 | 0.38 | 0.29 | 0.43 |
| 48 | 4.80 | F 72% | 0.19 | 0.51 | 0.17 | 0.29 |
| 49 | 4.86 | F 73% | 0.31 | 0.46 | 0.18 | 0.32 |
| 50 | 4.93 | F 79% | −0.06 | 0.01 | −0.22 | −0.09 |
| 51 | 5.01 | F 66% | 0.32 | 0.23 | 0.26 | 0.27 |
| 52 | 5.03 | F 80% | 0.12 | −0.32 | −0.30 | −0.17 |
| 53 | 5.04 | F 73% | 0.19 | 0.18 | 0.23 | 0.20 |
| 54 | 5.15 | F 80% | 0.42 | 0.43 | 0.22 | 0.35 |
| 55 | 5.29 | F 88% | 0.47 | 0.42 | 0.20 | 0.37 |
| 56 | 5.29 | F 80% | 0.47 | 0.42 | 0.20 | 0.37 |
| 57 | 5.38 | F 84% | −0.08 | 0.34 | 0.49 | 0.25 |
| 58 | 5.44 | F 74% | 0.25 | 0.35 | 0.66 | 0.42 |
| 59 | 5.48 | F 80% | 0.28 | 0.21 | 0.56 | 0.35 |
| 60 | 5.57 | F 66% | 0.22 | 0.29 | 0.69 | 0.40 |
| 61 | 5.59 | F 80% | 0.43 | 0.56 | 0.34 | 0.44 |
| 62 | 5.63 | F 85% | 0.68 | −0.20 | 0.38 | 0.29 |
| 63 | 5.74 | F 79% | 0.25 | 0.31 | 0.14 | 0.23 |
| 64 | 5.79 | F 82% | 0.26 | 0.39 | 0.71 | 0.45 |
| 65 | 5.83 | F 84% | 0.44 | 0.55 | 0.81 | 0.60 |
| 66 | 5.87 | F 85% | 0.36 | 0.82 | 1.02 | 0.73 |
| 67 | 6.01 | F 84% | 0.78 | 0.96 | 0.94 | 0.89 |
| 68 | 6.11 | F 83% | 0.78 | 0.81 | 0.99 | 0.86 |
| 69 | 6.16 | F 86% | 0.63 | 0.82 | 1.53 | 0.99 |
| 70 | 6.23 | F 77% | 0.90 | 1.05 | 1.28 | 1.08 |
| 71 | 6.28 | F 80% | 0.73 | 0.88 | 1.50 | 1.03 |
| 72 | 6.36 | F 81% | 1.02 | 0.93 | 1.33 | 1.09 |
| 73 | 6.38 | F 83% | 0.84 | 0.67 | 0.43 | 0.65 |
| 74 | 6.46 | F 87% | 0.94 | 1.18 | 1.09 | 1.07 |
| 75 | 6.51 | F 87% | 1.28 | 1.28 | 1.27 | 1.27 |
| 76 | 6.53 | F 87% | 0.93 | 1.09 | 0.93 | 0.98 |
| 77 | 6.61 | F 83% | 1.14 | 0.80 | 0.63 | 0.86 |
| 78 | 6.68 | F 82% | 0.64 | 0.85 | 0.75 | 0.75 |
| 79 | 6.71 | F 85% | 0.77 | 0.63 | 0.70 | 0.70 |
| 80 | 6.91 | F 76% | 0.46 | 0.33 | 0.81 | 0.53 |
| 81 | 6.99 | F 80% | 0.88 | 0.96 | 0.93 | 0.92 |
| 82 | 7.01 | F 83% | 1.25 | 0.83 | 0.87 | 0.98 |
| 83 | 7.12 | F 79% | 0.96 | 1.26 | 1.21 | 1.14 |
| 84 | 7.16 | F 84% | 0.93 | 0.99 | 0.91 | 0.94 |
| 85 | 7.20 | F 83% | 1.03 | 1.00 | 0.79 | 0.94 |
| 86 | 7.23 | F 84% | 1.05 | 0.87 | 0.98 | 0.97 |
| 87 | 7.39 | F 89% | 1.52 | 1.07 | 1.04 | 1.21 |
| 88 | 7.42 | F 84% | 0.83 | 0.99 | 1.01 | 0.94 |
| 89 | 7.54 | F 89% | 1.41 | 0.69 | 1.17 | 1.09 |
| 90 | 7.55 | F 83% | 0.92 | 0.86 | 0.91 | 0.90 |
| 91 | 7.61 | F 89% | 0.86 | 1.07 | 0.89 | 0.94 |
| 92 | 7.67 | F 84% | 0.92 | 1.63 | 1.08 | 1.21 |
| 93 | 7.77 | F 87% | 0.91 | 1.04 | 1.14 | 1.03 |
| 94 | 7.87 | F 85% | 0.86 | 1.21 | 1.46 | 1.17 |
| 95 | 7.88 | F 81% | 1.15 | 0.98 | 1.31 | 1.15 |
| 96 | 7.95 | F 88% | 0.92 | 1.69 | 1.31 | 1.31 |
| 97 | 7.98 | F 85% | 1.59 | 0.94 | 1.08 | 1.20 |
| 98 | 8.12 | F 81% | 0.96 | 0.99 | 0.97 | 0.97 |
| 99 | 8.18 | F 81% | 0.49 | 0.85 | 1.22 | 0.85 |
| 100 | 8.22 | F 93% | 1.40 | 1.10 | 0.91 | 1.14 |
| 101 | 8.24 | F 83% | 0.78 | 0.76 | 1.39 | 0.97 |
| 102 | 8.33 | F 79% | 0.83 | 1.36 | 0.78 | 0.99 |
| 103 | 8.36 | F 78% | 1.70 | 0.53 | 0.85 | 1.02 |
| 104 | 8.50 | F 91% | 1.08 | 0.97 | 0.90 | 0.98 |
| 105 | 8.56 | F 87% | 0.86 | 0.84 | 0.85 | 0.85 |
| 106 | 8.74 | F 72% | 1.17 | 1.25 | 0.83 | 1.08 |
| 107 | 8.80 | F 69% | 1.45 | 1.14 | 0.75 | 1.12 |
| 108 | 8.88 | F 86% | 0.66 | 0.75 | 1.06 | 0.82 |
| 109 | 8.94 | F 67% | 1.28 | 1.25 | 1.00 | 1.18 |
| 110 | 9.01 | F 75% | 1.47 | 1.24 | 0.67 | 1.13 |
| 111 | 9.08 | F 70% | 0.95 | 1.39 | 1.12 | 1.15 |
| 112 | 9.17 | F 64% | 1.28 | 1.05 | 0.95 | 1.09 |
| 113 | 9.24 | F 72% | 1.27 | 1.05 | 0.60 | 0.98 |
| 114 | 9.36 | F 69% | 1.44 | 0.97 | 0.75 | 1.05 |
| 115 | 9.42 | F 83% | 1.24 | 1.23 | 0.83 | 1.10 |
| 116 | 9.58 | F 72% | 1.29 | 1.39 | 0.81 | 1.16 |
| 117 | 9.59 | F 69% | 1.80 | 1.08 | 0.71 | 1.20 |
| 118 | 9.80 | F 62% | 0.95 | 1.19 | 0.93 | 1.02 |
| 119 | 9.90 | F 61% | 1.32 | 1.05 | 0.88 | 1.09 |
| 120 | 10.01 | F 71% | 1.40 | 1.26 | 0.57 | 1.08 |
| 121 | 10.11 | F 68% | 1.19 | 1.23 | 0.58 | 1.00 |
| 122 | 10.22 | F 59% | 1.69 | 0.92 | 0.69 | 1.10 |
| 123 | 10.40 | F 63% | 1.02 | 0.63 | 0.62 | 0.76 |
| 124 | 10.44 | F 58% | 1.14 | 0.98 | 0.59 | 0.90 |
| 125 | 10.60 | F 81% | 1.07 | 1.09 | 0.77 | 0.98 |
| 126 | 10.71 | F 68% | 0.70 | 0.90 | 0.87 | 0.82 |
| 127 | 10.78 | F 72% | 0.86 | 0.91 | 0.72 | 0.83 |
| 128 | 10.94 | F 57% | 0.55 | 0.86 | 0.73 | 0.71 |
| 129 | 11.05 | F 55% | 0.54 | 0.97 | 0.79 | 0.77 |
| 130 | 11.11 | F 53% | 1.12 | 1.04 | 0.31 | 0.82 |
| 131 | 11.13 | F 53% | 0.87 | 0.88 | 0.81 | 0.86 |
| 132 | 11.32 | F 63% | 0.70 | 1.03 | 0.70 | 0.81 |
| 133 | 11.58 | F 80% | 0.86 | 1.18 | 0.42 | 0.82 |
| 134 | 11.60 | F 84% | 1.29 | 0.72 | 0.36 | 0.79 |
| 135 | 11.84 | F 49% | 0.75 | 0.71 | 0.60 | 0.69 |
| 136 | 12.09 | F 65% | 0.56 | 0.65 | 0.70 | 0.64 |
| 137 | 12.23 | F 46% | 0.93 | 0.59 | 0.11 | 0.54 |
| 138 | 12.40 | F 80% | 1.00 | 0.56 | 0.78 | 0.78 |
| 139 | 12.44 | F 78% | 0.71 | 0.89 | 0.69 | 0.77 |
| 140 | 12.52 | F 74% | 0.91 | 0.69 | 0.45 | 0.68 |
| 141 | 12.78 | F 76% | 1.16 | 1.33 | 0.58 | 1.03 |
| 142 | 12.80 | F 79% | 1.00 | 0.84 | 0.77 | 0.87 |
| 143 | 12.83 | F 78% | 0.90 | 0.67 | 0.69 | 0.76 |
| 144 | 12.89 | F 69% | 0.68 | 0.92 | 0.86 | 0.82 |
| 145 | 13.01 | F 76% | 0.43 | 0.91 | 1.05 | 0.79 |
| 146 | 13.24 | F 76% | 0.69 | 0.83 | 1.04 | 0.85 |
| 147 | 13.33 | F 68% | 0.25 | 0.87 | 1.07 | 0.73 |
| 148 | 13.34 | F 73% | 0.13 | 0.88 | 1.13 | 0.71 |
| 149 | 13.53 | F 58% | 0.53 | 0.79 | 0.87 | 0.73 |
| 150 | 13.58 | F 54% | 0.49 | 0.77 | 0.81 | 0.69 |
| 151 | 13.84 | F 80% | 0.50 | 0.57 | 0.66 | 0.58 |
| 152 | 13.92 | F 80% | 0.54 | 1.18 | 1.19 | 0.97 |
| 153 | 14.05 | F 74% | 0.99 | 0.73 | 0.55 | 0.76 |
| 154 | 14.08 | F 76% | 0.85 | 1.00 | 0.58 | 0.81 |
| 155 | 14.17 | F 76% | 0.73 | 0.49 | 0.38 | 0.53 |
| 156 | 14.23 | F 84% | 0.73 | 1.07 | 0.80 | 0.87 |
| 157 | 14.37 | F 80% | 0.43 | 0.69 | 0.63 | 0.58 |
| 158 | 14.44 | F 77% | 0.30 | 0.45 | 1.06 | 0.61 |
| 159 | 14.49 | F 83% | 0.64 | 0.35 | 0.61 | 0.53 |
| 160 | 14.59 | F 80% | 0.36 | 0.25 | 0.61 | 0.41 |
| 161 | 14.69 | F 83% | −0.02 | 0.31 | 0.83 | 0.38 |
| 162 | 14.76 | F 82% | 0.13 | 0.29 | 0.94 | 0.45 |
| 163 | 14.86 | F 80% | 0.29 | 0.34 | 0.67 | 0.43 |
| 164 | 15.18 | F 87% | 0.85 | 0.23 | −0.15 | 0.31 |
| 165 | 15.65 | F 85% | 0.55 | 0.31 | 0.36 | 0.41 |
| 166 | 15.73 | F 87% | 0.49 | 0.18 | 0.07 | 0.25 |
| 167 | 15.89 | F 85% | 0.41 | 0.36 | 0.56 | 0.44 |
| 168 | 15.90 | F 83% | 0.34 | 0.55 | 0.81 | 0.57 |
| 169 | 16.16 | F 82% | 0.63 | 0.51 | 0.49 | 0.54 |
| 170 | 16.17 | F 81% | 0.47 | 0.60 | 0.63 | 0.57 |
| 171 | 16.78 | F 85% | 0.20 | 0.59 | 0.69 | 0.50 |
| 172 | 16.83 | F 85% | 0.40 | 0.39 | 0.70 | 0.50 |
| 173 | 17.98 | F 89% | 0.30 | 0.25 | 0.19 | 0.25 |
| 174 | 18.21 | F 80% | 0.28 | 0.41 | 0.50 | 0.40 |
| 175 | 18.23 | F 85% | 0.13 | 0.17 | 0.30 | 0.20 |
| 176 | 18.27 | F 87% | 0.21 | 0.21 | 0.31 | 0.24 |
| 177 | 18.48 | F 87% | 0.16 | 0.18 | 0.24 | 0.19 |
| 178 | 18.59 | F 87% | 0.10 | 0.19 | 0.26 | 0.18 |
| 179 | 18.68 | F 87% | 0.14 | −0.02 | 0.23 | 0.12 |
| 180 | 18.79 | F 95% | −0.03 | −0.07 | 0.13 | 0.01 |

Over the whole mesh, with the branches numbered by frequency at each wave vector:

| Branch | Range (THz) | Mean γ | Its standard deviation | Heat capacity at 300 K (k) | Mostly |
| --- | --- | --- | --- | --- | --- |
| 1 | 0.45i to 1.66 | −0.49 | 0.57 | 0.976 | F 37% |
| 2 | 0.46 to 1.73 | −0.13 | 0.46 | 0.996 | F 37% |
| 3 | 0.48 to 1.81 | −0.16 | 0.47 | 0.995 | F 37% |
| 4 | 1.50 to 1.89 | −0.24 | 0.37 | 0.994 | F 34% |
| 5 | 1.63 to 2.02 | −0.16 | 0.32 | 0.993 | F 33% |
| 6 | 1.65 to 2.07 | −0.14 | 0.28 | 0.992 | F 34% |
| 7 | 1.85 to 2.16 | −0.04 | 0.26 | 0.991 | F 35% |
| 8 | 2.00 to 2.24 | −0.05 | 0.28 | 0.990 | F 37% |
| 9 | 2.12 to 2.32 | 0.11 | 0.26 | 0.990 | F 38% |
| 10 | 2.19 to 2.39 | 0.10 | 0.27 | 0.989 | F 39% |
| 11 | 2.26 to 2.53 | 0.24 | 0.27 | 0.988 | F 44% |
| 12 | 2.35 to 2.57 | 0.27 | 0.27 | 0.987 | F 46% |
| 13 | 2.41 to 2.66 | 0.23 | 0.24 | 0.986 | F 51% |
| 14 | 2.51 to 2.74 | 0.20 | 0.22 | 0.985 | F 54% |
| 15 | 2.60 to 2.79 | 0.23 | 0.25 | 0.985 | F 58% |
| 16 | 2.65 to 2.87 | 0.28 | 0.22 | 0.984 | F 61% |
| 17 | 2.74 to 2.92 | 0.16 | 0.21 | 0.983 | F 63% |
| 18 | 2.81 to 3.04 | 0.25 | 0.18 | 0.982 | F 62% |
| 19 | 2.91 to 3.11 | 0.35 | 0.15 | 0.981 | F 65% |
| 20 | 2.96 to 3.16 | 0.35 | 0.18 | 0.980 | F 68% |
| 21 | 3.03 to 3.21 | 0.35 | 0.21 | 0.979 | F 68% |
| 22 | 3.11 to 3.30 | 0.37 | 0.17 | 0.978 | F 68% |
| 23 | 3.15 to 3.42 | 0.34 | 0.16 | 0.978 | F 68% |
| 24 | 3.24 to 3.47 | 0.42 | 0.20 | 0.977 | F 69% |
| 25 | 3.32 to 3.52 | 0.46 | 0.16 | 0.976 | F 72% |
| 26 | 3.37 to 3.59 | 0.45 | 0.15 | 0.975 | F 71% |
| 27 | 3.43 to 3.60 | 0.48 | 0.19 | 0.974 | F 72% |
| 28 | 3.50 to 3.65 | 0.44 | 0.13 | 0.973 | F 71% |
| 29 | 3.56 to 3.71 | 0.40 | 0.13 | 0.972 | F 71% |
| 30 | 3.63 to 3.76 | 0.34 | 0.15 | 0.971 | F 73% |
| 31 | 3.70 to 3.83 | 0.36 | 0.14 | 0.971 | F 73% |
| 32 | 3.73 to 3.87 | 0.41 | 0.15 | 0.970 | F 73% |
| 33 | 3.80 to 3.93 | 0.38 | 0.15 | 0.969 | F 73% |
| 34 | 3.86 to 3.96 | 0.37 | 0.14 | 0.968 | F 74% |
| 35 | 3.91 to 4.04 | 0.36 | 0.13 | 0.967 | F 73% |
| 36 | 3.95 to 4.10 | 0.35 | 0.14 | 0.966 | F 74% |
| 37 | 4.02 to 4.16 | 0.39 | 0.13 | 0.965 | F 74% |
| 38 | 4.05 to 4.20 | 0.37 | 0.14 | 0.964 | F 73% |
| 39 | 4.12 to 4.25 | 0.32 | 0.18 | 0.963 | F 73% |
| 40 | 4.18 to 4.34 | 0.31 | 0.15 | 0.962 | F 73% |
| 41 | 4.27 to 4.41 | 0.38 | 0.14 | 0.961 | F 72% |
| 42 | 4.31 to 4.44 | 0.45 | 0.14 | 0.960 | F 72% |
| 43 | 4.38 to 4.50 | 0.43 | 0.14 | 0.959 | F 72% |
| 44 | 4.46 to 4.59 | 0.39 | 0.15 | 0.958 | F 72% |
| 45 | 4.50 to 4.65 | 0.34 | 0.15 | 0.956 | F 73% |
| 46 | 4.59 to 4.71 | 0.28 | 0.11 | 0.955 | F 73% |
| 47 | 4.64 to 4.77 | 0.29 | 0.13 | 0.954 | F 72% |
| 48 | 4.69 to 4.85 | 0.30 | 0.13 | 0.953 | F 72% |
| 49 | 4.78 to 4.91 | 0.23 | 0.15 | 0.951 | F 72% |
| 50 | 4.85 to 5.00 | 0.21 | 0.14 | 0.950 | F 74% |
| 51 | 4.91 to 5.03 | 0.23 | 0.12 | 0.949 | F 74% |
| 52 | 5.00 to 5.11 | 0.22 | 0.12 | 0.947 | F 74% |
| 53 | 5.04 to 5.15 | 0.27 | 0.11 | 0.946 | F 75% |
| 54 | 5.12 to 5.24 | 0.31 | 0.11 | 0.945 | F 76% |
| 55 | 5.18 to 5.29 | 0.32 | 0.08 | 0.944 | F 77% |
| 56 | 5.23 to 5.35 | 0.38 | 0.07 | 0.943 | F 77% |
| 57 | 5.30 to 5.40 | 0.37 | 0.12 | 0.941 | F 79% |
| 58 | 5.35 to 5.46 | 0.38 | 0.11 | 0.940 | F 78% |
| 59 | 5.42 to 5.54 | 0.40 | 0.11 | 0.938 | F 79% |
| 60 | 5.47 to 5.61 | 0.42 | 0.11 | 0.937 | F 79% |
| 61 | 5.54 to 5.67 | 0.45 | 0.12 | 0.936 | F 80% |
| 62 | 5.60 to 5.75 | 0.44 | 0.09 | 0.934 | F 81% |
| 63 | 5.68 to 5.83 | 0.48 | 0.09 | 0.932 | F 81% |
| 64 | 5.74 to 5.89 | 0.50 | 0.09 | 0.931 | F 81% |
| 65 | 5.82 to 5.96 | 0.53 | 0.09 | 0.929 | F 81% |
| 66 | 5.87 to 6.02 | 0.60 | 0.12 | 0.928 | F 82% |
| 67 | 5.94 to 6.10 | 0.67 | 0.13 | 0.926 | F 82% |
| 68 | 6.04 to 6.19 | 0.78 | 0.11 | 0.924 | F 83% |
| 69 | 6.09 to 6.23 | 0.81 | 0.11 | 0.923 | F 84% |
| 70 | 6.14 to 6.27 | 0.84 | 0.12 | 0.922 | F 83% |
| 71 | 6.22 to 6.34 | 0.87 | 0.12 | 0.920 | F 84% |
| 72 | 6.29 to 6.38 | 0.88 | 0.14 | 0.918 | F 83% |
| 73 | 6.36 to 6.46 | 0.91 | 0.12 | 0.917 | F 84% |
| 74 | 6.41 to 6.52 | 0.94 | 0.14 | 0.916 | F 85% |
| 75 | 6.46 to 6.58 | 0.93 | 0.12 | 0.914 | F 85% |
| 76 | 6.52 to 6.65 | 0.89 | 0.11 | 0.912 | F 84% |
| 77 | 6.58 to 6.72 | 0.83 | 0.08 | 0.911 | F 85% |
| 78 | 6.67 to 6.77 | 0.89 | 0.08 | 0.909 | F 83% |
| 79 | 6.71 to 6.87 | 0.89 | 0.09 | 0.907 | F 83% |
| 80 | 6.82 to 6.94 | 0.93 | 0.10 | 0.905 | F 83% |
| 81 | 6.86 to 7.03 | 0.94 | 0.09 | 0.903 | F 83% |
| 82 | 6.90 to 7.11 | 0.98 | 0.09 | 0.902 | F 83% |
| 83 | 6.96 to 7.18 | 1.01 | 0.09 | 0.900 | F 83% |
| 84 | 7.02 to 7.22 | 1.01 | 0.08 | 0.898 | F 82% |
| 85 | 7.12 to 7.32 | 1.00 | 0.11 | 0.896 | F 82% |
| 86 | 7.16 to 7.37 | 0.99 | 0.12 | 0.894 | F 82% |
| 87 | 7.26 to 7.43 | 0.99 | 0.08 | 0.892 | F 83% |
| 88 | 7.36 to 7.51 | 1.03 | 0.08 | 0.890 | F 85% |
| 89 | 7.37 to 7.55 | 0.99 | 0.07 | 0.888 | F 84% |
| 90 | 7.52 to 7.64 | 0.99 | 0.08 | 0.886 | F 85% |
| 91 | 7.58 to 7.71 | 1.01 | 0.08 | 0.885 | F 85% |
| 92 | 7.63 to 7.76 | 1.01 | 0.13 | 0.882 | F 84% |
| 93 | 7.69 to 7.87 | 1.12 | 0.10 | 0.880 | F 87% |
| 94 | 7.81 to 7.93 | 1.08 | 0.09 | 0.878 | F 86% |
| 95 | 7.85 to 7.96 | 1.06 | 0.08 | 0.877 | F 86% |
| 96 | 7.91 to 8.02 | 1.07 | 0.07 | 0.875 | F 86% |
| 97 | 7.97 to 8.12 | 1.04 | 0.08 | 0.873 | F 87% |
| 98 | 8.02 to 8.22 | 1.06 | 0.09 | 0.871 | F 85% |
| 99 | 8.08 to 8.31 | 1.08 | 0.08 | 0.868 | F 85% |
| 100 | 8.15 to 8.37 | 1.08 | 0.09 | 0.866 | F 84% |
| 101 | 8.24 to 8.43 | 1.09 | 0.08 | 0.864 | F 85% |
| 102 | 8.31 to 8.50 | 1.11 | 0.07 | 0.862 | F 86% |
| 103 | 8.36 to 8.61 | 1.08 | 0.07 | 0.860 | F 85% |
| 104 | 8.46 to 8.65 | 1.06 | 0.07 | 0.858 | F 84% |
| 105 | 8.54 to 8.71 | 1.04 | 0.10 | 0.856 | F 84% |
| 106 | 8.58 to 8.76 | 1.10 | 0.11 | 0.854 | F 82% |
| 107 | 8.68 to 8.85 | 1.09 | 0.09 | 0.851 | F 80% |
| 108 | 8.74 to 8.92 | 1.10 | 0.08 | 0.849 | F 78% |
| 109 | 8.81 to 8.98 | 1.12 | 0.10 | 0.847 | F 77% |
| 110 | 8.87 to 9.07 | 1.15 | 0.08 | 0.845 | F 74% |
| 111 | 8.97 to 9.16 | 1.07 | 0.08 | 0.842 | F 73% |
| 112 | 9.05 to 9.27 | 1.06 | 0.07 | 0.839 | F 73% |
| 113 | 9.11 to 9.36 | 1.03 | 0.06 | 0.836 | F 72% |
| 114 | 9.29 to 9.49 | 1.03 | 0.07 | 0.831 | F 76% |
| 115 | 9.38 to 9.63 | 0.98 | 0.07 | 0.827 | F 67% |
| 116 | 9.49 to 9.74 | 1.04 | 0.09 | 0.823 | F 63% |
| 117 | 9.60 to 9.83 | 1.07 | 0.13 | 0.820 | F 63% |
| 118 | 9.70 to 9.92 | 1.01 | 0.13 | 0.817 | F 64% |
| 119 | 9.80 to 10.06 | 0.98 | 0.10 | 0.813 | F 64% |
| 120 | 9.96 to 10.15 | 0.97 | 0.09 | 0.810 | F 65% |
| 121 | 10.04 to 10.23 | 0.94 | 0.10 | 0.807 | F 65% |
| 122 | 10.17 to 10.33 | 0.92 | 0.10 | 0.803 | F 64% |
| 123 | 10.27 to 10.47 | 0.91 | 0.09 | 0.799 | F 65% |
| 124 | 10.38 to 10.54 | 0.87 | 0.07 | 0.796 | F 68% |
| 125 | 10.49 to 10.64 | 0.85 | 0.05 | 0.793 | F 69% |
| 126 | 10.61 to 10.85 | 0.85 | 0.05 | 0.788 | F 67% |
| 127 | 10.68 to 10.97 | 0.80 | 0.05 | 0.784 | F 62% |
| 128 | 10.75 to 11.05 | 0.80 | 0.04 | 0.780 | F 61% |
| 129 | 10.94 to 11.13 | 0.79 | 0.03 | 0.776 | F 56% |
| 130 | 11.09 to 11.36 | 0.79 | 0.05 | 0.770 | F 63% |
| 131 | 11.14 to 11.51 | 0.80 | 0.08 | 0.767 | F 59% |
| 132 | 11.29 to 11.61 | 0.82 | 0.08 | 0.762 | F 70% |
| 133 | 11.46 to 11.75 | 0.79 | 0.10 | 0.755 | F 65% |
| 134 | 11.63 to 11.94 | 0.74 | 0.08 | 0.748 | F 61% |
| 135 | 11.82 to 12.14 | 0.72 | 0.06 | 0.742 | F 61% |
| 136 | 12.03 to 12.21 | 0.69 | 0.09 | 0.738 | F 59% |
| 137 | 12.16 to 12.33 | 0.71 | 0.06 | 0.733 | F 63% |
| 138 | 12.29 to 12.49 | 0.74 | 0.06 | 0.729 | F 70% |
| 139 | 12.36 to 12.57 | 0.78 | 0.07 | 0.726 | F 74% |
| 140 | 12.43 to 12.63 | 0.82 | 0.06 | 0.723 | F 77% |
| 141 | 12.49 to 12.79 | 0.79 | 0.11 | 0.718 | F 76% |
| 142 | 12.63 to 12.87 | 0.90 | 0.10 | 0.716 | F 78% |
| 143 | 12.81 to 12.94 | 0.95 | 0.11 | 0.710 | F 75% |
| 144 | 12.89 to 13.08 | 0.79 | 0.07 | 0.706 | F 74% |
| 145 | 13.02 to 13.20 | 0.76 | 0.05 | 0.702 | F 72% |
| 146 | 13.20 to 13.32 | 0.74 | 0.04 | 0.697 | F 72% |
| 147 | 13.26 to 13.40 | 0.72 | 0.04 | 0.694 | F 73% |
| 148 | 13.34 to 13.51 | 0.74 | 0.05 | 0.690 | F 73% |
| 149 | 13.45 to 13.60 | 0.75 | 0.06 | 0.686 | F 66% |
| 150 | 13.53 to 13.71 | 0.75 | 0.06 | 0.683 | F 64% |
| 151 | 13.68 to 13.88 | 0.64 | 0.07 | 0.677 | F 71% |
| 152 | 13.82 to 14.00 | 0.74 | 0.06 | 0.672 | F 71% |
| 153 | 13.87 to 14.10 | 0.76 | 0.06 | 0.669 | F 77% |
| 154 | 14.03 to 14.15 | 0.81 | 0.06 | 0.666 | F 79% |
| 155 | 14.10 to 14.23 | 0.75 | 0.09 | 0.663 | F 79% |
| 156 | 14.17 to 14.33 | 0.74 | 0.10 | 0.660 | F 81% |
| 157 | 14.30 to 14.45 | 0.61 | 0.07 | 0.656 | F 81% |
| 158 | 14.38 to 14.54 | 0.53 | 0.06 | 0.652 | F 83% |
| 159 | 14.46 to 14.60 | 0.51 | 0.06 | 0.650 | F 84% |
| 160 | 14.55 to 14.68 | 0.45 | 0.06 | 0.647 | F 82% |
| 161 | 14.61 to 14.78 | 0.50 | 0.08 | 0.644 | F 82% |
| 162 | 14.72 to 14.84 | 0.40 | 0.10 | 0.640 | F 82% |
| 163 | 14.85 to 15.19 | 0.35 | 0.06 | 0.629 | F 84% |
| 164 | 15.20 to 15.63 | 0.33 | 0.09 | 0.617 | F 86% |
| 165 | 15.59 to 15.77 | 0.41 | 0.12 | 0.607 | F 84% |
| 166 | 15.64 to 15.88 | 0.44 | 0.08 | 0.603 | F 85% |
| 167 | 15.79 to 16.04 | 0.46 | 0.08 | 0.599 | F 84% |
| 168 | 15.85 to 16.30 | 0.50 | 0.06 | 0.593 | F 83% |
| 169 | 16.18 to 16.50 | 0.55 | 0.03 | 0.583 | F 81% |
| 170 | 16.25 to 16.81 | 0.52 | 0.04 | 0.573 | F 81% |
| 171 | 16.75 to 17.14 | 0.50 | 0.02 | 0.562 | F 83% |
| 172 | 16.86 to 17.72 | 0.48 | 0.03 | 0.549 | F 81% |
| 173 | 17.70 to 18.15 | 0.24 | 0.04 | 0.524 | F 90% |
| 174 | 18.03 to 18.26 | 0.22 | 0.05 | 0.517 | F 88% |
| 175 | 18.21 to 18.38 | 0.23 | 0.03 | 0.512 | F 86% |
| 176 | 18.30 to 18.56 | 0.23 | 0.04 | 0.507 | F 84% |
| 177 | 18.45 to 18.68 | 0.20 | 0.03 | 0.503 | F 84% |
| 178 | 18.52 to 18.79 | 0.17 | 0.03 | 0.500 | F 86% |
| 179 | 18.64 to 18.94 | 0.13 | 0.05 | 0.494 | F 86% |
| 180 | 18.78 to 19.07 | 0.11 | 0.06 | 0.491 | F 86% |

#### Expansion to first order

Warming at a fixed cell builds up a thermal pressure, positive in compression, whose slope with temperature is Σ c·γᵢ/V over the modes, where c is a mode's heat capacity. Letting the cell yield turns that into α = S·Σ c·γ/V. At 300 K, Cv = 2.5210 k per atom and V = 13.680 Å³ per atom, so Cv/V = 2.5443 MPa/K.

| Direction | γ, weighted by heat capacity | Thermal pressure's slope (MPa/K) | α (10⁻⁶/K) |
| --- | --- | --- | --- |
| xx | 0.592 | 1.506 | 11.98 |
| yy | 0.594 | 1.512 | 12.19 |
| zz | 0.622 | 1.582 | 11.84 |
| yz | 0.002 | 0.005 | −7.15 |
| xz | −0.005 | −0.013 | 10.40 |
| xy | 0.002 | 0.006 | 0.53 |

The first three add up to a volume coefficient of 36.0×10⁻⁶/K, and the shears are engineering strains. The tensor's principal values are 5.5, 12.4, 18.1×10⁻⁶/K. Zero-point motion alone swells the static cell by 0.91% in volume. The heat capacity at constant pressure adds T·V·α·C·α, which is 0.0164 k per atom at 300 K.

| T (K) | γ = αBV/Cv | α along a (10⁻⁶/K) | along b | along c | α volume | Volume over the static one (%) | Cp (J/(K mol of atoms)) |
| --- | --- | --- | --- | --- | --- | --- | --- |
| 30 | 0.134 | −0.13 | −0.11 | 0.71 | 0.55 | 0.911 | 1.433 |
| 40 | 0.220 | 0.11 | 0.14 | 1.32 | 1.65 | 0.912 | 2.621 |
| 50 | 0.288 | 0.56 | 0.59 | 2.04 | 3.23 | 0.915 | 3.920 |
| 75 | 0.417 | 2.29 | 2.32 | 4.08 | 8.57 | 0.929 | 7.180 |
| 100 | 0.496 | 4.28 | 4.31 | 6.05 | 14.34 | 0.958 | 10.111 |
| 125 | 0.541 | 6.11 | 6.13 | 7.70 | 19.49 | 1.000 | 12.602 |
| 150 | 0.566 | 7.62 | 7.64 | 9.01 | 23.72 | 1.054 | 14.666 |
| 200 | 0.589 | 9.77 | 9.78 | 10.86 | 29.77 | 1.189 | 17.721 |
| 250 | 0.597 | 11.12 | 11.13 | 12.00 | 33.57 | 1.348 | 19.739 |
| 300 | 0.600 | 11.98 | 11.98 | 12.74 | 36.01 | 1.523 | 21.097 |
| 350 | 0.601 | 12.56 | 12.56 | 13.23 | 37.65 | 1.707 | 22.038 |
| 400 | 0.602 | 12.95 | 12.95 | 13.58 | 38.78 | 1.898 | 22.714 |
| 450 | 0.602 | 13.24 | 13.24 | 13.82 | 39.60 | 2.095 | 23.214 |
| 500 | 0.602 | 13.45 | 13.45 | 14.00 | 40.20 | 2.294 | 23.596 |
| 600 | 0.602 | 13.73 | 13.73 | 14.25 | 41.02 | 2.701 | 24.137 |
| 700 | 0.602 | 13.91 | 13.90 | 14.40 | 41.52 | 3.113 | 24.501 |
| 800 | 0.602 | 14.02 | 14.02 | 14.50 | 41.86 | 3.530 | 24.765 |
| 900 | 0.602 | 14.10 | 14.10 | 14.57 | 42.09 | 3.950 | 24.969 |
| 1000 | 0.602 | 14.16 | 14.16 | 14.62 | 42.26 | 4.372 | 25.135 |

Under 30 K the mesh is too coarse for the few modes that count.

#### The quasi-harmonic approximation over volume

At each of these volumes the cell's shape and the atoms were relaxed in the static potential, and the phonons were calculated again. Energies are in meV per atom, the static one being measured from the static minimum.

| Change (%) | Volume (Å³/atom) | Static energy | Static pressure (GPa) | Lowest mode (THz) | Mean (THz) | Phonons' free energy at 0 K | 300 K | 600 K | 900 K | In the fit |
| --- | --- | --- | --- | --- | --- | --- | --- | --- | --- | --- |
| −3.5 | 13.201 | 2.36 | 1.632 | 0.46i | 8.613 | 53.43 | 18.93 | −81.02 | −219.13 | yes |
| −2.0 | 13.406 | 0.75 | 0.892 | 0.48i | 8.528 | 52.90 | 18.07 | −82.55 | −221.35 | yes |
| −1.0 | 13.543 | 0.18 | 0.435 | 0.46i | 8.473 | 52.56 | 17.51 | −83.53 | −222.79 | yes |
| 0.0 | 13.680 | 0.00 | 0.000 | 0.45i | 8.419 | 52.23 | 16.96 | −84.51 | −224.22 | yes |
| 1.0 | 13.816 | 0.18 | −0.414 | 0.47i | 8.367 | 51.90 | 16.40 | −85.49 | −225.65 | yes |
| 2.0 | 13.953 | 0.70 | −0.808 | 0.47i | 8.314 | 51.58 | 15.85 | −86.47 | −227.09 | yes |
| 3.5 | 14.158 | 2.10 | −1.368 | 0.47i | 8.238 | 51.10 | 15.03 | −87.94 | −229.25 | yes |
| 5.0 | 14.364 | 4.19 | −1.892 | 0.50i | 8.163 | 50.64 | 14.20 | −89.44 | −231.45 | yes |
| 7.0 | 14.637 | 7.97 | −2.526 | 0.51i | 8.065 | 50.03 | 13.05 | −91.51 | −234.49 | yes |
| 9.5 | 14.979 | 14.06 | −3.127 | 0.59i | 7.957 | 49.36 | 11.59 | −94.23 | −238.51 | yes |

Modes that are imaginary or under 0.1 THz are left out of the sums, and take their entropy with them. So the fit uses the longest run of volumes round the static one in which a real lowest mode keeps a third of its frequency, the share that is left out changes by under 0.05%, the cell relaxed, and the results lie on smooth curves.

The static energy is fitted by a third-order Birch–Murnaghan curve, which gives the calculated pressures within 0.08 GPa, and the phonons' free energy by a parabola, which misses it at 300 K by at most 0.030 meV per atom. Their sum F is least at the equilibrium volume. There B = V·∂²F/∂V², α = (∂s/∂V)/B with s the entropy, and Cp = Cv + T·V·B·α².

| T (K) | Volume (Å³/atom) | B (GPa) | α volume (10⁻⁶/K) | The same to first order | Cp (J/(K mol of atoms)) |
| --- | --- | --- | --- | --- | --- |
| 0 | 13.8047 | 41.9 | 0.0 | 0.0 | 0.000 |
| 50 | 13.8051 | 41.8 | 3.9 | 3.2 | 3.946 |
| 75 | 13.8073 | 41.6 | 9.5 | 8.6 | 7.237 |
| 100 | 13.8118 | 41.5 | 15.6 | 14.3 | 10.187 |
| 125 | 13.8180 | 41.3 | 21.0 | 19.5 | 12.688 |
| 150 | 13.8260 | 41.1 | 25.5 | 23.7 | 14.755 |
| 200 | 13.8464 | 40.6 | 32.2 | 29.8 | 17.811 |
| 250 | 13.8700 | 40.2 | 36.6 | 33.6 | 19.827 |
| 300 | 13.8967 | 39.7 | 39.7 | 36.0 | 21.183 |
| 350 | 13.9251 | 39.2 | 42.1 | 37.6 | 22.127 |
| 400 | 13.9554 | 38.7 | 43.9 | 38.8 | 22.808 |
| 450 | 13.9865 | 38.2 | 45.5 | 39.6 | 23.316 |
| 500 | 14.0189 | 37.7 | 46.9 | 40.2 | 23.708 |
| 600 | 14.0865 | 36.7 | 49.4 | 41.0 | 24.277 |
| 700 | 14.1581 | 35.6 | 51.7 | 41.5 | 24.680 |
| 800 | 14.2328 | 34.6 | 54.0 | 41.9 | 24.994 |
| 900 | 14.3119 | 33.5 | 56.4 | 42.1 | 25.262 |
| 1000 | 14.3946 | 32.4 | 58.9 | 42.3 | 25.506 |

#### Error bars

The first-order calculation was repeated with a supercell of 1260 atoms, a mesh of 6×6×4 and strains of ±1.0%. Its lowest mode is 0.24 THz. At 300 K the two runs give the following.

| Run | α along a (10⁻⁶/K) | along b | along c | α volume | γ = αBV/Cv | Static B (GPa) | Cp (J/(K mol of atoms)) | Entropy (J/(K mol of atoms)) |
| --- | --- | --- | --- | --- | --- | --- | --- | --- |
| Main | 11.98 | 11.98 | 12.74 | 36.01 | 0.60 | 42.40 | 21.10 | 24.05 |
| Repeated | 11.95 | 11.99 | 12.83 | 36.11 | 0.60 | 42.37 | 21.10 | 24.07 |

The fit over volume was repeated without an outer volume.

| Fit | B (GPa) | α volume (10⁻⁶/K) |
| --- | --- | --- |
| All volumes | 39.70 | 39.71 |
| Without the smallest | 39.67 | 39.19 |
| Without the largest | 40.05 | 39.17 |

| Value | Source | Arithmetic | Change |
| --- | --- | --- | --- |
| Volume expansion, first order (10⁻⁶/K) | supercell, mesh and strain | 36.11 − 36.01 | 0.10 |
| Volume expansion, first order (10⁻⁶/K) | the two theories | 39.71 − 36.01 | 3.70 |
| Volume expansion, quasi-harmonic over volume (10⁻⁶/K) | the two theories | 36.01 − 39.71 | −3.70 |
| Volume expansion, quasi-harmonic over volume (10⁻⁶/K) | the fit's range | 39.17 − 39.71 | −0.54 |
| Grüneisen parameter, αBV/Cv | supercell, mesh and strain | 0.60 − 0.60 | 0.00 |
| Grüneisen parameter, αBV/Cv | the two theories | 3.70 × 0.0167, which is BV/Cv in 10⁶ K | 0.06 |
| Cp (J/(K mol of atoms)) | supercell, mesh and strain | 21.10 − 21.10 | 0.00 |
| Cp (J/(K mol of atoms)) | the expansion's bar | 2 × 3.70/36.01 × 0.14, which is Cp − Cv | 0.03 |
| Vibrational entropy (J/(K mol of atoms)) | supercell, mesh and strain | 24.07 − 24.05 | 0.02 |
| Static bulk modulus (GPa) | supercell, mesh and strain | 42.37 − 42.40 | −0.03 |
| Bulk modulus, quasi-harmonic over volume (GPa) | the fit's range | 40.05 − 39.70 | 0.35 |

A value's bar is the root of the sum of the squares of its changes, and at least one in the last place that is printed.

### Ordering F3-1

The ordering (Pc, 30 atoms) was taken from DFT and relaxed again in the learned potential, since phonons need a structure at rest in the forces that are used. Its volume went from 13.461 to 13.689 Å³ per atom, a change of 1.7%, and the furthest that an atom moved within the cell was 0.087 Å. The conventional cell is then a = 10.137, b = 5.271 and c = 7.709 Å, with α = 90.0°, β = 94.4° and γ = 90.0°.

The force constants come from moving each of the 30 atoms of the primitive cell by ±0.02 Å along three axes, in a supercell of 3000 atoms whose shortest repeat is 36.3 Å. On a mesh of 12×8×6 wave vectors, which avoids Γ, the frequencies reach 19.12 THz and average 8.41 THz. The lowest is 0.30 THz, so none is imaginary.

The mesh's modes are spread as follows, per atom of the crystal. Each mode is divided among the elements by their shares of its kinetic energy.

| Frequency (THz) | All | F | Mg | Sc | In | Sm |
| --- | --- | --- | --- | --- | --- | --- |
| 0.00 to 0.64 | 0.0016 | 0.0006 | 0.0001 | 0.0001 | 0.0003 | 0.0005 |
| 0.64 to 1.27 | 0.0148 | 0.0056 | 0.0006 | 0.0012 | 0.0034 | 0.0040 |
| 1.27 to 1.91 | 0.0620 | 0.0230 | 0.0019 | 0.0056 | 0.0161 | 0.0154 |
| 1.91 to 2.55 | 0.1302 | 0.0529 | 0.0029 | 0.0104 | 0.0275 | 0.0365 |
| 2.55 to 3.19 | 0.1532 | 0.0893 | 0.0026 | 0.0066 | 0.0258 | 0.0290 |
| 3.19 to 3.82 | 0.1721 | 0.1232 | 0.0032 | 0.0058 | 0.0180 | 0.0219 |
| 3.82 to 4.46 | 0.1826 | 0.1331 | 0.0043 | 0.0070 | 0.0162 | 0.0220 |
| 4.46 to 5.10 | 0.1551 | 0.1156 | 0.0050 | 0.0064 | 0.0125 | 0.0156 |
| 5.10 to 5.74 | 0.1760 | 0.1372 | 0.0066 | 0.0088 | 0.0112 | 0.0122 |
| 5.74 to 6.37 | 0.1589 | 0.1311 | 0.0073 | 0.0061 | 0.0073 | 0.0071 |
| 6.37 to 7.01 | 0.1538 | 0.1302 | 0.0081 | 0.0048 | 0.0052 | 0.0055 |
| 7.01 to 7.65 | 0.1478 | 0.1263 | 0.0089 | 0.0037 | 0.0039 | 0.0050 |
| 7.65 to 8.29 | 0.1456 | 0.1275 | 0.0074 | 0.0034 | 0.0037 | 0.0036 |
| 8.29 to 8.92 | 0.1473 | 0.1263 | 0.0084 | 0.0043 | 0.0049 | 0.0034 |
| 8.92 to 9.56 | 0.0889 | 0.0656 | 0.0094 | 0.0062 | 0.0052 | 0.0025 |
| 9.56 to 10.20 | 0.1179 | 0.0709 | 0.0134 | 0.0214 | 0.0088 | 0.0034 |
| 10.20 to 10.84 | 0.0970 | 0.0596 | 0.0141 | 0.0150 | 0.0050 | 0.0033 |
| 10.84 to 11.47 | 0.0947 | 0.0576 | 0.0183 | 0.0127 | 0.0028 | 0.0034 |
| 11.47 to 12.11 | 0.0640 | 0.0415 | 0.0131 | 0.0062 | 0.0019 | 0.0012 |
| 12.11 to 12.75 | 0.1082 | 0.0760 | 0.0188 | 0.0074 | 0.0044 | 0.0015 |
| 12.75 to 13.39 | 0.0995 | 0.0687 | 0.0167 | 0.0115 | 0.0023 | 0.0004 |
| 13.39 to 14.02 | 0.0743 | 0.0553 | 0.0069 | 0.0105 | 0.0011 | 0.0005 |
| 14.02 to 14.66 | 0.1360 | 0.1136 | 0.0071 | 0.0123 | 0.0022 | 0.0008 |
| 14.66 to 15.30 | 0.0385 | 0.0332 | 0.0005 | 0.0029 | 0.0019 | 0.0001 |
| 15.30 to 15.94 | 0.0509 | 0.0432 | 0.0014 | 0.0045 | 0.0016 | 0.0002 |
| 15.94 to 16.57 | 0.0450 | 0.0369 | 0.0022 | 0.0039 | 0.0019 | 0.0002 |
| 16.57 to 17.21 | 0.0405 | 0.0319 | 0.0042 | 0.0027 | 0.0015 | 0.0002 |
| 17.21 to 17.85 | 0.0168 | 0.0141 | 0.0011 | 0.0009 | 0.0005 | 0.0001 |
| 17.85 to 18.49 | 0.0624 | 0.0554 | 0.0024 | 0.0030 | 0.0013 | 0.0003 |
| 18.49 to 19.12 | 0.0640 | 0.0544 | 0.0033 | 0.0046 | 0.0015 | 0.0002 |

#### Heat capacity and entropy

With x = hν/kT, a mode adds k·x²eˣ/(eˣ − 1)² to the heat capacity, k[x/(eˣ − 1) − ln(1 − e⁻ˣ)] to the entropy, and hν/2 + kT ln(1 − e⁻ˣ) to the free energy. These are averaged over the mesh, and given per atom. The mean square frequency is 91.88 THz², which corresponds to a Debye temperature of (h/k)·√(5⟨ν²⟩/3) = 594 K.

| T (K) | Free energy (meV) | Energy (meV) | Entropy (k) | Cv (k) | Cv (J/(g K)) |
| --- | --- | --- | --- | --- | --- |
| 0 | 52.20 | 52.20 | 0.0000 | 0.0000 | 0.0000 |
| 30 | 52.16 | 52.32 | 0.0628 | 0.1723 | 0.0395 |
| 40 | 52.08 | 52.53 | 0.1316 | 0.3161 | 0.0726 |
| 50 | 51.93 | 52.87 | 0.2188 | 0.4728 | 0.1085 |
| 75 | 51.18 | 54.31 | 0.4853 | 0.8642 | 0.1983 |
| 100 | 49.81 | 56.56 | 0.7832 | 1.2155 | 0.2790 |
| 125 | 47.80 | 59.51 | 1.0875 | 1.5139 | 0.3475 |
| 150 | 45.13 | 63.05 | 1.3861 | 1.7608 | 0.4041 |
| 200 | 37.93 | 71.47 | 1.9462 | 2.1247 | 0.4876 |
| 250 | 28.45 | 81.18 | 2.4477 | 2.3631 | 0.5423 |
| 300 | 16.92 | 91.73 | 2.8936 | 2.5219 | 0.5788 |
| 350 | 3.58 | 102.84 | 3.2910 | 2.6305 | 0.6037 |
| 400 | −11.38 | 114.35 | 3.6475 | 2.7073 | 0.6213 |
| 450 | −27.80 | 126.14 | 3.9698 | 2.7630 | 0.6341 |
| 500 | −45.55 | 138.14 | 4.2632 | 2.8046 | 0.6437 |
| 600 | −84.57 | 162.57 | 4.7799 | 2.8611 | 0.6566 |
| 700 | −127.72 | 187.39 | 5.2238 | 2.8964 | 0.6647 |
| 800 | −174.44 | 212.45 | 5.6122 | 2.9199 | 0.6701 |
| 900 | −224.32 | 237.69 | 5.9571 | 2.9363 | 0.6739 |
| 1000 | −277.01 | 263.05 | 6.2671 | 2.9482 | 0.6766 |

#### Stiffness

The cell was strained by ±0.6% in each of the six Voigt directions, with shears as engineering strains, and its atoms were relaxed each time. x, y and z are the Cartesian axes in which the conventional cell's unit vectors are a = (1.000, 0.000, 0.000), b = (0.000, 1.000, 0.000), c = (−0.078, 0.000, 0.997). Stresses are in GPa, and positive in tension.

| Strain | xx | yy | zz | yz | xz | xy | Energy (meV/atom) | Largest shift (Å) |
| --- | --- | --- | --- | --- | --- | --- | --- | --- |
| +xx | 0.529 | 0.243 | 0.064 | 0.000 | 0.074 | 0.000 | 0.140 | 0.021 |
| −xx | −0.536 | −0.251 | −0.062 | 0.000 | −0.073 | 0.000 | 0.141 | 0.021 |
| +yy | 0.244 | 0.512 | 0.044 | 0.000 | 0.065 | 0.000 | 0.135 | 0.022 |
| −yy | −0.250 | −0.516 | −0.049 | 0.000 | −0.064 | 0.000 | 0.136 | 0.021 |
| +zz | 0.061 | 0.044 | 0.711 | 0.000 | −0.001 | 0.000 | 0.186 | 0.026 |
| −zz | −0.065 | −0.049 | −0.717 | 0.000 | 0.002 | 0.000 | 0.187 | 0.025 |
| +yz | −0.001 | 0.000 | 0.000 | 0.176 | 0.000 | 0.035 | 0.049 | 0.008 |
| −yz | −0.001 | 0.000 | 0.000 | −0.176 | 0.000 | −0.035 | 0.049 | 0.008 |
| +xz | 0.074 | 0.066 | 0.000 | 0.000 | 0.125 | 0.000 | 0.036 | 0.007 |
| −xz | −0.073 | −0.065 | 0.002 | 0.000 | −0.124 | 0.000 | 0.036 | 0.007 |
| +xy | 0.000 | 0.000 | 0.001 | 0.035 | −0.001 | 0.356 | 0.095 | 0.018 |
| −xy | 0.000 | 0.000 | 0.001 | −0.035 | −0.001 | −0.356 | 0.095 | 0.018 |

Each column of the stiffness is the difference between two such stresses over 0.012. So C₁₁ = (0.529 − (−0.536))/0.012 = 88.8 GPa. Making the matrix symmetric and giving it the relaxed structure's symmetry changes no entry by more than 0.1 GPa.

| C (GPa) | xx | yy | zz | yz | xz | xy |
| --- | --- | --- | --- | --- | --- | --- |
| xx | 88.8 | 41.1 | 10.5 | 0.0 | 12.3 | 0.0 |
| yy | 41.1 | 85.7 | 7.8 | 0.0 | 10.9 | 0.0 |
| zz | 10.5 | 7.8 | 119.0 | 0.0 | −0.2 | 0.0 |
| yz | 0.0 | 0.0 | 0.0 | 29.4 | 0.0 | 5.8 |
| xz | 12.3 | 10.9 | −0.2 | 0.0 | 20.8 | 0.0 |
| xy | 0.0 | 0.0 | 0.0 | 5.8 | 0.0 | 59.3 |

Its least eigenvalue is 18.3 GPa, so it resists every strain. Its inverse is the compliance S, and one over the sum of S's upper left nine entries is the static bulk modulus under even pressure, 42.8 GPa.

#### Grüneisen parameters

The force constants were calculated again in each of the twelve strained cells. A mode with eigenvector e and angular frequency ω then has γᵢ = −⟨e|∂D/∂εᵢ|e⟩/(2ω²) = −∂ln ω/∂εᵢ, where D is the dynamical matrix, and its volume parameter is the mean of γ along x, y and z. The optical modes at Γ are these. Each tensor is given the relaxed structure's symmetry, since a supercell can have less. Modes within 0.005 THz share their mean. No separate long-range electric term is added to the phonons, so the splitting of longitudinal from transverse optical modes is missing at Γ and rough near it.

| Mode | THz | Mostly | γ xx | γ yy | γ zz | γ volume |
| --- | --- | --- | --- | --- | --- | --- |
| 4 | 1.75 | Sm 35% | −0.16 | −1.12 | −0.39 | −0.55 |
| 5 | 1.95 | Sm 52% | 0.84 | 0.22 | −1.71 | −0.22 |
| 6 | 2.14 | F 39% | −1.63 | −2.46 | −0.39 | −1.49 |
| 7 | 2.22 | F 48% | 1.45 | 0.50 | 0.01 | 0.65 |
| 8 | 2.43 | F 66% | 1.68 | 1.26 | −1.24 | 0.57 |
| 9 | 2.76 | F 71% | 0.76 | 0.43 | 0.92 | 0.70 |
| 10 | 2.80 | F 79% | 0.35 | 0.46 | 0.96 | 0.59 |
| 11 | 2.87 | F 90% | 1.17 | −0.09 | 0.52 | 0.53 |
| 12 | 3.25 | F 77% | 0.02 | 0.50 | 1.51 | 0.68 |
| 13 | 3.49 | F 70% | 0.80 | 0.76 | 0.12 | 0.56 |
| 14 | 3.57 | F 69% | 1.10 | 0.64 | 0.93 | 0.89 |
| 15 | 3.74 | F 89% | −0.13 | 0.08 | −0.27 | −0.11 |
| 16 | 3.79 | F 54% | 1.60 | 0.36 | 0.97 | 0.98 |
| 17 | 3.89 | F 61% | 0.26 | 0.24 | 0.71 | 0.40 |
| 18 | 3.99 | F 54% | 1.33 | −0.24 | −0.77 | 0.11 |
| 19 | 4.18 | F 79% | 0.79 | 0.13 | 0.39 | 0.44 |
| 20 | 4.26 | F 73% | −0.08 | 0.77 | 0.58 | 0.42 |
| 21 | 4.42 | F 64% | 0.33 | 0.28 | 0.50 | 0.37 |
| 22 | 4.53 | F 83% | 0.02 | −0.16 | 1.28 | 0.38 |
| 23 | 4.59 | F 82% | 1.27 | 0.57 | 0.22 | 0.69 |
| 24 | 4.81 | F 75% | 0.81 | 1.08 | 0.52 | 0.80 |
| 25 | 5.03 | F 59% | 0.32 | 0.15 | 0.25 | 0.24 |
| 26 | 5.11 | F 82% | 0.05 | 0.24 | 0.19 | 0.16 |
| 27 | 5.14 | F 93% | 0.49 | 0.93 | 0.97 | 0.80 |
| 28 | 5.27 | F 82% | −0.11 | −0.22 | 1.15 | 0.27 |
| 29 | 5.39 | F 90% | 0.86 | −0.16 | −0.29 | 0.14 |
| 30 | 5.51 | Sm 47% | 0.30 | 0.28 | 0.81 | 0.46 |
| 31 | 5.58 | F 88% | 0.72 | 0.26 | 0.34 | 0.44 |
| 32 | 5.69 | F 77% | 0.12 | −0.53 | 0.28 | −0.04 |
| 33 | 5.76 | F 80% | 0.79 | 0.26 | 0.29 | 0.45 |
| 34 | 5.85 | F 75% | −0.20 | 0.43 | 0.08 | 0.10 |
| 35 | 6.04 | F 86% | 1.76 | 1.66 | 1.42 | 1.61 |
| 36 | 6.06 | F 85% | 0.04 | 0.90 | 0.26 | 0.40 |
| 37 | 6.31 | F 83% | 1.08 | 1.14 | 0.30 | 0.84 |
| 38 | 6.41 | F 85% | 1.73 | 1.44 | 1.61 | 1.59 |
| 39 | 6.49 | F 87% | 1.17 | 1.00 | 1.32 | 1.16 |
| 40 | 6.83 | F 78% | 0.67 | 0.08 | 0.55 | 0.43 |
| 41 | 6.84 | F 77% | 1.18 | 1.04 | 0.94 | 1.05 |
| 42 | 7.05 | F 78% | 0.56 | 0.65 | 0.74 | 0.65 |
| 43 | 7.37 | F 85% | 1.22 | 0.88 | 1.41 | 1.17 |
| 44 | 7.45 | F 92% | 0.95 | 0.71 | 2.27 | 1.31 |
| 45 | 7.56 | F 91% | 0.65 | 0.82 | 0.31 | 0.59 |
| 46 | 7.68 | F 86% | 0.95 | 1.63 | 1.27 | 1.28 |
| 47 | 7.87 | F 87% | 0.99 | 1.14 | 1.36 | 1.16 |
| 48 | 7.91 | F 94% | 1.06 | 1.17 | 0.25 | 0.83 |
| 49 | 8.03 | F 82% | 1.33 | 1.33 | 0.84 | 1.17 |
| 50 | 8.16 | F 90% | 0.75 | 0.55 | 1.85 | 1.05 |
| 51 | 8.38 | F 91% | 1.01 | 0.57 | 1.73 | 1.10 |
| 52 | 8.53 | F 89% | 0.85 | 0.54 | 1.15 | 0.85 |
| 53 | 8.55 | F 92% | 1.22 | 1.23 | 0.59 | 1.01 |
| 54 | 8.90 | F 74% | 1.13 | 1.72 | 1.50 | 1.45 |
| 55 | 8.95 | F 89% | 1.11 | 1.12 | 0.14 | 0.79 |
| 56 | 9.31 | F 58% | 1.37 | 1.00 | 1.14 | 1.17 |
| 57 | 9.32 | F 83% | 0.74 | 0.93 | 2.25 | 1.30 |
| 58 | 9.59 | F 51% | 0.87 | 0.87 | 1.38 | 1.04 |
| 59 | 9.64 | F 58% | 0.67 | 1.12 | 1.03 | 0.94 |
| 60 | 9.85 | F 55% | 0.83 | 0.79 | 0.92 | 0.85 |
| 61 | 10.15 | F 72% | 0.38 | 0.80 | 1.85 | 1.01 |
| 62 | 10.48 | F 62% | 1.14 | 1.11 | 0.96 | 1.07 |
| 63 | 10.53 | F 71% | 0.68 | 1.60 | 0.99 | 1.09 |
| 64 | 10.77 | F 71% | 0.66 | 1.13 | 0.64 | 0.81 |
| 65 | 10.97 | F 47% | 0.47 | 1.56 | 0.27 | 0.76 |
| 66 | 11.27 | F 53% | 0.83 | 1.39 | 0.47 | 0.89 |
| 67 | 11.47 | F 49% | 1.02 | 0.92 | 1.12 | 1.02 |
| 68 | 11.98 | F 72% | 0.71 | 0.78 | 0.37 | 0.62 |
| 69 | 12.21 | F 59% | 0.68 | 0.85 | 0.70 | 0.74 |
| 70 | 12.69 | F 75% | 0.58 | 0.54 | 0.80 | 0.64 |
| 71 | 12.79 | F 88% | 0.58 | 0.77 | 2.52 | 1.29 |
| 72 | 12.83 | F 78% | 0.98 | 1.43 | 0.11 | 0.84 |
| 73 | 13.21 | F 59% | 0.83 | 0.64 | 0.45 | 0.64 |
| 74 | 13.22 | F 79% | 0.83 | 0.64 | 0.45 | 0.64 |
| 75 | 13.35 | F 73% | 0.86 | 1.03 | 0.27 | 0.72 |
| 76 | 13.65 | Sc 50% | 0.16 | 0.16 | 1.11 | 0.47 |
| 77 | 13.98 | F 76% | 0.79 | 0.63 | 0.48 | 0.63 |
| 78 | 14.01 | F 83% | 1.16 | 2.10 | −0.13 | 1.04 |
| 79 | 14.21 | F 93% | 0.48 | 1.01 | 0.76 | 0.75 |
| 80 | 14.31 | F 79% | −0.64 | −1.14 | 2.21 | 0.14 |
| 81 | 14.50 | F 88% | 1.30 | 0.61 | −0.20 | 0.57 |
| 82 | 14.66 | F 90% | 0.99 | 0.43 | −0.08 | 0.45 |
| 83 | 15.63 | F 87% | 0.68 | 0.63 | 0.58 | 0.63 |
| 84 | 15.95 | F 89% | −0.36 | −0.44 | 1.47 | 0.22 |
| 85 | 16.51 | F 81% | 0.77 | 0.92 | 0.23 | 0.64 |
| 86 | 16.57 | F 82% | 0.59 | 0.69 | 0.39 | 0.56 |
| 87 | 18.01 | F 91% | 0.16 | 0.16 | 0.37 | 0.23 |
| 88 | 18.11 | F 91% | 0.58 | 0.56 | −0.13 | 0.34 |
| 89 | 18.49 | F 75% | 0.36 | 0.59 | −0.10 | 0.28 |
| 90 | 18.68 | F 96% | 0.14 | 0.00 | 0.06 | 0.06 |

Over the whole mesh, with the branches numbered by frequency at each wave vector:

| Branch | Range (THz) | Mean γ | Its standard deviation | Heat capacity at 300 K (k) | Mostly |
| --- | --- | --- | --- | --- | --- |
| 1 | 0.30 to 2.13 | −0.51 | 0.46 | 0.995 | F 35% |
| 2 | 0.44 to 2.20 | −0.20 | 0.38 | 0.994 | F 38% |
| 3 | 0.58 to 2.41 | 0.01 | 0.34 | 0.992 | F 38% |
| 4 | 1.55 to 2.50 | 0.04 | 0.24 | 0.991 | F 39% |
| 5 | 1.92 to 2.58 | 0.11 | 0.36 | 0.989 | F 40% |
| 6 | 2.12 to 2.68 | 0.11 | 0.43 | 0.988 | F 45% |
| 7 | 2.20 to 2.80 | 0.27 | 0.38 | 0.986 | F 50% |
| 8 | 2.33 to 2.87 | 0.16 | 0.31 | 0.985 | F 53% |
| 9 | 2.53 to 3.05 | 0.32 | 0.31 | 0.983 | F 61% |
| 10 | 2.61 to 3.10 | 0.25 | 0.29 | 0.981 | F 60% |
| 11 | 2.91 to 3.38 | 0.30 | 0.29 | 0.979 | F 65% |
| 12 | 3.16 to 3.45 | 0.35 | 0.21 | 0.978 | F 70% |
| 13 | 3.26 to 3.55 | 0.46 | 0.28 | 0.976 | F 72% |
| 14 | 3.37 to 3.62 | 0.41 | 0.35 | 0.974 | F 74% |
| 15 | 3.50 to 3.77 | 0.38 | 0.23 | 0.972 | F 72% |
| 16 | 3.65 to 3.86 | 0.29 | 0.20 | 0.971 | F 72% |
| 17 | 3.80 to 3.97 | 0.28 | 0.21 | 0.968 | F 74% |
| 18 | 3.86 to 4.12 | 0.34 | 0.19 | 0.967 | F 74% |
| 19 | 3.93 to 4.25 | 0.39 | 0.21 | 0.965 | F 74% |
| 20 | 3.99 to 4.40 | 0.39 | 0.16 | 0.963 | F 75% |
| 21 | 4.25 to 4.44 | 0.33 | 0.22 | 0.961 | F 70% |
| 22 | 4.31 to 4.62 | 0.31 | 0.21 | 0.959 | F 71% |
| 23 | 4.49 to 4.79 | 0.34 | 0.14 | 0.956 | F 75% |
| 24 | 4.56 to 4.90 | 0.32 | 0.20 | 0.953 | F 73% |
| 25 | 4.73 to 5.08 | 0.21 | 0.17 | 0.951 | F 76% |
| 26 | 4.81 to 5.14 | 0.31 | 0.17 | 0.948 | F 75% |
| 27 | 4.98 to 5.30 | 0.32 | 0.17 | 0.946 | F 77% |
| 28 | 5.11 to 5.35 | 0.35 | 0.15 | 0.944 | F 74% |
| 29 | 5.22 to 5.51 | 0.46 | 0.16 | 0.940 | F 78% |
| 30 | 5.29 to 5.60 | 0.35 | 0.15 | 0.938 | F 78% |
| 31 | 5.49 to 5.79 | 0.45 | 0.16 | 0.935 | F 80% |
| 32 | 5.63 to 5.89 | 0.39 | 0.16 | 0.932 | F 80% |
| 33 | 5.71 to 6.11 | 0.51 | 0.18 | 0.929 | F 81% |
| 34 | 5.80 to 6.20 | 0.64 | 0.21 | 0.926 | F 83% |
| 35 | 5.99 to 6.27 | 0.81 | 0.18 | 0.923 | F 83% |
| 36 | 6.08 to 6.43 | 0.87 | 0.19 | 0.920 | F 83% |
| 37 | 6.29 to 6.65 | 0.85 | 0.22 | 0.916 | F 84% |
| 38 | 6.38 to 6.71 | 0.80 | 0.15 | 0.913 | F 85% |
| 39 | 6.49 to 6.89 | 0.83 | 0.16 | 0.910 | F 85% |
| 40 | 6.64 to 6.96 | 0.90 | 0.17 | 0.907 | F 85% |
| 41 | 6.73 to 7.11 | 0.99 | 0.18 | 0.903 | F 83% |
| 42 | 6.94 to 7.28 | 1.01 | 0.17 | 0.898 | F 84% |
| 43 | 7.01 to 7.41 | 1.06 | 0.11 | 0.895 | F 85% |
| 44 | 7.14 to 7.51 | 0.97 | 0.12 | 0.891 | F 86% |
| 45 | 7.39 to 7.70 | 1.03 | 0.10 | 0.887 | F 88% |
| 46 | 7.53 to 7.83 | 1.05 | 0.11 | 0.883 | F 86% |
| 47 | 7.75 to 8.03 | 1.12 | 0.11 | 0.878 | F 87% |
| 48 | 7.85 to 8.08 | 1.10 | 0.11 | 0.875 | F 88% |
| 49 | 7.98 to 8.24 | 1.06 | 0.10 | 0.871 | F 88% |
| 50 | 8.07 to 8.46 | 1.08 | 0.12 | 0.867 | F 86% |
| 51 | 8.29 to 8.60 | 1.08 | 0.09 | 0.861 | F 88% |
| 52 | 8.37 to 8.73 | 1.02 | 0.10 | 0.858 | F 88% |
| 53 | 8.55 to 8.81 | 1.05 | 0.13 | 0.854 | F 87% |
| 54 | 8.61 to 8.98 | 1.21 | 0.15 | 0.850 | F 81% |
| 55 | 8.84 to 9.25 | 1.04 | 0.13 | 0.842 | F 75% |
| 56 | 8.96 to 9.50 | 1.12 | 0.12 | 0.835 | F 80% |
| 57 | 9.33 to 9.64 | 1.09 | 0.18 | 0.828 | F 64% |
| 58 | 9.57 to 9.96 | 0.95 | 0.15 | 0.820 | F 60% |
| 59 | 9.69 to 10.17 | 0.92 | 0.12 | 0.815 | F 57% |
| 60 | 9.84 to 10.27 | 0.99 | 0.16 | 0.809 | F 61% |
| 61 | 10.04 to 10.42 | 0.94 | 0.11 | 0.804 | F 65% |
| 62 | 10.25 to 10.58 | 0.93 | 0.09 | 0.798 | F 61% |
| 63 | 10.45 to 11.04 | 0.84 | 0.10 | 0.786 | F 61% |
| 64 | 10.71 to 11.11 | 0.80 | 0.05 | 0.781 | F 61% |
| 65 | 10.81 to 11.46 | 0.79 | 0.07 | 0.775 | F 60% |
| 66 | 10.93 to 11.59 | 0.83 | 0.11 | 0.768 | F 58% |
| 67 | 11.45 to 11.93 | 0.86 | 0.15 | 0.753 | F 65% |
| 68 | 11.52 to 12.22 | 0.83 | 0.13 | 0.744 | F 67% |
| 69 | 12.07 to 12.55 | 0.75 | 0.06 | 0.734 | F 67% |
| 70 | 12.16 to 12.82 | 0.75 | 0.13 | 0.725 | F 68% |
| 71 | 12.34 to 12.92 | 0.91 | 0.17 | 0.719 | F 76% |
| 72 | 12.43 to 13.13 | 0.78 | 0.11 | 0.715 | F 71% |
| 73 | 13.01 to 13.32 | 0.76 | 0.13 | 0.700 | F 67% |
| 74 | 13.17 to 13.40 | 0.79 | 0.08 | 0.696 | F 69% |
| 75 | 13.33 to 13.94 | 0.74 | 0.09 | 0.686 | F 72% |
| 76 | 13.38 to 14.02 | 0.68 | 0.06 | 0.679 | F 74% |
| 77 | 13.89 to 14.16 | 0.70 | 0.11 | 0.667 | F 81% |
| 78 | 14.05 to 14.26 | 0.76 | 0.14 | 0.663 | F 83% |
| 79 | 14.23 to 14.44 | 0.57 | 0.17 | 0.658 | F 84% |
| 80 | 14.28 to 14.49 | 0.67 | 0.14 | 0.654 | F 83% |
| 81 | 14.47 to 14.88 | 0.36 | 0.08 | 0.644 | F 87% |
| 82 | 14.74 to 15.63 | 0.39 | 0.12 | 0.624 | F 86% |
| 83 | 15.56 to 16.03 | 0.53 | 0.10 | 0.604 | F 84% |
| 84 | 15.85 to 16.31 | 0.50 | 0.12 | 0.594 | F 83% |
| 85 | 16.33 to 17.13 | 0.54 | 0.04 | 0.573 | F 80% |
| 86 | 16.61 to 17.76 | 0.53 | 0.04 | 0.558 | F 78% |
| 87 | 17.56 to 18.55 | 0.23 | 0.05 | 0.519 | F 90% |
| 88 | 17.90 to 18.67 | 0.20 | 0.04 | 0.513 | F 88% |
| 89 | 18.36 to 18.82 | 0.19 | 0.06 | 0.503 | F 87% |
| 90 | 18.52 to 19.12 | 0.22 | 0.06 | 0.495 | F 83% |

#### Expansion to first order

Warming at a fixed cell builds up a thermal pressure, positive in compression, whose slope with temperature is Σ c·γᵢ/V over the modes, where c is a mode's heat capacity. Letting the cell yield turns that into α = S·Σ c·γ/V. At 300 K, Cv = 2.5219 k per atom and V = 13.689 Å³ per atom, so Cv/V = 2.5435 MPa/K.

| Direction | γ, weighted by heat capacity | Thermal pressure's slope (MPa/K) | α (10⁻⁶/K) |
| --- | --- | --- | --- |
| xx | 0.606 | 1.542 | 12.13 |
| yy | 0.591 | 1.504 | 12.35 |
| zz | 0.596 | 1.516 | 10.86 |
| yz | 0.000 | 0.000 | 0.00 |
| xz | 0.007 | 0.017 | −12.67 |
| xy | 0.000 | 0.000 | 0.00 |

The first three add up to a volume coefficient of 35.3×10⁻⁶/K, and the shears are engineering strains. The tensor's principal values are 5.1, 12.4, 17.9×10⁻⁶/K. Zero-point motion alone swells the static cell by 0.91% in volume. The heat capacity at constant pressure adds T·V·α·C·α, which is 0.0159 k per atom at 300 K.

| T (K) | γ = αBV/Cv | α along a (10⁻⁶/K) | along b | along c | α volume | Volume over the static one (%) | Cp (J/(K mol of atoms)) |
| --- | --- | --- | --- | --- | --- | --- | --- |
| 30 | 0.132 | 0.71 | −0.06 | 0.00 | 0.54 | 0.907 | 1.433 |
| 40 | 0.210 | 1.33 | 0.15 | 0.27 | 1.56 | 0.908 | 2.629 |
| 50 | 0.275 | 2.05 | 0.56 | 0.73 | 3.06 | 0.910 | 3.931 |
| 75 | 0.403 | 4.05 | 2.21 | 2.46 | 8.20 | 0.924 | 7.187 |
| 100 | 0.483 | 5.92 | 4.20 | 4.42 | 13.83 | 0.952 | 10.113 |
| 125 | 0.530 | 7.46 | 6.07 | 6.20 | 18.90 | 0.993 | 12.604 |
| 150 | 0.557 | 8.68 | 7.65 | 7.66 | 23.09 | 1.045 | 14.669 |
| 200 | 0.582 | 10.38 | 9.95 | 9.73 | 29.10 | 1.177 | 17.726 |
| 250 | 0.591 | 11.44 | 11.41 | 11.02 | 32.89 | 1.333 | 19.744 |
| 300 | 0.595 | 12.12 | 12.35 | 11.85 | 35.34 | 1.504 | 21.100 |
| 350 | 0.597 | 12.58 | 12.98 | 12.39 | 36.97 | 1.685 | 22.041 |
| 400 | 0.598 | 12.90 | 13.42 | 12.77 | 38.11 | 1.873 | 22.715 |
| 450 | 0.598 | 13.13 | 13.73 | 13.05 | 38.93 | 2.065 | 23.214 |
| 500 | 0.599 | 13.30 | 13.96 | 13.25 | 39.54 | 2.262 | 23.595 |
| 600 | 0.599 | 13.53 | 14.28 | 13.52 | 40.35 | 2.661 | 24.134 |
| 700 | 0.599 | 13.67 | 14.47 | 13.69 | 40.86 | 3.068 | 24.496 |
| 800 | 0.599 | 13.77 | 14.60 | 13.80 | 41.19 | 3.478 | 24.759 |
| 900 | 0.599 | 13.83 | 14.68 | 13.87 | 41.42 | 3.891 | 24.961 |
| 1000 | 0.599 | 13.88 | 14.75 | 13.93 | 41.59 | 4.306 | 25.125 |

Under 30 K the mesh is too coarse for the few modes that count.

#### The quasi-harmonic approximation over volume

At each of these volumes the cell's shape and the atoms were relaxed in the static potential, and the phonons were calculated again. Energies are in meV per atom, the static one being measured from the static minimum.

| Change (%) | Volume (Å³/atom) | Static energy | Static pressure (GPa) | Lowest mode (THz) | Mean (THz) | Phonons' free energy at 0 K | 300 K | 600 K | 900 K | In the fit |
| --- | --- | --- | --- | --- | --- | --- | --- | --- | --- | --- |
| −3.5 | 13.210 | 2.39 | 1.653 | 0.29 | 8.610 | 53.41 | 18.89 | −81.11 | −219.26 | yes |
| −2.0 | 13.415 | 0.76 | 0.903 | 0.30 | 8.524 | 52.88 | 18.03 | −82.62 | −221.46 | yes |
| −1.0 | 13.552 | 0.19 | 0.439 | 0.30 | 8.468 | 52.53 | 17.47 | −83.60 | −222.91 | yes |
| 0.0 | 13.689 | 0.00 | 0.000 | 0.30 | 8.415 | 52.20 | 16.92 | −84.57 | −224.32 | yes |
| 1.0 | 13.826 | 0.18 | −0.418 | 0.30 | 8.361 | 51.87 | 16.37 | −85.55 | −225.74 | yes |
| 2.0 | 13.963 | 0.71 | −0.816 | 0.30 | 8.309 | 51.55 | 15.82 | −86.52 | −227.17 | yes |
| 3.5 | 14.168 | 2.12 | −1.384 | 0.30 | 8.233 | 51.07 | 15.01 | −87.96 | −229.28 | yes |
| 5.0 | 14.373 | 4.24 | −1.921 | 0.30 | 8.157 | 50.60 | 14.19 | −89.43 | −231.44 | yes |
| 7.0 | 14.647 | 8.10 | −2.584 | 0.29 | 8.057 | 49.98 | 13.07 | −91.45 | −234.40 | yes |
| 9.5 | 14.989 | 14.40 | −3.276 | 0.27 | 7.942 | 49.27 | 11.61 | −94.12 | −238.34 | yes |

The static energy is fitted by a third-order Birch–Murnaghan curve, which gives the calculated pressures within 0.04 GPa, and the phonons' free energy by a parabola, which misses it at 300 K by at most 0.031 meV per atom. Their sum F is least at the equilibrium volume. There B = V·∂²F/∂V², α = (∂s/∂V)/B with s the entropy, and Cp = Cv + T·V·B·α².

| T (K) | Volume (Å³/atom) | B (GPa) | α volume (10⁻⁶/K) | The same to first order | Cp (J/(K mol of atoms)) |
| --- | --- | --- | --- | --- | --- |
| 0 | 13.8152 | 42.3 | 0.0 | 0.0 | 0.000 |
| 50 | 13.8156 | 42.2 | 3.5 | 3.1 | 3.957 |
| 75 | 13.8178 | 42.1 | 8.9 | 8.2 | 7.243 |
| 100 | 13.8218 | 42.0 | 14.7 | 13.8 | 10.188 |
| 125 | 13.8276 | 41.8 | 20.0 | 18.9 | 12.688 |
| 150 | 13.8356 | 41.6 | 24.4 | 23.1 | 14.757 |
| 200 | 13.8548 | 41.3 | 30.9 | 29.1 | 17.812 |
| 250 | 13.8779 | 40.9 | 35.2 | 32.9 | 19.827 |
| 300 | 13.9033 | 40.5 | 38.1 | 35.3 | 21.181 |
| 350 | 13.9304 | 40.1 | 40.3 | 37.0 | 22.121 |
| 400 | 13.9593 | 39.7 | 42.0 | 38.1 | 22.797 |
| 450 | 13.9891 | 39.3 | 43.4 | 38.9 | 23.301 |
| 500 | 14.0198 | 38.9 | 44.6 | 39.5 | 23.689 |
| 600 | 14.0839 | 38.1 | 46.6 | 40.4 | 24.247 |
| 700 | 14.1511 | 37.2 | 48.5 | 40.9 | 24.636 |
| 800 | 14.2213 | 36.3 | 50.2 | 41.2 | 24.935 |
| 900 | 14.2939 | 35.5 | 52.0 | 41.4 | 25.181 |
| 1000 | 14.3699 | 34.6 | 53.7 | 41.6 | 25.400 |

#### Error bars

The first-order calculation was repeated with a supercell of 1290 atoms, a mesh of 8×6×4 and strains of ±1.0%. Its lowest mode is 0.38 THz. At 300 K the two runs give the following.

| Run | α along a (10⁻⁶/K) | along b | along c | α volume | γ = αBV/Cv | Static B (GPa) | Cp (J/(K mol of atoms)) | Entropy (J/(K mol of atoms)) |
| --- | --- | --- | --- | --- | --- | --- | --- | --- |
| Main | 12.12 | 12.35 | 11.85 | 35.34 | 0.60 | 42.84 | 21.10 | 24.06 |
| Repeated | 12.36 | 12.12 | 11.76 | 35.26 | 0.59 | 42.85 | 21.10 | 24.06 |

The fit over volume was repeated without an outer volume.

| Fit | B (GPa) | α volume (10⁻⁶/K) |
| --- | --- | --- |
| All volumes | 40.52 | 38.12 |
| Without the smallest | 40.27 | 37.87 |
| Without the largest | 40.86 | 37.61 |

| Value | Source | Arithmetic | Change |
| --- | --- | --- | --- |
| Volume expansion, first order (10⁻⁶/K) | supercell, mesh and strain | 35.26 − 35.34 | −0.08 |
| Volume expansion, first order (10⁻⁶/K) | the two theories | 38.12 − 35.34 | 2.78 |
| Volume expansion, quasi-harmonic over volume (10⁻⁶/K) | the two theories | 35.34 − 38.12 | −2.78 |
| Volume expansion, quasi-harmonic over volume (10⁻⁶/K) | the fit's range | 37.61 − 38.12 | −0.51 |
| Grüneisen parameter, αBV/Cv | supercell, mesh and strain | 0.59 − 0.60 | −0.01 |
| Grüneisen parameter, αBV/Cv | the two theories | 2.78 × 0.0168, which is BV/Cv in 10⁶ K | 0.05 |
| Cp (J/(K mol of atoms)) | supercell, mesh and strain | 21.10 − 21.10 | 0.00 |
| Cp (J/(K mol of atoms)) | the expansion's bar | 2 × 2.78/35.34 × 0.13, which is Cp − Cv | 0.02 |
| Vibrational entropy (J/(K mol of atoms)) | supercell, mesh and strain | 24.06 − 24.06 | 0.00 |
| Static bulk modulus (GPa) | supercell, mesh and strain | 42.85 − 42.84 | 0.01 |
| Bulk modulus, quasi-harmonic over volume (GPa) | the fit's range | 40.86 − 40.52 | 0.34 |

A value's bar is the root of the sum of the squares of its changes, and at least one in the last place that is printed.

### The polymorph's values

| At 300 K | Value | Error bar | The bar covers | Spread among orderings |
| --- | --- | --- | --- | --- |
| Volume expansion, first order (10⁻⁶/K) | 35.8 | ±3.4 | supercell, mesh and strain; the two theories | 0.2 |
| Volume expansion, quasi-harmonic over volume (10⁻⁶/K) | 39.2 | ±3.4 | the two theories; the fit's range | 0.5 |
| Grüneisen parameter, αBV/Cv | 0.60 | ±0.05 | supercell, mesh and strain; the two theories | 0.00 |
| Cp (J/(K mol of atoms)) | 21.10 | ±0.03 | supercell, mesh and strain; the expansion's bar | 0.00 |
| Vibrational entropy (J/(K mol of atoms)) | 24.06 | ±0.01 | supercell, mesh and strain | 0.00 |
| Static bulk modulus (GPa) | 42.6 | ±0.1 | supercell, mesh and strain | 0.1 |
| Bulk modulus, quasi-harmonic over volume (GPa) | 40.0 | ±0.3 | the fit's range | 0.2 |
| Cp (J/(g K)) | 0.582 | ±0.001 | supercell, mesh and strain; the expansion's bar | 0.000 |
| Debye temperature of the hot limit, from the mean square frequency (K) | 594 | not calculated | nothing | 0 |

The linear expansion of ordering F3-4 at 300 K, to first order and in 10⁻⁶/K, is:

| Run | Along a | Along b | Along c | Least principal value | Middle | Greatest |
| --- | --- | --- | --- | --- | --- | --- |
| Main | 11.9 | 12.1 | 12.7 | 5.4 | 12.4 | 18.0 |
| Repeated with other settings | 11.9 | 12.1 | 12.7 | 5.5 | 12.3 | 18.1 |

As a test, six supercells were drawn from the harmonic phonons' own distribution of displacements, with zero-point motion. This is the rms force that the harmonic constants miss in them, as a share of the whole, at the first of 100, 300 and 600 K where it passes 40%. The test's supercell is smaller than the phonons', and has harmonic constants of its own. A large share need not shift an element's mean frequency much.

| T (K) | All atoms of ordering F3-4 | F | Mg | Sc | In | Sm |
| --- | --- | --- | --- | --- | --- | --- |
| 600 | 36% | 35% | 44% | 32% | 36% | 35% |

| T (K) | All atoms of ordering F3-15 | F | Mg | Sc | In | Sm |
| --- | --- | --- | --- | --- | --- | --- |
| 600 | 36% | 34% | 41% | 36% | 38% | 37% |

| T (K) | All atoms of ordering F3-1 | F | Mg | Sc | In | Sm |
| --- | --- | --- | --- | --- | --- | --- |
| 600 | 35% | 34% | 42% | 34% | 34% | 37% |

Each error bar is the weighted mean of the orderings' own. No bar covers anharmonicity beyond the quasi-harmonic level or the functional's error. With the force constants interpolated between the supercell's own wave vectors, ordering F3-15 has imaginary modes down to 0.61i THz, which are left out of any sum that meets them. At q = (−1/6, 1/6, 0) in the conventional cell's reciprocal axes, interpolation gives 0.61i THz, and a supercell that holds that wave vector gives 0.47 THz. So that mode is an artefact of the interpolation. False softness tends to overstate the atoms' thermal motion, and makes other values that hang on the lowest modes less sure. For Mg in ordering F3-4 44% of the rms force isn't harmonic at 600 K, so that element's motion is rough from there. For Mg in ordering F3-15 41% of the rms force isn't harmonic at 600 K, so that element's motion is rough from there. For Mg in ordering F3-1 42% of the rms force isn't harmonic at 600 K, so that element's motion is rough from there. No separate long-range electric term is added to the phonons, so the splitting of longitudinal from transverse optical modes is missing at Γ and rough near it. Values above room temperature assume that the phase survives.

## Thermal conductivity of the lattice of polymorph F3

The phonons here are calculated in the learned interatomic potential that was used for the structure search.

Phonons carry heat in two ways. Each mode travels as a particle until it is scattered, which gives κ = Σ c·v·v·τ/V from its heat capacity c, group velocity v and lifetime τ. Where branches lie closer together than their widths, heat also passes between them like a wave. That second part, the coherence, comes from the terms of the Green–Kubo formula that join two different branches at one wave vector, each weighted by a Lorentzian of their difference in frequency with the sum of their widths. It is negligible in simple crystals, but its share grows with temperature, and it can dominate in large or soft cells. Both need the modes' widths, and so the cubic part of the energy.

Polymorph F3 is an ensemble of orderings. The values are for ordering F3-4 (P1, 60 atoms), ordering F3-15 (P1, 60 atoms) and ordering F3-1 (Pc, 30 atoms), which stand for 53%, 35% and 8% of its weight at 300 K, each for itself and for any uncalculated orderings that are assigned to it. Its values are their averages with those weights, scaled to add up to one, at every temperature, and a spread is their weighted standard deviation. Each is a periodic ordering, so disorder within a crystal isn't included.

### Ordering F3-4

The structure (60 atoms in the primitive cell) is at rest in the potential, and its harmonic constants come from a supercell of 3180 atoms.

#### How anharmonic it is

Six supercells were drawn at each temperature from the harmonic phonons' own distribution of displacements, with zero-point motion and without modes under 0.3 THz. The measure is the rms of the force that the harmonic constants miss, over the rms of the whole force. The test's supercell is smaller than the phonons', and has harmonic constants of its own. Perturbation theory is taken here to be rough where that passes 0.4.

| T (K) | All atoms | F | Mg | Sc | In | Sm |
| --- | --- | --- | --- | --- | --- | --- |
| 100 | 0.200 | 0.189 | 0.253 | 0.202 | 0.211 | 0.184 |
| 300 | 0.250 | 0.238 | 0.283 | 0.251 | 0.279 | 0.240 |
| 600 | 0.355 | 0.346 | 0.438 | 0.319 | 0.357 | 0.350 |

#### Third-order force constants

Each atom of the primitive cell was moved by ±0.03 Å along each axis, together with each atom within 5.33 Å of it, in a supercell of 180 atoms. That took 103,176 supercells. From the force F on a third atom, Φ = −[F(+,+) − F(+,−) − F(−,+) + F(−,−)]/(4h²), where h is the step. The constants were kept for the 66,660 ordered sets of three atoms, the first in the primitive cell, that all lie within that range of one another. They should not depend on the order of the three, and averaging over the orders changed them by 0.50%. They should also sum to zero over any one atom, since moving the whole crystal costs nothing. The cut-off breaks that rule slightly, and restoring it changed them by 1.00%.

#### Widths

A mode decays into two others, or merges with one, at a rate given by the golden rule, and its width is that rate over 2π. The sum runs over a mesh of 80 wave vectors, of which 42 are distinct, with tetrahedra for the conservation of energy. Natural isotopes add a width that doesn't depend on temperature. Widths here are full widths in THz, and a lifetime is τ = 1/(2π × width). These are the optical modes at Γ. The rule fails for a mode that is wider than its frequency, and overstates the isotopes' width in a flat branch. No separate long-range electric term is added to the phonons, so the splitting of longitudinal from transverse optical modes is missing at Γ and rough near it.

| Mode | THz | Width at 100 K | 300 K | 600 K | From isotopes | Lifetime at 300 K (ps) |
| --- | --- | --- | --- | --- | --- | --- |
| 4 | 1.74 | 0.0063 | 0.0278 | 0.0585 | 0.0001 | 5.70 |
| 5 | 1.90 | 0.0074 | 0.0343 | 0.0730 | 0.0003 | 4.59 |
| 6 | 1.97 | 0.0068 | 0.0315 | 0.0670 | 0.0003 | 5.00 |
| 7 | 2.05 | 0.0077 | 0.0330 | 0.0691 | 0.0001 | 4.82 |
| 8 | 2.16 | 0.0086 | 0.0406 | 0.0864 | 0.0006 | 3.87 |
| 9 | 2.22 | 0.0105 | 0.0491 | 0.1044 | 0.0003 | 3.22 |
| 10 | 2.34 | 0.0094 | 0.0457 | 0.0981 | 0.0002 | 3.46 |
| 11 | 2.38 | 0.0104 | 0.0506 | 0.1082 | 0.0005 | 3.11 |
| 12 | 2.46 | 0.0132 | 0.0615 | 0.1304 | 0.0003 | 2.58 |
| 13 | 2.60 | 0.0133 | 0.0614 | 0.1296 | 0.0002 | 2.58 |
| 14 | 2.64 | 0.0148 | 0.0703 | 0.1493 | 0.0001 | 2.26 |
| 15 | 2.76 | 0.0178 | 0.0805 | 0.1700 | 0.0001 | 1.97 |
| 16 | 2.78 | 0.0206 | 0.0923 | 0.1941 | 0.0001 | 1.72 |
| 17 | 2.80 | 0.0180 | 0.0832 | 0.1762 | 0.0001 | 1.91 |
| 18 | 2.86 | 0.0158 | 0.0778 | 0.1666 | 0.0001 | 2.04 |
| 19 | 2.90 | 0.0150 | 0.0681 | 0.1439 | 0.0002 | 2.33 |
| 20 | 2.97 | 0.0160 | 0.0728 | 0.1540 | 0.0001 | 2.18 |
| 21 | 3.02 | 0.0180 | 0.0866 | 0.1848 | 0.0001 | 1.84 |
| 22 | 3.29 | 0.0187 | 0.0865 | 0.1834 | 0.0002 | 1.83 |
| 23 | 3.43 | 0.0139 | 0.0656 | 0.1396 | 0.0002 | 2.42 |
| 24 | 3.47 | 0.0166 | 0.0797 | 0.1703 | 0.0002 | 1.99 |
| 25 | 3.50 | 0.0147 | 0.0693 | 0.1475 | 0.0001 | 2.29 |
| 26 | 3.57 | 0.0194 | 0.0857 | 0.1809 | 0.0001 | 1.86 |
| 27 | 3.62 | 0.0152 | 0.0720 | 0.1537 | 0.0004 | 2.20 |
| 28 | 3.65 | 0.0152 | 0.0731 | 0.1562 | 0.0004 | 2.17 |
| 29 | 3.68 | 0.0173 | 0.0796 | 0.1693 | 0.0003 | 1.99 |
| 30 | 3.69 | 0.0159 | 0.0753 | 0.1615 | 0.0003 | 2.10 |
| 31 | 3.71 | 0.0147 | 0.0699 | 0.1495 | 0.0004 | 2.27 |
| 32 | 3.80 | 0.0229 | 0.1002 | 0.2116 | 0.0003 | 1.58 |
| 33 | 3.82 | 0.0264 | 0.1262 | 0.2706 | 0.0003 | 1.26 |
| 34 | 3.86 | 0.0193 | 0.0913 | 0.1957 | 0.0001 | 1.74 |
| 35 | 3.96 | 0.0186 | 0.0898 | 0.1944 | 0.0003 | 1.77 |
| 36 | 3.99 | 0.0207 | 0.0936 | 0.1985 | 0.0001 | 1.70 |
| 37 | 4.03 | 0.0219 | 0.0980 | 0.2072 | 0.0001 | 1.62 |
| 38 | 4.06 | 0.0273 | 0.1140 | 0.2402 | 0.0002 | 1.39 |
| 39 | 4.18 | 0.0237 | 0.1054 | 0.2240 | 0.0002 | 1.51 |
| 40 | 4.23 | 0.0237 | 0.1054 | 0.2236 | 0.0000 | 1.51 |
| 41 | 4.30 | 0.0282 | 0.1256 | 0.2662 | 0.0003 | 1.26 |
| 42 | 4.30 | 0.0218 | 0.1008 | 0.2153 | 0.0007 | 1.57 |
| 43 | 4.38 | 0.0276 | 0.1153 | 0.2427 | 0.0008 | 1.37 |
| 44 | 4.50 | 0.0188 | 0.0860 | 0.1850 | 0.0004 | 1.84 |
| 45 | 4.54 | 0.0298 | 0.1303 | 0.2759 | 0.0001 | 1.22 |
| 46 | 4.58 | 0.0226 | 0.1019 | 0.2170 | 0.0006 | 1.55 |
| 47 | 4.63 | 0.0290 | 0.1187 | 0.2496 | 0.0001 | 1.34 |
| 48 | 4.74 | 0.0248 | 0.1075 | 0.2271 | 0.0001 | 1.48 |
| 49 | 4.83 | 0.0263 | 0.1134 | 0.2401 | 0.0002 | 1.40 |
| 50 | 4.90 | 0.0271 | 0.1151 | 0.2424 | 0.0002 | 1.38 |
| 51 | 5.02 | 0.0329 | 0.1288 | 0.2693 | 0.0004 | 1.23 |
| 52 | 5.05 | 0.0286 | 0.1199 | 0.2527 | 0.0007 | 1.32 |
| 53 | 5.12 | 0.0328 | 0.1322 | 0.2775 | 0.0001 | 1.20 |
| 54 | 5.15 | 0.0401 | 0.1543 | 0.3223 | 0.0002 | 1.03 |
| 55 | 5.20 | 0.0471 | 0.1763 | 0.3672 | 0.0002 | 0.902 |
| 56 | 5.31 | 0.0356 | 0.1387 | 0.2898 | 0.0001 | 1.15 |
| 57 | 5.35 | 0.0320 | 0.1350 | 0.2857 | 0.0002 | 1.18 |
| 58 | 5.49 | 0.0351 | 0.1418 | 0.2983 | 0.0005 | 1.12 |
| 59 | 5.52 | 0.0352 | 0.1401 | 0.2943 | 0.0003 | 1.13 |
| 60 | 5.56 | 0.0337 | 0.1335 | 0.2801 | 0.0005 | 1.19 |
| 61 | 5.61 | 0.0363 | 0.1432 | 0.3001 | 0.0005 | 1.11 |
| 62 | 5.64 | 0.0404 | 0.1519 | 0.3170 | 0.0000 | 1.05 |
| 63 | 5.66 | 0.0365 | 0.1398 | 0.2926 | 0.0001 | 1.14 |
| 64 | 5.82 | 0.0540 | 0.1945 | 0.4032 | 0.0001 | 0.818 |
| 65 | 5.85 | 0.0522 | 0.1891 | 0.3924 | 0.0001 | 0.841 |
| 66 | 5.89 | 0.0545 | 0.1947 | 0.4036 | 0.0001 | 0.817 |
| 67 | 6.04 | 0.0621 | 0.2187 | 0.4523 | 0.0001 | 0.727 |
| 68 | 6.09 | 0.0504 | 0.1825 | 0.3789 | 0.0002 | 0.871 |
| 69 | 6.11 | 0.0484 | 0.1752 | 0.3639 | 0.0001 | 0.908 |
| 70 | 6.15 | 0.0666 | 0.2231 | 0.4583 | 0.0002 | 0.713 |
| 71 | 6.22 | 0.0597 | 0.2142 | 0.4446 | 0.0001 | 0.743 |
| 72 | 6.35 | 0.0523 | 0.1848 | 0.3827 | 0.0003 | 0.860 |
| 73 | 6.39 | 0.0928 | 0.2960 | 0.6034 | 0.0003 | 0.537 |
| 74 | 6.46 | 0.0596 | 0.1979 | 0.4057 | 0.0003 | 0.803 |
| 75 | 6.50 | 0.0778 | 0.2543 | 0.5204 | 0.0001 | 0.626 |
| 76 | 6.57 | 0.0573 | 0.1991 | 0.4114 | 0.0006 | 0.797 |
| 77 | 6.64 | 0.0549 | 0.1887 | 0.3892 | 0.0001 | 0.843 |
| 78 | 6.68 | 0.0554 | 0.1887 | 0.3893 | 0.0002 | 0.842 |
| 79 | 6.76 | 0.0569 | 0.2025 | 0.4200 | 0.0003 | 0.785 |
| 80 | 6.84 | 0.0443 | 0.1602 | 0.3332 | 0.0005 | 0.990 |
| 81 | 6.94 | 0.0580 | 0.2018 | 0.4180 | 0.0009 | 0.785 |
| 82 | 7.05 | 0.0648 | 0.2184 | 0.4508 | 0.0004 | 0.727 |
| 83 | 7.10 | 0.0612 | 0.2060 | 0.4245 | 0.0003 | 0.772 |
| 84 | 7.15 | 0.0588 | 0.2061 | 0.4280 | 0.0002 | 0.771 |
| 85 | 7.23 | 0.0665 | 0.2202 | 0.4529 | 0.0004 | 0.721 |
| 86 | 7.31 | 0.0614 | 0.2077 | 0.4287 | 0.0003 | 0.765 |
| 87 | 7.38 | 0.0559 | 0.1971 | 0.4089 | 0.0009 | 0.804 |
| 88 | 7.41 | 0.0723 | 0.2431 | 0.5018 | 0.0002 | 0.654 |
| 89 | 7.53 | 0.0692 | 0.2289 | 0.4706 | 0.0001 | 0.695 |
| 90 | 7.57 | 0.0669 | 0.2137 | 0.4379 | 0.0004 | 0.743 |
| 91 | 7.62 | 0.0649 | 0.2183 | 0.4505 | 0.0002 | 0.728 |
| 92 | 7.67 | 0.0694 | 0.2629 | 0.5530 | 0.0004 | 0.604 |
| 93 | 7.84 | 0.0780 | 0.2579 | 0.5312 | 0.0002 | 0.617 |
| 94 | 7.89 | 0.0796 | 0.2635 | 0.5438 | 0.0001 | 0.604 |
| 95 | 7.94 | 0.0783 | 0.2524 | 0.5176 | 0.0006 | 0.629 |
| 96 | 7.97 | 0.0778 | 0.2487 | 0.5093 | 0.0009 | 0.638 |
| 97 | 8.04 | 0.0831 | 0.2685 | 0.5518 | 0.0005 | 0.592 |
| 98 | 8.13 | 0.0887 | 0.2853 | 0.5853 | 0.0004 | 0.557 |
| 99 | 8.15 | 0.0792 | 0.2409 | 0.4900 | 0.0003 | 0.660 |
| 100 | 8.20 | 0.0868 | 0.2598 | 0.5286 | 0.0004 | 0.612 |
| 101 | 8.25 | 0.0887 | 0.2646 | 0.5374 | 0.0003 | 0.601 |
| 102 | 8.32 | 0.0971 | 0.3032 | 0.6201 | 0.0002 | 0.525 |
| 103 | 8.37 | 0.0881 | 0.2649 | 0.5382 | 0.0006 | 0.599 |
| 104 | 8.51 | 0.0822 | 0.2498 | 0.5080 | 0.0006 | 0.636 |
| 105 | 8.59 | 0.0934 | 0.2858 | 0.5819 | 0.0005 | 0.556 |
| 106 | 8.64 | 0.1214 | 0.3396 | 0.6827 | 0.0003 | 0.468 |
| 107 | 8.85 | 0.1078 | 0.3299 | 0.6717 | 0.0006 | 0.481 |
| 108 | 8.89 | 0.0955 | 0.2863 | 0.5806 | 0.0011 | 0.554 |
| 109 | 8.96 | 0.1085 | 0.3135 | 0.6328 | 0.0003 | 0.507 |
| 110 | 9.00 | 0.1191 | 0.3413 | 0.6891 | 0.0008 | 0.465 |
| 111 | 9.06 | 0.1324 | 0.3749 | 0.7546 | 0.0010 | 0.423 |
| 112 | 9.15 | 0.1323 | 0.3674 | 0.7375 | 0.0009 | 0.432 |
| 113 | 9.39 | 0.0876 | 0.2516 | 0.5074 | 0.0013 | 0.629 |
| 114 | 9.47 | 0.0924 | 0.2619 | 0.5271 | 0.0003 | 0.607 |
| 115 | 9.51 | 0.0986 | 0.2825 | 0.5696 | 0.0024 | 0.559 |
| 116 | 9.58 | 0.1023 | 0.2994 | 0.6049 | 0.0005 | 0.531 |
| 117 | 9.67 | 0.1321 | 0.3711 | 0.7467 | 0.0015 | 0.427 |
| 118 | 9.95 | 0.1223 | 0.3453 | 0.6938 | 0.0044 | 0.455 |
| 119 | 10.04 | 0.1419 | 0.3833 | 0.7666 | 0.0034 | 0.412 |
| 120 | 10.11 | 0.1296 | 0.3613 | 0.7253 | 0.0021 | 0.438 |
| 121 | 10.22 | 0.1335 | 0.3507 | 0.6976 | 0.0033 | 0.450 |
| 122 | 10.25 | 0.1430 | 0.4028 | 0.8089 | 0.0114 | 0.384 |
| 123 | 10.35 | 0.1252 | 0.3450 | 0.6909 | 0.0049 | 0.455 |
| 124 | 10.53 | 0.1385 | 0.3629 | 0.7225 | 0.0028 | 0.435 |
| 125 | 10.61 | 0.1171 | 0.3128 | 0.6229 | 0.0005 | 0.508 |
| 126 | 10.66 | 0.1458 | 0.3743 | 0.7421 | 0.0013 | 0.424 |
| 127 | 10.76 | 0.1489 | 0.3969 | 0.7919 | 0.0008 | 0.400 |
| 128 | 10.94 | 0.1303 | 0.3410 | 0.6771 | 0.0071 | 0.457 |
| 129 | 11.00 | 0.1522 | 0.3957 | 0.7856 | 0.0041 | 0.398 |
| 130 | 11.06 | 0.1499 | 0.3799 | 0.7507 | 0.0060 | 0.412 |
| 131 | 11.28 | 0.1564 | 0.4048 | 0.8025 | 0.0045 | 0.389 |
| 132 | 11.31 | 0.1580 | 0.3932 | 0.7756 | 0.0015 | 0.403 |
| 133 | 11.55 | 0.1313 | 0.3450 | 0.6851 | 0.0120 | 0.446 |
| 134 | 11.60 | 0.1469 | 0.3639 | 0.7161 | 0.0006 | 0.437 |
| 135 | 11.68 | 0.1462 | 0.3721 | 0.7357 | 0.0059 | 0.421 |
| 136 | 12.00 | 0.1324 | 0.3297 | 0.6512 | 0.0006 | 0.482 |
| 137 | 12.19 | 0.1343 | 0.3241 | 0.6354 | 0.0368 | 0.441 |
| 138 | 12.27 | 0.1421 | 0.3348 | 0.6536 | 0.0163 | 0.453 |
| 139 | 12.41 | 0.1487 | 0.3543 | 0.6933 | 0.0026 | 0.446 |
| 140 | 12.60 | 0.1543 | 0.3700 | 0.7259 | 0.0081 | 0.421 |
| 141 | 12.66 | 0.1427 | 0.3343 | 0.6539 | 0.0023 | 0.473 |
| 142 | 12.75 | 0.2058 | 0.4767 | 0.9271 | 0.0031 | 0.332 |
| 143 | 12.84 | 0.1604 | 0.3680 | 0.7157 | 0.0010 | 0.431 |
| 144 | 12.89 | 0.1655 | 0.3896 | 0.7604 | 0.0002 | 0.408 |
| 145 | 12.98 | 0.1918 | 0.4410 | 0.8574 | 0.0081 | 0.354 |
| 146 | 13.20 | 0.2031 | 0.4563 | 0.8826 | 0.0377 | 0.322 |
| 147 | 13.20 | 0.1808 | 0.4156 | 0.8089 | 0.0089 | 0.375 |
| 148 | 13.33 | 0.1643 | 0.3701 | 0.7176 | 0.0028 | 0.427 |
| 149 | 13.43 | 0.1903 | 0.4311 | 0.8374 | 0.0029 | 0.367 |
| 150 | 13.53 | 0.2204 | 0.4736 | 0.9088 | 0.0244 | 0.320 |
| 151 | 13.89 | 0.1721 | 0.3884 | 0.7534 | 0.0051 | 0.404 |
| 152 | 13.92 | 0.1366 | 0.3370 | 0.6670 | 0.0011 | 0.471 |
| 153 | 13.98 | 0.1694 | 0.3874 | 0.7539 | 0.0022 | 0.408 |
| 154 | 14.00 | 0.1579 | 0.3682 | 0.7196 | 0.0017 | 0.430 |
| 155 | 14.11 | 0.2158 | 0.4762 | 0.9189 | 0.0031 | 0.332 |
| 156 | 14.20 | 0.1772 | 0.3999 | 0.7747 | 0.0076 | 0.391 |
| 157 | 14.24 | 0.1549 | 0.3651 | 0.7146 | 0.0002 | 0.436 |
| 158 | 14.27 | 0.1327 | 0.3222 | 0.6352 | 0.0020 | 0.491 |
| 159 | 14.52 | 0.1399 | 0.3333 | 0.6546 | 0.0003 | 0.477 |
| 160 | 14.58 | 0.1596 | 0.3632 | 0.7055 | 0.0019 | 0.436 |
| 161 | 14.66 | 0.1359 | 0.3336 | 0.6590 | 0.0000 | 0.477 |
| 162 | 14.84 | 0.1289 | 0.3225 | 0.6400 | 0.0000 | 0.493 |
| 163 | 14.98 | 0.1565 | 0.3653 | 0.7156 | 0.0000 | 0.436 |
| 164 | 15.23 | 0.1127 | 0.3007 | 0.6029 | 0.0000 | 0.529 |
| 165 | 15.60 | 0.1127 | 0.2321 | 0.4418 | 0.0000 | 0.686 |
| 166 | 15.66 | 0.2135 | 0.4377 | 0.8296 | 0.0005 | 0.363 |
| 167 | 15.82 | 0.1765 | 0.3583 | 0.6784 | 0.0004 | 0.444 |
| 168 | 15.96 | 0.2239 | 0.4402 | 0.8277 | 0.0005 | 0.361 |
| 169 | 16.20 | 0.1711 | 0.3498 | 0.6618 | 0.0003 | 0.455 |
| 170 | 16.55 | 0.1831 | 0.3669 | 0.6911 | 0.0000 | 0.434 |
| 171 | 16.63 | 0.2023 | 0.4026 | 0.7571 | 0.0074 | 0.388 |
| 172 | 16.77 | 0.1691 | 0.3293 | 0.6164 | 0.0028 | 0.479 |
| 173 | 18.00 | 0.2128 | 0.3873 | 0.7116 | 0.0004 | 0.410 |
| 174 | 18.18 | 0.2567 | 0.4622 | 0.8469 | 0.0006 | 0.344 |
| 175 | 18.22 | 0.2574 | 0.4697 | 0.8627 | 0.0007 | 0.338 |
| 176 | 18.35 | 0.2478 | 0.4502 | 0.8260 | 0.0020 | 0.352 |
| 177 | 18.41 | 0.2571 | 0.4679 | 0.8584 | 0.0013 | 0.339 |
| 178 | 18.55 | 0.2429 | 0.4433 | 0.8135 | 0.0019 | 0.357 |
| 179 | 18.61 | 0.2608 | 0.4787 | 0.8793 | 0.0015 | 0.331 |
| 180 | 18.74 | 0.2704 | 0.4898 | 0.8969 | 0.0004 | 0.325 |

Over the whole mesh at 300 K, with the branches numbered by frequency and the means weighted by heat capacity:

| Branch | Mean THz | Heat capacity (kJ/(m³ K)) | Mean speed (km/s) | Mean width (THz) | Particle conductivity (mW/(m K)) |
| --- | --- | --- | --- | --- | --- |
| 1 | 1.15 | 16.6 | 2.252 | 0.0151 | 537.0 |
| 2 | 1.34 | 16.5 | 2.254 | 0.0200 | 394.3 |
| 3 | 1.58 | 16.5 | 2.014 | 0.0254 | 245.3 |
| 4 | 1.75 | 16.7 | 1.197 | 0.0307 | 53.3 |
| 5 | 1.87 | 16.7 | 0.990 | 0.0335 | 34.3 |
| 6 | 1.96 | 16.7 | 0.915 | 0.0354 | 28.4 |
| 7 | 2.05 | 16.7 | 0.756 | 0.0390 | 19.0 |
| 8 | 2.14 | 16.7 | 0.647 | 0.0423 | 12.5 |
| 9 | 2.23 | 16.6 | 0.676 | 0.0440 | 12.2 |
| 10 | 2.30 | 16.6 | 0.632 | 0.0459 | 9.9 |
| 11 | 2.38 | 16.6 | 0.602 | 0.0493 | 8.2 |
| 12 | 2.46 | 16.6 | 0.564 | 0.0528 | 6.7 |
| 13 | 2.55 | 16.6 | 0.628 | 0.0561 | 7.8 |
| 14 | 2.63 | 16.6 | 0.585 | 0.0609 | 6.1 |
| 15 | 2.70 | 16.6 | 0.466 | 0.0651 | 3.6 |
| 16 | 2.76 | 16.5 | 0.498 | 0.0678 | 4.2 |
| 17 | 2.83 | 16.5 | 0.443 | 0.0719 | 3.7 |
| 18 | 2.90 | 16.5 | 0.459 | 0.0691 | 3.9 |
| 19 | 2.96 | 16.5 | 0.466 | 0.0741 | 3.2 |
| 20 | 3.03 | 16.5 | 0.401 | 0.0770 | 2.3 |
| 21 | 3.11 | 16.5 | 0.404 | 0.0775 | 2.5 |
| 22 | 3.19 | 16.5 | 0.413 | 0.0798 | 2.7 |
| 23 | 3.25 | 16.4 | 0.376 | 0.0803 | 1.9 |
| 24 | 3.31 | 16.4 | 0.351 | 0.0828 | 1.7 |
| 25 | 3.36 | 16.4 | 0.311 | 0.0888 | 1.2 |
| 26 | 3.42 | 16.4 | 0.320 | 0.0859 | 1.3 |
| 27 | 3.48 | 16.4 | 0.367 | 0.0885 | 1.6 |
| 28 | 3.55 | 16.4 | 0.373 | 0.0893 | 1.9 |
| 29 | 3.61 | 16.4 | 0.365 | 0.0866 | 1.7 |
| 30 | 3.67 | 16.3 | 0.351 | 0.0894 | 1.5 |
| 31 | 3.74 | 16.3 | 0.343 | 0.0912 | 1.4 |
| 32 | 3.79 | 16.3 | 0.343 | 0.0924 | 1.4 |
| 33 | 3.85 | 16.3 | 0.305 | 0.0946 | 1.0 |
| 34 | 3.91 | 16.3 | 0.295 | 0.0939 | 1.0 |
| 35 | 3.96 | 16.3 | 0.317 | 0.0956 | 1.1 |
| 36 | 4.01 | 16.3 | 0.353 | 0.0962 | 1.3 |
| 37 | 4.07 | 16.2 | 0.318 | 0.0987 | 1.1 |
| 38 | 4.12 | 16.2 | 0.375 | 0.1009 | 1.5 |
| 39 | 4.19 | 16.2 | 0.345 | 0.1035 | 1.3 |
| 40 | 4.26 | 16.2 | 0.290 | 0.1039 | 0.8 |
| 41 | 4.31 | 16.2 | 0.242 | 0.1045 | 0.6 |
| 42 | 4.37 | 16.1 | 0.316 | 0.1056 | 1.0 |
| 43 | 4.43 | 16.1 | 0.289 | 0.1051 | 0.8 |
| 44 | 4.51 | 16.1 | 0.330 | 0.1064 | 1.3 |
| 45 | 4.59 | 16.1 | 0.340 | 0.1105 | 1.3 |
| 46 | 4.65 | 16.1 | 0.303 | 0.1152 | 0.9 |
| 47 | 4.72 | 16.0 | 0.294 | 0.1170 | 0.8 |
| 48 | 4.78 | 16.0 | 0.347 | 0.1209 | 1.1 |
| 49 | 4.85 | 16.0 | 0.285 | 0.1240 | 0.7 |
| 50 | 4.92 | 16.0 | 0.278 | 0.1262 | 0.6 |
| 51 | 4.99 | 16.0 | 0.308 | 0.1294 | 0.8 |
| 52 | 5.05 | 15.9 | 0.260 | 0.1294 | 0.6 |
| 53 | 5.11 | 15.9 | 0.243 | 0.1320 | 0.5 |
| 54 | 5.16 | 15.9 | 0.248 | 0.1314 | 0.5 |
| 55 | 5.22 | 15.9 | 0.301 | 0.1356 | 0.7 |
| 56 | 5.28 | 15.9 | 0.313 | 0.1411 | 0.8 |
| 57 | 5.35 | 15.8 | 0.353 | 0.1438 | 0.9 |
| 58 | 5.42 | 15.8 | 0.286 | 0.1464 | 0.6 |
| 59 | 5.48 | 15.8 | 0.349 | 0.1527 | 0.8 |
| 60 | 5.54 | 15.8 | 0.325 | 0.1519 | 0.8 |
| 61 | 5.60 | 15.7 | 0.275 | 0.1582 | 0.5 |
| 62 | 5.67 | 15.7 | 0.316 | 0.1611 | 0.6 |
| 63 | 5.72 | 15.7 | 0.296 | 0.1588 | 0.6 |
| 64 | 5.80 | 15.7 | 0.340 | 0.1697 | 0.7 |
| 65 | 5.87 | 15.6 | 0.352 | 0.1713 | 0.7 |
| 66 | 5.95 | 15.6 | 0.334 | 0.1775 | 0.7 |
| 67 | 6.02 | 15.6 | 0.311 | 0.1865 | 0.5 |
| 68 | 6.07 | 15.6 | 0.374 | 0.1935 | 0.8 |
| 69 | 6.15 | 15.5 | 0.340 | 0.2030 | 0.6 |
| 70 | 6.21 | 15.5 | 0.331 | 0.2052 | 0.6 |
| 71 | 6.27 | 15.5 | 0.263 | 0.2044 | 0.4 |
| 72 | 6.33 | 15.5 | 0.242 | 0.2032 | 0.3 |
| 73 | 6.39 | 15.4 | 0.269 | 0.2104 | 0.4 |
| 74 | 6.46 | 15.4 | 0.241 | 0.2070 | 0.3 |
| 75 | 6.52 | 15.4 | 0.257 | 0.2077 | 0.3 |
| 76 | 6.58 | 15.3 | 0.339 | 0.1985 | 0.6 |
| 77 | 6.66 | 15.3 | 0.325 | 0.2002 | 0.5 |
| 78 | 6.72 | 15.3 | 0.328 | 0.2027 | 0.5 |
| 79 | 6.79 | 15.3 | 0.347 | 0.2037 | 0.6 |
| 80 | 6.86 | 15.2 | 0.346 | 0.2098 | 0.6 |
| 81 | 6.93 | 15.2 | 0.307 | 0.2143 | 0.5 |
| 82 | 7.01 | 15.2 | 0.345 | 0.2172 | 0.5 |
| 83 | 7.08 | 15.1 | 0.353 | 0.2214 | 0.7 |
| 84 | 7.15 | 15.1 | 0.412 | 0.2197 | 0.7 |
| 85 | 7.22 | 15.1 | 0.399 | 0.2185 | 0.7 |
| 86 | 7.29 | 15.0 | 0.351 | 0.2208 | 0.6 |
| 87 | 7.36 | 15.0 | 0.364 | 0.2212 | 0.6 |
| 88 | 7.44 | 15.0 | 0.319 | 0.2219 | 0.4 |
| 89 | 7.50 | 14.9 | 0.345 | 0.2305 | 0.5 |
| 90 | 7.58 | 14.9 | 0.325 | 0.2308 | 0.4 |
| 91 | 7.64 | 14.9 | 0.352 | 0.2353 | 0.5 |
| 92 | 7.72 | 14.8 | 0.301 | 0.2416 | 0.4 |
| 93 | 7.82 | 14.8 | 0.294 | 0.2459 | 0.3 |
| 94 | 7.87 | 14.8 | 0.286 | 0.2462 | 0.3 |
| 95 | 7.93 | 14.7 | 0.267 | 0.2538 | 0.3 |
| 96 | 7.98 | 14.7 | 0.251 | 0.2561 | 0.2 |
| 97 | 8.04 | 14.7 | 0.269 | 0.2635 | 0.3 |
| 98 | 8.12 | 14.6 | 0.381 | 0.2705 | 0.5 |
| 99 | 8.20 | 14.6 | 0.423 | 0.2738 | 0.7 |
| 100 | 8.29 | 14.6 | 0.441 | 0.2783 | 0.7 |
| 101 | 8.36 | 14.5 | 0.352 | 0.2772 | 0.4 |
| 102 | 8.42 | 14.5 | 0.319 | 0.2893 | 0.3 |
| 103 | 8.48 | 14.5 | 0.381 | 0.2781 | 0.5 |
| 104 | 8.54 | 14.4 | 0.360 | 0.2763 | 0.4 |
| 105 | 8.61 | 14.4 | 0.333 | 0.2794 | 0.4 |
| 106 | 8.68 | 14.4 | 0.338 | 0.2897 | 0.4 |
| 107 | 8.75 | 14.3 | 0.310 | 0.2995 | 0.3 |
| 108 | 8.81 | 14.3 | 0.381 | 0.2993 | 0.5 |
| 109 | 8.90 | 14.2 | 0.340 | 0.3136 | 0.3 |
| 110 | 8.99 | 14.2 | 0.385 | 0.3102 | 0.5 |
| 111 | 9.09 | 14.1 | 0.411 | 0.3268 | 0.5 |
| 112 | 9.19 | 14.1 | 0.368 | 0.2972 | 0.4 |
| 113 | 9.29 | 14.0 | 0.403 | 0.2927 | 0.5 |
| 114 | 9.41 | 14.0 | 0.340 | 0.2917 | 0.3 |
| 115 | 9.53 | 13.9 | 0.304 | 0.3138 | 0.3 |
| 116 | 9.71 | 13.8 | 0.494 | 0.3391 | 0.8 |
| 117 | 9.82 | 13.7 | 0.508 | 0.3603 | 0.7 |
| 118 | 9.94 | 13.7 | 0.431 | 0.3624 | 0.5 |
| 119 | 10.03 | 13.6 | 0.381 | 0.3636 | 0.4 |
| 120 | 10.13 | 13.6 | 0.399 | 0.3521 | 0.4 |
| 121 | 10.22 | 13.5 | 0.389 | 0.3476 | 0.4 |
| 122 | 10.31 | 13.5 | 0.418 | 0.3573 | 0.5 |
| 123 | 10.42 | 13.4 | 0.403 | 0.3534 | 0.4 |
| 124 | 10.53 | 13.3 | 0.595 | 0.3716 | 0.8 |
| 125 | 10.67 | 13.3 | 0.451 | 0.3702 | 0.5 |
| 126 | 10.78 | 13.2 | 0.451 | 0.3689 | 0.5 |
| 127 | 10.87 | 13.2 | 0.364 | 0.3730 | 0.3 |
| 128 | 10.95 | 13.1 | 0.451 | 0.3828 | 0.5 |
| 129 | 11.06 | 13.0 | 0.448 | 0.3849 | 0.5 |
| 130 | 11.15 | 13.0 | 0.515 | 0.4020 | 0.7 |
| 131 | 11.26 | 12.9 | 0.407 | 0.3842 | 0.3 |
| 132 | 11.42 | 12.8 | 0.577 | 0.3801 | 0.7 |
| 133 | 11.52 | 12.8 | 0.517 | 0.3766 | 0.6 |
| 134 | 11.72 | 12.7 | 0.753 | 0.3730 | 1.2 |
| 135 | 11.90 | 12.5 | 0.561 | 0.3669 | 0.8 |
| 136 | 12.12 | 12.4 | 0.340 | 0.3768 | 0.3 |
| 137 | 12.19 | 12.4 | 0.325 | 0.3768 | 0.3 |
| 138 | 12.30 | 12.3 | 0.325 | 0.3809 | 0.2 |
| 139 | 12.43 | 12.2 | 0.437 | 0.3755 | 0.4 |
| 140 | 12.53 | 12.2 | 0.400 | 0.3786 | 0.4 |
| 141 | 12.60 | 12.1 | 0.376 | 0.3819 | 0.3 |
| 142 | 12.70 | 12.1 | 0.536 | 0.4107 | 0.6 |
| 143 | 12.79 | 12.0 | 0.475 | 0.4289 | 0.4 |
| 144 | 12.96 | 11.9 | 0.288 | 0.4171 | 0.2 |
| 145 | 13.06 | 11.8 | 0.235 | 0.4233 | 0.1 |
| 146 | 13.20 | 11.7 | 0.234 | 0.4455 | 0.1 |
| 147 | 13.29 | 11.7 | 0.303 | 0.4481 | 0.2 |
| 148 | 13.39 | 11.6 | 0.331 | 0.4038 | 0.2 |
| 149 | 13.49 | 11.6 | 0.339 | 0.4334 | 0.2 |
| 150 | 13.59 | 11.5 | 0.361 | 0.4343 | 0.2 |
| 151 | 13.76 | 11.4 | 0.379 | 0.4306 | 0.3 |
| 152 | 13.87 | 11.3 | 0.364 | 0.3821 | 0.2 |
| 153 | 13.97 | 11.3 | 0.244 | 0.3907 | 0.1 |
| 154 | 14.05 | 11.2 | 0.237 | 0.4125 | 0.1 |
| 155 | 14.14 | 11.2 | 0.228 | 0.3950 | 0.1 |
| 156 | 14.21 | 11.1 | 0.206 | 0.4138 | 0.1 |
| 157 | 14.30 | 11.1 | 0.269 | 0.3789 | 0.1 |
| 158 | 14.38 | 11.0 | 0.280 | 0.3490 | 0.2 |
| 159 | 14.48 | 11.0 | 0.264 | 0.3492 | 0.1 |
| 160 | 14.57 | 10.9 | 0.346 | 0.3694 | 0.2 |
| 161 | 14.73 | 10.8 | 0.330 | 0.3462 | 0.2 |
| 162 | 14.93 | 10.7 | 0.336 | 0.3365 | 0.3 |
| 163 | 15.13 | 10.5 | 0.468 | 0.3254 | 0.6 |
| 164 | 15.37 | 10.4 | 0.606 | 0.3039 | 0.9 |
| 165 | 15.63 | 10.2 | 0.520 | 0.3530 | 0.5 |
| 166 | 15.79 | 10.1 | 0.476 | 0.3651 | 0.4 |
| 167 | 15.91 | 10.1 | 0.644 | 0.3608 | 0.8 |
| 168 | 16.08 | 10.0 | 0.815 | 0.3876 | 1.1 |
| 169 | 16.38 | 9.8 | 0.652 | 0.3686 | 0.7 |
| 170 | 16.66 | 9.6 | 0.613 | 0.3725 | 0.7 |
| 171 | 16.85 | 9.5 | 0.847 | 0.3723 | 1.2 |
| 172 | 17.27 | 9.2 | 1.580 | 0.3784 | 4.4 |
| 173 | 17.95 | 8.8 | 0.832 | 0.4467 | 0.9 |
| 174 | 18.15 | 8.7 | 0.534 | 0.4404 | 0.4 |
| 175 | 18.30 | 8.6 | 0.356 | 0.4449 | 0.2 |
| 176 | 18.42 | 8.5 | 0.358 | 0.4585 | 0.2 |
| 177 | 18.53 | 8.5 | 0.472 | 0.4748 | 0.3 |
| 178 | 18.64 | 8.4 | 0.468 | 0.4881 | 0.2 |
| 179 | 18.77 | 8.3 | 0.511 | 0.4878 | 0.3 |
| 180 | 18.88 | 8.3 | 0.495 | 0.5047 | 0.3 |

The heat capacity comes to 2.54 MJ/(m³ K), and the last column to 1.50 W/(m K). The mean mode moves at 0.43 km/s and has a width of 0.22 THz, against a mean spacing between branches of 19.05/180 = 0.11 THz. Weighted by the particle conductivity, the median speed is 2.79 km/s, the median lifetime 11 ps and the median mean free path 35 nm.

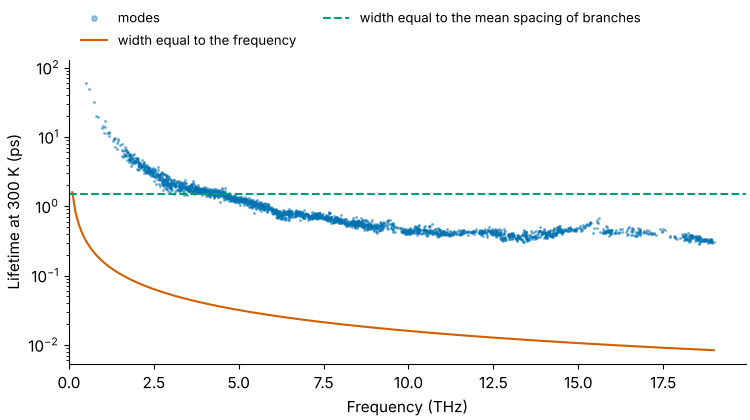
The lifetimes at 300 K of 2,500 modes of ordering F3-4, picked at random from the mesh's distinct wave vectors. Modes below the dashed line overlap their neighbours, as do some above it where branches crowd. Below the solid line a mode would hardly oscillate, and none of those drawn lies there.

#### The conductivity

Conductivities are in W/(m K). x, y and z are the Cartesian axes in which the conventional cell's unit vectors are a = (1.000, 0.000, 0.000), b = (−0.363, 0.932, 0.000), c = (−0.318, −0.341, 0.885).

| T (K) | xx | yy | zz | yz | xz | xy | Mean as particles | Mean between branches | Mean in total | Width ÷ frequency, capped at 100%, mean by heat capacity |
| --- | --- | --- | --- | --- | --- | --- | --- | --- | --- | --- |
| 50 | 26.809 | 25.704 | 20.790 | 1.236 | 2.144 | −0.228 | 24.401 | 0.034 | 24.434 | 0.2% |
| 100 | 7.391 | 7.069 | 5.861 | 0.328 | 0.564 | −0.068 | 6.553 | 0.221 | 6.774 | 0.7% |
| 150 | 4.304 | 4.098 | 3.437 | 0.179 | 0.299 | −0.067 | 3.545 | 0.401 | 3.946 | 1.3% |
| 200 | 3.220 | 3.055 | 2.575 | 0.121 | 0.203 | −0.075 | 2.424 | 0.526 | 2.950 | 1.8% |
| 300 | 2.366 | 2.240 | 1.901 | 0.071 | 0.127 | −0.080 | 1.501 | 0.668 | 2.169 | 2.8% |
| 400 | 1.996 | 1.892 | 1.617 | 0.050 | 0.095 | −0.077 | 1.095 | 0.740 | 1.835 | 3.8% |
| 500 | 1.783 | 1.693 | 1.459 | 0.038 | 0.078 | −0.073 | 0.865 | 0.780 | 1.645 | 4.7% |
| 600 | 1.642 | 1.563 | 1.358 | 0.031 | 0.067 | −0.068 | 0.716 | 0.805 | 1.521 | 5.7% |
| 750 | 1.500 | 1.432 | 1.260 | 0.023 | 0.056 | −0.062 | 0.570 | 0.828 | 1.397 | 7.1% |
| 900 | 1.403 | 1.343 | 1.196 | 0.019 | 0.050 | −0.057 | 0.473 | 0.841 | 1.314 | 8.6% |

At 300 K the principal values are 1.85, 2.24 and 2.42, and the terms between branches give 31% of the mean. From 300 to 600 K the mean goes as T to the power −0.51, where particles with a classical heat capacity would give −1. The value at 50 K hangs on few modes, and is the least sure.

With the heat capacity C, the mean conductivity gives the diffusivity κ/C, which sets how fast a change of temperature spreads, and the effusivity √(κC), which sets how much heat a surface takes up.

| T (K) | κ (W/(m K)) | C (MJ/(m³ K)) | Diffusivity (mm²/s) | Effusivity (W √s/(m² K)) |
| --- | --- | --- | --- | --- |
| 100 | 6.77 | 1.23 | 5.53 | 2880 |
| 300 | 2.17 | 2.54 | 0.853 | 2350 |
| 600 | 1.52 | 2.89 | 0.527 | 2100 |

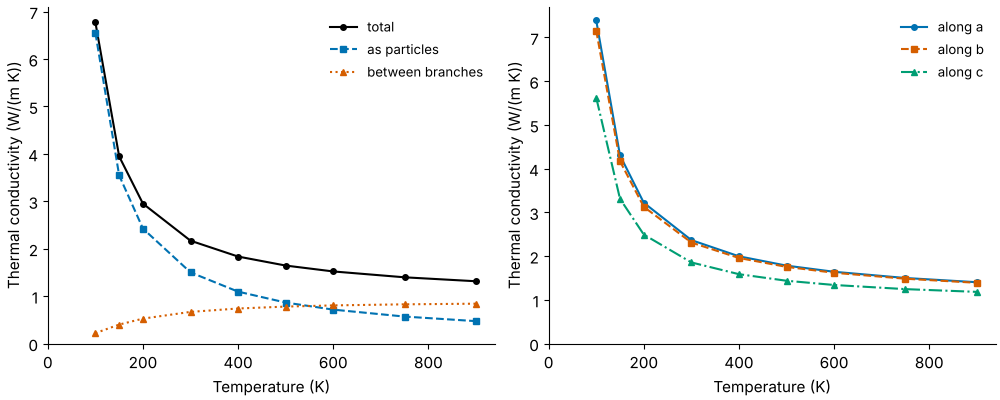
The lattice's thermal conductivity of ordering F3-4, from the first run (on a mesh, with Lorentzian lines), as the mean over directions with its two parts (left), and in total along the conventional cell's axes (right).

#### Which phonons carry it

| Frequency (THz) | Particle conductivity at 300 K (mW/(m K)) |
| --- | --- |
| 0.00 to 0.95 | 389.3 |
| 0.95 to 1.90 | 881.7 |
| 1.90 to 2.85 | 115.3 |
| 2.85 to 3.81 | 29.9 |
| 3.81 to 4.76 | 16.4 |
| 4.76 to 5.71 | 10.4 |
| 5.71 to 6.66 | 7.6 |
| 6.66 to 7.61 | 7.6 |
| 7.61 to 8.56 | 5.7 |
| 8.56 to 9.51 | 4.6 |
| 9.51 to 10.47 | 4.4 |
| 10.47 to 11.42 | 4.5 |
| 11.42 to 12.37 | 3.7 |
| 12.37 to 13.32 | 2.6 |
| 13.32 to 14.27 | 1.6 |
| 14.27 to 15.22 | 1.7 |
| 15.22 to 16.17 | 3.7 |
| 16.17 to 17.12 | 3.2 |
| 17.12 to 18.08 | 4.7 |
| 18.08 to 19.03 | 2.0 |

| Mean free path up to (nm) | Share of the particle conductivity |
| --- | --- |
| 0.24 | 1.1% |
| 0.48 | 3.6% |
| 0.96 | 6.2% |
| 1.9 | 8.5% |
| 3.9 | 12.5% |
| 7.7 | 17.8% |
| 15 | 29.4% |
| 31 | 46.2% |
| 62 | 77.3% |
| 124 | 91.6% |

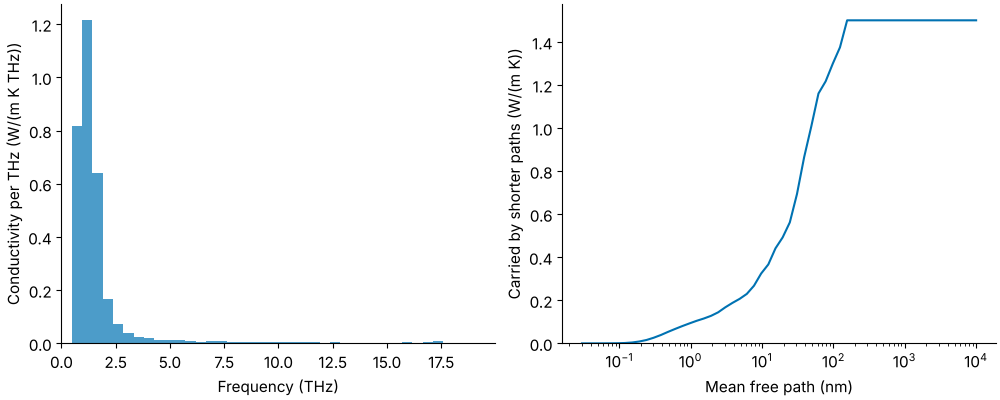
Which phonons of ordering F3-4 carry the particle part of the conductivity at 300 K, by frequency (left) and accumulated over mean free path (right). Half of it comes from under 1.2 THz, and half from paths shorter than 35 nm.

Walls a distance L apart add a rate of about v/L to each mode. This is the mean conductivity with them, taking the terms between branches as unchanged, beside that of an isotopically pure crystal.

| T (K) | Large crystal | L = 10 nm | L = 30 nm | L = 100 nm | L = 1,000 nm | No isotopes |
| --- | --- | --- | --- | --- | --- | --- |
| 100 | 6.77 | 0.995 | 1.73 | 3.01 | 5.70 | 6.82 |
| 300 | 2.17 | 1.16 | 1.45 | 1.78 | 2.11 | 2.17 |
| 600 | 1.52 | 1.14 | 1.28 | 1.41 | 1.51 | 1.52 |

#### Convergence

At 300 K, as means over directions in W/(m K):

| Run | Wave vectors | Range of the constants (Å) | As particles | Between branches | Total |
| --- | --- | --- | --- | --- | --- |
| Main | 80 | 5.33 | 1.501 | 0.668 | 2.169 |
| Coarser mesh | 27 | 5.33 | 1.159 | 0.643 | 1.802 |
| Coarser mesh and shorter range | 27 | 4.37 | 1.019 | 0.650 | 1.669 |

The runs' differences give an error bar on the mean at 300 K. Where the finer mesh gives more, what a mesh misses is taken to go as its spacing.

| Source | Arithmetic | Change (W/(m K)) |
| --- | --- | --- |
| Mesh, carried on to an endless one | (2.169 − 1.802)/(∛(80/27) − 1) | 0.841 |
| Range of the constants | 1.669 − 1.802 | −0.133 |

The root of the sum of their squares is 0.851 W/(m K).

A finite mesh misses the longest sound waves, and relaxation times treat collisions that keep the crystal momentum as if they resisted the flow. Both tend to make the value too low, and leaving out four-phonon scattering and defects makes it too high.

### Ordering F3-15

The structure (60 atoms in the primitive cell) is at rest in the potential, and its harmonic constants come from a supercell of 3420 atoms.

#### How anharmonic it is

Six supercells were drawn at each temperature from the harmonic phonons' own distribution of displacements, with zero-point motion and without modes under 0.3 THz. The measure is the rms of the force that the harmonic constants miss, over the rms of the whole force. The test's supercell is smaller than the phonons', and has harmonic constants of its own. Perturbation theory is taken here to be rough where that passes 0.4.

| T (K) | All atoms | F | Mg | Sc | In | Sm |
| --- | --- | --- | --- | --- | --- | --- |
| 100 | 0.197 | 0.187 | 0.232 | 0.210 | 0.208 | 0.175 |
| 300 | 0.255 | 0.247 | 0.315 | 0.238 | 0.250 | 0.273 |
| 600 | 0.358 | 0.343 | 0.412 | 0.356 | 0.377 | 0.371 |

#### Third-order force constants

Each atom of the primitive cell was moved by ±0.03 Å along each axis, together with each atom within 5.11 Å of it, in a supercell of 180 atoms. That took 87,336 supercells. From the force F on a third atom, Φ = −[F(+,+) − F(+,−) − F(−,+) + F(−,−)]/(4h²), where h is the step. The constants were kept for the 47,136 ordered sets of three atoms, the first in the primitive cell, that all lie within that range of one another. They should not depend on the order of the three, and averaging over the orders changed them by 0.44%. They should also sum to zero over any one atom, since moving the whole crystal costs nothing. The cut-off breaks that rule slightly, and restoring it changed them by 1.13%.

#### Widths

A mode decays into two others, or merges with one, at a rate given by the golden rule, and its width is that rate over 2π. The sum runs over a mesh of 80 wave vectors, of which 42 are distinct, with tetrahedra for the conservation of energy. Natural isotopes add a width that doesn't depend on temperature. Widths here are full widths in THz, and a lifetime is τ = 1/(2π × width). These are the optical modes at Γ. The rule fails for a mode that is wider than its frequency, and overstates the isotopes' width in a flat branch. No separate long-range electric term is added to the phonons, so the splitting of longitudinal from transverse optical modes is missing at Γ and rough near it.

| Mode | THz | Width at 100 K | 300 K | 600 K | From isotopes | Lifetime at 300 K (ps) |
| --- | --- | --- | --- | --- | --- | --- |
| 4 | 1.69 | 0.0070 | 0.0290 | 0.0607 | 0.0000 | 5.47 |
| 5 | 1.85 | 0.0074 | 0.0338 | 0.0717 | 0.0004 | 4.66 |
| 6 | 1.95 | 0.0080 | 0.0368 | 0.0781 | 0.0002 | 4.30 |
| 7 | 2.04 | 0.0087 | 0.0396 | 0.0840 | 0.0007 | 3.95 |
| 8 | 2.10 | 0.0081 | 0.0365 | 0.0772 | 0.0003 | 4.33 |
| 9 | 2.22 | 0.0107 | 0.0504 | 0.1071 | 0.0003 | 3.14 |
| 10 | 2.35 | 0.0103 | 0.0487 | 0.1038 | 0.0004 | 3.24 |
| 11 | 2.39 | 0.0099 | 0.0480 | 0.1027 | 0.0003 | 3.30 |
| 12 | 2.49 | 0.0138 | 0.0638 | 0.1353 | 0.0002 | 2.49 |
| 13 | 2.61 | 0.0149 | 0.0682 | 0.1441 | 0.0001 | 2.33 |
| 14 | 2.63 | 0.0148 | 0.0678 | 0.1433 | 0.0001 | 2.34 |
| 15 | 2.71 | 0.0223 | 0.0977 | 0.2046 | 0.0001 | 1.63 |
| 16 | 2.75 | 0.0199 | 0.0895 | 0.1884 | 0.0001 | 1.78 |
| 17 | 2.87 | 0.0162 | 0.0748 | 0.1586 | 0.0001 | 2.12 |
| 18 | 2.88 | 0.0166 | 0.0781 | 0.1659 | 0.0001 | 2.04 |
| 19 | 2.92 | 0.0142 | 0.0642 | 0.1358 | 0.0001 | 2.47 |
| 20 | 2.94 | 0.0174 | 0.0810 | 0.1721 | 0.0001 | 1.96 |
| 21 | 3.06 | 0.0170 | 0.0824 | 0.1762 | 0.0001 | 1.93 |
| 22 | 3.29 | 0.0207 | 0.0960 | 0.2032 | 0.0002 | 1.66 |
| 23 | 3.45 | 0.0154 | 0.0732 | 0.1561 | 0.0002 | 2.17 |
| 24 | 3.49 | 0.0167 | 0.0790 | 0.1678 | 0.0002 | 2.01 |
| 25 | 3.54 | 0.0153 | 0.0718 | 0.1529 | 0.0003 | 2.21 |
| 26 | 3.59 | 0.0127 | 0.0602 | 0.1287 | 0.0003 | 2.63 |
| 27 | 3.60 | 0.0194 | 0.0859 | 0.1813 | 0.0004 | 1.85 |
| 28 | 3.64 | 0.0159 | 0.0717 | 0.1523 | 0.0002 | 2.21 |
| 29 | 3.70 | 0.0158 | 0.0746 | 0.1597 | 0.0004 | 2.12 |
| 30 | 3.72 | 0.0183 | 0.0848 | 0.1810 | 0.0001 | 1.87 |
| 31 | 3.75 | 0.0176 | 0.0781 | 0.1655 | 0.0005 | 2.02 |
| 32 | 3.78 | 0.0227 | 0.1006 | 0.2130 | 0.0002 | 1.58 |
| 33 | 3.84 | 0.0270 | 0.1206 | 0.2561 | 0.0001 | 1.32 |
| 34 | 3.88 | 0.0238 | 0.1098 | 0.2338 | 0.0002 | 1.45 |
| 35 | 3.99 | 0.0250 | 0.1100 | 0.2326 | 0.0002 | 1.44 |
| 36 | 4.02 | 0.0253 | 0.1115 | 0.2350 | 0.0001 | 1.43 |
| 37 | 4.04 | 0.0240 | 0.1081 | 0.2302 | 0.0003 | 1.47 |
| 38 | 4.12 | 0.0228 | 0.1021 | 0.2162 | 0.0001 | 1.56 |
| 39 | 4.15 | 0.0256 | 0.1121 | 0.2382 | 0.0004 | 1.42 |
| 40 | 4.19 | 0.0218 | 0.0973 | 0.2064 | 0.0003 | 1.63 |
| 41 | 4.28 | 0.0227 | 0.1039 | 0.2213 | 0.0001 | 1.53 |
| 42 | 4.33 | 0.0265 | 0.1132 | 0.2384 | 0.0001 | 1.40 |
| 43 | 4.40 | 0.0363 | 0.1446 | 0.3022 | 0.0006 | 1.10 |
| 44 | 4.48 | 0.0263 | 0.1122 | 0.2374 | 0.0002 | 1.42 |
| 45 | 4.49 | 0.0210 | 0.0933 | 0.1987 | 0.0003 | 1.70 |
| 46 | 4.58 | 0.0316 | 0.1419 | 0.3009 | 0.0001 | 1.12 |
| 47 | 4.67 | 0.0246 | 0.1060 | 0.2247 | 0.0002 | 1.50 |
| 48 | 4.80 | 0.0281 | 0.1207 | 0.2548 | 0.0002 | 1.32 |
| 49 | 4.86 | 0.0265 | 0.1111 | 0.2343 | 0.0003 | 1.43 |
| 50 | 4.93 | 0.0289 | 0.1169 | 0.2452 | 0.0001 | 1.36 |
| 51 | 5.01 | 0.0309 | 0.1203 | 0.2514 | 0.0004 | 1.32 |
| 52 | 5.03 | 0.0317 | 0.1287 | 0.2706 | 0.0001 | 1.24 |
| 53 | 5.04 | 0.0311 | 0.1271 | 0.2673 | 0.0005 | 1.25 |
| 54 | 5.15 | 0.0345 | 0.1368 | 0.2876 | 0.0003 | 1.16 |
| 55 | 5.29 | 0.0482 | 0.1823 | 0.3796 | 0.0001 | 0.873 |
| 56 | 5.29 | 0.0344 | 0.1365 | 0.2862 | 0.0004 | 1.16 |
| 57 | 5.38 | 0.0369 | 0.1523 | 0.3209 | 0.0000 | 1.04 |
| 58 | 5.44 | 0.0344 | 0.1414 | 0.2985 | 0.0001 | 1.13 |
| 59 | 5.48 | 0.0354 | 0.1447 | 0.3054 | 0.0003 | 1.10 |
| 60 | 5.57 | 0.0366 | 0.1402 | 0.2931 | 0.0003 | 1.13 |
| 61 | 5.59 | 0.0453 | 0.1669 | 0.3469 | 0.0002 | 0.953 |
| 62 | 5.63 | 0.0405 | 0.1534 | 0.3201 | 0.0001 | 1.04 |
| 63 | 5.74 | 0.0421 | 0.1531 | 0.3175 | 0.0002 | 1.04 |
| 64 | 5.79 | 0.0446 | 0.1710 | 0.3572 | 0.0001 | 0.930 |
| 65 | 5.83 | 0.0532 | 0.1911 | 0.3955 | 0.0001 | 0.832 |
| 66 | 5.87 | 0.0490 | 0.1767 | 0.3662 | 0.0002 | 0.900 |
| 67 | 6.01 | 0.0511 | 0.1865 | 0.3873 | 0.0002 | 0.852 |
| 68 | 6.11 | 0.0562 | 0.2039 | 0.4242 | 0.0002 | 0.780 |
| 69 | 6.16 | 0.0662 | 0.2209 | 0.4538 | 0.0002 | 0.720 |
| 70 | 6.23 | 0.0576 | 0.1937 | 0.3985 | 0.0003 | 0.820 |
| 71 | 6.28 | 0.0709 | 0.2397 | 0.4935 | 0.0003 | 0.663 |
| 72 | 6.36 | 0.0735 | 0.2512 | 0.5175 | 0.0002 | 0.633 |
| 73 | 6.38 | 0.0464 | 0.1708 | 0.3555 | 0.0001 | 0.931 |
| 74 | 6.46 | 0.0692 | 0.2285 | 0.4685 | 0.0005 | 0.695 |
| 75 | 6.51 | 0.0774 | 0.2499 | 0.5103 | 0.0003 | 0.636 |
| 76 | 6.53 | 0.0689 | 0.2313 | 0.4756 | 0.0002 | 0.688 |
| 77 | 6.61 | 0.0570 | 0.2040 | 0.4235 | 0.0002 | 0.779 |
| 78 | 6.68 | 0.0678 | 0.2253 | 0.4628 | 0.0002 | 0.706 |
| 79 | 6.71 | 0.0562 | 0.1897 | 0.3906 | 0.0002 | 0.838 |
| 80 | 6.91 | 0.0452 | 0.1670 | 0.3488 | 0.0004 | 0.951 |
| 81 | 6.99 | 0.0584 | 0.2016 | 0.4172 | 0.0004 | 0.788 |
| 82 | 7.01 | 0.0661 | 0.2191 | 0.4506 | 0.0004 | 0.725 |
| 83 | 7.12 | 0.0573 | 0.1967 | 0.4075 | 0.0005 | 0.807 |
| 84 | 7.16 | 0.0636 | 0.2082 | 0.4277 | 0.0003 | 0.763 |
| 85 | 7.20 | 0.0683 | 0.2276 | 0.4685 | 0.0005 | 0.698 |
| 86 | 7.23 | 0.0642 | 0.2156 | 0.4444 | 0.0004 | 0.737 |
| 87 | 7.39 | 0.0723 | 0.2365 | 0.4857 | 0.0004 | 0.672 |
| 88 | 7.42 | 0.0585 | 0.2020 | 0.4177 | 0.0006 | 0.786 |
| 89 | 7.54 | 0.0693 | 0.2278 | 0.4691 | 0.0000 | 0.699 |
| 90 | 7.55 | 0.0625 | 0.2077 | 0.4286 | 0.0002 | 0.766 |
| 91 | 7.61 | 0.0616 | 0.2040 | 0.4198 | 0.0006 | 0.778 |
| 92 | 7.67 | 0.0702 | 0.2564 | 0.5373 | 0.0004 | 0.620 |
| 93 | 7.77 | 0.0803 | 0.2579 | 0.5291 | 0.0001 | 0.617 |
| 94 | 7.87 | 0.0810 | 0.2630 | 0.5408 | 0.0002 | 0.605 |
| 95 | 7.88 | 0.0779 | 0.2544 | 0.5241 | 0.0003 | 0.625 |
| 96 | 7.95 | 0.0844 | 0.2616 | 0.5338 | 0.0011 | 0.606 |
| 97 | 7.98 | 0.0758 | 0.2465 | 0.5067 | 0.0004 | 0.644 |
| 98 | 8.12 | 0.0743 | 0.2408 | 0.4947 | 0.0009 | 0.658 |
| 99 | 8.18 | 0.0717 | 0.2287 | 0.4694 | 0.0004 | 0.694 |
| 100 | 8.22 | 0.0892 | 0.2687 | 0.5462 | 0.0002 | 0.592 |
| 101 | 8.24 | 0.0827 | 0.2546 | 0.5199 | 0.0002 | 0.624 |
| 102 | 8.33 | 0.1070 | 0.3221 | 0.6549 | 0.0004 | 0.493 |
| 103 | 8.36 | 0.0929 | 0.2757 | 0.5590 | 0.0014 | 0.574 |
| 104 | 8.50 | 0.0695 | 0.2179 | 0.4453 | 0.0004 | 0.729 |
| 105 | 8.56 | 0.0877 | 0.2732 | 0.5578 | 0.0004 | 0.582 |
| 106 | 8.74 | 0.1106 | 0.3177 | 0.6408 | 0.0006 | 0.500 |
| 107 | 8.80 | 0.1244 | 0.3505 | 0.7048 | 0.0010 | 0.453 |
| 108 | 8.88 | 0.0962 | 0.2740 | 0.5522 | 0.0007 | 0.580 |
| 109 | 8.94 | 0.1233 | 0.3530 | 0.7115 | 0.0017 | 0.449 |
| 110 | 9.01 | 0.1161 | 0.3406 | 0.6894 | 0.0011 | 0.466 |
| 111 | 9.08 | 0.1463 | 0.4069 | 0.8167 | 0.0012 | 0.390 |
| 112 | 9.17 | 0.1397 | 0.3890 | 0.7811 | 0.0011 | 0.408 |
| 113 | 9.24 | 0.1255 | 0.3670 | 0.7426 | 0.0010 | 0.433 |
| 114 | 9.36 | 0.1181 | 0.3248 | 0.6514 | 0.0004 | 0.489 |
| 115 | 9.42 | 0.1015 | 0.2837 | 0.5701 | 0.0004 | 0.560 |
| 116 | 9.58 | 0.1128 | 0.3139 | 0.6300 | 0.0006 | 0.506 |
| 117 | 9.59 | 0.1025 | 0.2959 | 0.5967 | 0.0019 | 0.534 |
| 118 | 9.80 | 0.1089 | 0.3053 | 0.6140 | 0.0005 | 0.520 |
| 119 | 9.90 | 0.1200 | 0.3398 | 0.6839 | 0.0011 | 0.467 |
| 120 | 10.01 | 0.1223 | 0.3447 | 0.6927 | 0.0015 | 0.460 |
| 121 | 10.11 | 0.1346 | 0.3613 | 0.7210 | 0.0020 | 0.438 |
| 122 | 10.22 | 0.1543 | 0.4222 | 0.8456 | 0.0048 | 0.373 |
| 123 | 10.40 | 0.1116 | 0.2989 | 0.5958 | 0.0071 | 0.520 |
| 124 | 10.44 | 0.1242 | 0.3393 | 0.6786 | 0.0130 | 0.452 |
| 125 | 10.60 | 0.1184 | 0.3107 | 0.6171 | 0.0015 | 0.510 |
| 126 | 10.71 | 0.1400 | 0.3604 | 0.7148 | 0.0008 | 0.441 |
| 127 | 10.78 | 0.1416 | 0.3594 | 0.7104 | 0.0020 | 0.440 |
| 128 | 10.94 | 0.1682 | 0.4302 | 0.8520 | 0.0025 | 0.368 |
| 129 | 11.05 | 0.1673 | 0.4234 | 0.8363 | 0.0050 | 0.371 |
| 130 | 11.11 | 0.1436 | 0.3725 | 0.7382 | 0.0080 | 0.418 |
| 131 | 11.13 | 0.1439 | 0.3793 | 0.7540 | 0.0024 | 0.417 |
| 132 | 11.32 | 0.1489 | 0.3836 | 0.7601 | 0.0043 | 0.410 |
| 133 | 11.58 | 0.1358 | 0.3461 | 0.6846 | 0.0031 | 0.456 |
| 134 | 11.60 | 0.1337 | 0.3384 | 0.6689 | 0.0016 | 0.468 |
| 135 | 11.84 | 0.1435 | 0.3595 | 0.7090 | 0.0138 | 0.426 |
| 136 | 12.09 | 0.1331 | 0.3262 | 0.6421 | 0.0085 | 0.476 |
| 137 | 12.23 | 0.1757 | 0.4137 | 0.8075 | 0.0137 | 0.372 |
| 138 | 12.40 | 0.1451 | 0.3483 | 0.6821 | 0.0018 | 0.455 |
| 139 | 12.44 | 0.1517 | 0.3642 | 0.7139 | 0.0015 | 0.435 |
| 140 | 12.52 | 0.1355 | 0.3254 | 0.6389 | 0.0032 | 0.484 |
| 141 | 12.78 | 0.1863 | 0.4355 | 0.8485 | 0.0014 | 0.364 |
| 142 | 12.80 | 0.1824 | 0.4286 | 0.8361 | 0.0013 | 0.370 |
| 143 | 12.83 | 0.1660 | 0.3870 | 0.7548 | 0.0005 | 0.411 |
| 144 | 12.89 | 0.1715 | 0.3959 | 0.7707 | 0.0049 | 0.397 |
| 145 | 13.01 | 0.1626 | 0.3777 | 0.7370 | 0.0041 | 0.417 |
| 146 | 13.24 | 0.1842 | 0.4192 | 0.8141 | 0.0218 | 0.361 |
| 147 | 13.33 | 0.1720 | 0.3933 | 0.7650 | 0.0143 | 0.391 |
| 148 | 13.34 | 0.1782 | 0.4057 | 0.7885 | 0.0085 | 0.384 |
| 149 | 13.53 | 0.2368 | 0.5067 | 0.9709 | 0.0570 | 0.282 |
| 150 | 13.58 | 0.1951 | 0.4289 | 0.8279 | 0.0255 | 0.350 |
| 151 | 13.84 | 0.1446 | 0.3463 | 0.6813 | 0.0015 | 0.458 |
| 152 | 13.92 | 0.1605 | 0.3724 | 0.7251 | 0.0075 | 0.419 |
| 153 | 14.05 | 0.2299 | 0.4980 | 0.9572 | 0.0027 | 0.318 |
| 154 | 14.08 | 0.2203 | 0.4868 | 0.9388 | 0.0142 | 0.318 |
| 155 | 14.17 | 0.1070 | 0.2698 | 0.5363 | 0.0031 | 0.583 |
| 156 | 14.23 | 0.1883 | 0.4150 | 0.8001 | 0.0031 | 0.381 |
| 157 | 14.37 | 0.1540 | 0.3583 | 0.7004 | 0.0013 | 0.442 |
| 158 | 14.44 | 0.1291 | 0.3050 | 0.5988 | 0.0025 | 0.518 |
| 159 | 14.49 | 0.1548 | 0.3605 | 0.7038 | 0.0005 | 0.441 |
| 160 | 14.59 | 0.1389 | 0.3424 | 0.6772 | 0.0010 | 0.463 |
| 161 | 14.69 | 0.1390 | 0.3334 | 0.6560 | 0.0003 | 0.477 |
| 162 | 14.76 | 0.1376 | 0.3363 | 0.6639 | 0.0001 | 0.473 |
| 163 | 14.86 | 0.1501 | 0.3505 | 0.6859 | 0.0000 | 0.454 |
| 164 | 15.18 | 0.1127 | 0.2555 | 0.4970 | 0.0000 | 0.623 |
| 165 | 15.65 | 0.1734 | 0.3669 | 0.7003 | 0.0002 | 0.434 |
| 166 | 15.73 | 0.1441 | 0.3157 | 0.6078 | 0.0001 | 0.504 |
| 167 | 15.89 | 0.1792 | 0.3623 | 0.6856 | 0.0005 | 0.439 |
| 168 | 15.90 | 0.1868 | 0.3742 | 0.7061 | 0.0009 | 0.424 |
| 169 | 16.16 | 0.1873 | 0.3797 | 0.7172 | 0.0003 | 0.419 |
| 170 | 16.17 | 0.1907 | 0.3859 | 0.7286 | 0.0003 | 0.412 |
| 171 | 16.78 | 0.1721 | 0.3335 | 0.6235 | 0.0002 | 0.477 |
| 172 | 16.83 | 0.1591 | 0.3116 | 0.5836 | 0.0022 | 0.507 |
| 173 | 17.98 | 0.1921 | 0.3501 | 0.6435 | 0.0004 | 0.454 |
| 174 | 18.21 | 0.2258 | 0.4077 | 0.7474 | 0.0021 | 0.388 |
| 175 | 18.23 | 0.2528 | 0.4633 | 0.8517 | 0.0023 | 0.342 |
| 176 | 18.27 | 0.2568 | 0.4659 | 0.8545 | 0.0027 | 0.340 |
| 177 | 18.48 | 0.2305 | 0.4122 | 0.7536 | 0.0040 | 0.382 |
| 178 | 18.59 | 0.2445 | 0.4460 | 0.8182 | 0.0018 | 0.355 |
| 179 | 18.68 | 0.2372 | 0.4343 | 0.7972 | 0.0003 | 0.366 |
| 180 | 18.79 | 0.2831 | 0.5104 | 0.9335 | 0.0001 | 0.312 |

Over the whole mesh at 300 K, with the branches numbered by frequency and the means weighted by heat capacity:

| Branch | Mean THz | Heat capacity (kJ/(m³ K)) | Mean speed (km/s) | Mean width (THz) | Particle conductivity (mW/(m K)) |
| --- | --- | --- | --- | --- | --- |
| 1 | 1.15 | 16.1 | 2.201 | 0.0164 | 458.6 |
| 2 | 1.33 | 16.5 | 2.024 | 0.0207 | 330.7 |
| 3 | 1.56 | 16.5 | 1.900 | 0.0269 | 220.6 |
| 4 | 1.74 | 16.7 | 1.138 | 0.0312 | 45.4 |
| 5 | 1.85 | 16.7 | 0.920 | 0.0342 | 28.1 |
| 6 | 1.94 | 16.7 | 0.801 | 0.0370 | 20.9 |
| 7 | 2.04 | 16.7 | 0.642 | 0.0395 | 12.9 |
| 8 | 2.13 | 16.7 | 0.620 | 0.0421 | 11.9 |
| 9 | 2.21 | 16.6 | 0.545 | 0.0462 | 7.8 |
| 10 | 2.29 | 16.6 | 0.599 | 0.0491 | 7.8 |
| 11 | 2.36 | 16.6 | 0.583 | 0.0520 | 7.2 |
| 12 | 2.45 | 16.6 | 0.581 | 0.0553 | 7.0 |
| 13 | 2.54 | 16.6 | 0.553 | 0.0591 | 5.9 |
| 14 | 2.62 | 16.6 | 0.547 | 0.0651 | 5.2 |
| 15 | 2.70 | 16.6 | 0.522 | 0.0696 | 4.9 |
| 16 | 2.76 | 16.6 | 0.466 | 0.0712 | 3.7 |
| 17 | 2.83 | 16.5 | 0.486 | 0.0727 | 3.8 |
| 18 | 2.90 | 16.5 | 0.486 | 0.0700 | 4.4 |
| 19 | 2.98 | 16.5 | 0.409 | 0.0730 | 2.7 |
| 20 | 3.06 | 16.5 | 0.406 | 0.0800 | 2.3 |
| 21 | 3.13 | 16.5 | 0.410 | 0.0803 | 2.5 |
| 22 | 3.21 | 16.5 | 0.358 | 0.0849 | 1.7 |
| 23 | 3.27 | 16.4 | 0.435 | 0.0844 | 2.6 |
| 24 | 3.33 | 16.4 | 0.321 | 0.0852 | 1.3 |
| 25 | 3.38 | 16.4 | 0.308 | 0.0896 | 1.3 |
| 26 | 3.44 | 16.4 | 0.353 | 0.0865 | 1.6 |
| 27 | 3.50 | 16.4 | 0.362 | 0.0922 | 1.6 |
| 28 | 3.56 | 16.4 | 0.367 | 0.0899 | 1.7 |
| 29 | 3.62 | 16.4 | 0.366 | 0.0884 | 1.6 |
| 30 | 3.70 | 16.3 | 0.290 | 0.0934 | 1.1 |
| 31 | 3.75 | 16.3 | 0.311 | 0.0935 | 1.2 |
| 32 | 3.80 | 16.3 | 0.347 | 0.0986 | 1.3 |
| 33 | 3.86 | 16.3 | 0.304 | 0.0976 | 1.0 |
| 34 | 3.91 | 16.3 | 0.324 | 0.0977 | 1.2 |
| 35 | 3.98 | 16.3 | 0.321 | 0.0992 | 1.1 |
| 36 | 4.03 | 16.3 | 0.345 | 0.1015 | 1.2 |
| 37 | 4.08 | 16.2 | 0.314 | 0.1001 | 1.1 |
| 38 | 4.14 | 16.2 | 0.334 | 0.1031 | 1.2 |
| 39 | 4.19 | 16.2 | 0.295 | 0.1037 | 0.9 |
| 40 | 4.26 | 16.2 | 0.276 | 0.1058 | 0.8 |
| 41 | 4.33 | 16.2 | 0.305 | 0.1055 | 0.9 |
| 42 | 4.38 | 16.1 | 0.280 | 0.1078 | 0.7 |
| 43 | 4.44 | 16.1 | 0.280 | 0.1113 | 0.8 |
| 44 | 4.51 | 16.1 | 0.298 | 0.1146 | 0.8 |
| 45 | 4.58 | 16.1 | 0.362 | 0.1167 | 1.3 |
| 46 | 4.64 | 16.1 | 0.307 | 0.1211 | 0.9 |
| 47 | 4.71 | 16.0 | 0.281 | 0.1197 | 0.7 |
| 48 | 4.78 | 16.0 | 0.323 | 0.1229 | 1.0 |
| 49 | 4.85 | 16.0 | 0.277 | 0.1238 | 0.7 |
| 50 | 4.92 | 16.0 | 0.320 | 0.1289 | 0.8 |
| 51 | 4.98 | 16.0 | 0.246 | 0.1333 | 0.5 |
| 52 | 5.04 | 15.9 | 0.274 | 0.1308 | 0.6 |
| 53 | 5.10 | 15.9 | 0.253 | 0.1330 | 0.5 |
| 54 | 5.17 | 15.9 | 0.313 | 0.1336 | 0.8 |
| 55 | 5.23 | 15.9 | 0.270 | 0.1359 | 0.6 |
| 56 | 5.28 | 15.9 | 0.255 | 0.1421 | 0.5 |
| 57 | 5.34 | 15.8 | 0.267 | 0.1452 | 0.5 |
| 58 | 5.41 | 15.8 | 0.284 | 0.1455 | 0.6 |
| 59 | 5.48 | 15.8 | 0.282 | 0.1589 | 0.5 |
| 60 | 5.54 | 15.8 | 0.312 | 0.1590 | 0.7 |
| 61 | 5.61 | 15.7 | 0.277 | 0.1644 | 0.5 |
| 62 | 5.68 | 15.7 | 0.304 | 0.1609 | 0.6 |
| 63 | 5.75 | 15.7 | 0.277 | 0.1671 | 0.5 |
| 64 | 5.81 | 15.7 | 0.304 | 0.1688 | 0.6 |
| 65 | 5.88 | 15.6 | 0.330 | 0.1734 | 0.6 |
| 66 | 5.96 | 15.6 | 0.305 | 0.1812 | 0.5 |
| 67 | 6.02 | 15.6 | 0.271 | 0.1843 | 0.4 |
| 68 | 6.09 | 15.6 | 0.303 | 0.2016 | 0.5 |
| 69 | 6.15 | 15.5 | 0.310 | 0.2021 | 0.5 |
| 70 | 6.21 | 15.5 | 0.267 | 0.2063 | 0.4 |
| 71 | 6.28 | 15.5 | 0.262 | 0.2076 | 0.3 |
| 72 | 6.34 | 15.4 | 0.241 | 0.2068 | 0.3 |
| 73 | 6.41 | 15.4 | 0.246 | 0.2086 | 0.3 |
| 74 | 6.46 | 15.4 | 0.255 | 0.2121 | 0.3 |
| 75 | 6.52 | 15.4 | 0.256 | 0.2170 | 0.3 |
| 76 | 6.58 | 15.3 | 0.329 | 0.2151 | 0.5 |
| 77 | 6.66 | 15.3 | 0.274 | 0.2092 | 0.4 |
| 78 | 6.73 | 15.3 | 0.297 | 0.2143 | 0.4 |
| 79 | 6.79 | 15.3 | 0.320 | 0.2163 | 0.5 |
| 80 | 6.87 | 15.2 | 0.331 | 0.2154 | 0.5 |
| 81 | 6.94 | 15.2 | 0.304 | 0.2118 | 0.4 |
| 82 | 7.01 | 15.2 | 0.371 | 0.2129 | 0.7 |
| 83 | 7.07 | 15.1 | 0.391 | 0.2185 | 0.7 |
| 84 | 7.14 | 15.1 | 0.342 | 0.2199 | 0.6 |
| 85 | 7.21 | 15.1 | 0.329 | 0.2176 | 0.5 |
| 86 | 7.28 | 15.0 | 0.366 | 0.2139 | 0.6 |
| 87 | 7.35 | 15.0 | 0.360 | 0.2174 | 0.6 |
| 88 | 7.43 | 15.0 | 0.313 | 0.2237 | 0.4 |
| 89 | 7.49 | 14.9 | 0.300 | 0.2258 | 0.4 |
| 90 | 7.57 | 14.9 | 0.282 | 0.2292 | 0.3 |
| 91 | 7.63 | 14.9 | 0.308 | 0.2323 | 0.4 |
| 92 | 7.70 | 14.8 | 0.287 | 0.2351 | 0.4 |
| 93 | 7.80 | 14.8 | 0.312 | 0.2495 | 0.4 |
| 94 | 7.86 | 14.8 | 0.248 | 0.2467 | 0.3 |
| 95 | 7.91 | 14.7 | 0.254 | 0.2518 | 0.2 |
| 96 | 7.97 | 14.7 | 0.267 | 0.2567 | 0.3 |
| 97 | 8.02 | 14.7 | 0.288 | 0.2606 | 0.3 |
| 98 | 8.11 | 14.6 | 0.410 | 0.2654 | 0.6 |
| 99 | 8.19 | 14.6 | 0.437 | 0.2697 | 0.7 |
| 100 | 8.28 | 14.6 | 0.397 | 0.2783 | 0.6 |
| 101 | 8.35 | 14.5 | 0.401 | 0.2773 | 0.6 |
| 102 | 8.42 | 14.5 | 0.327 | 0.2781 | 0.4 |
| 103 | 8.48 | 14.5 | 0.378 | 0.2823 | 0.5 |
| 104 | 8.54 | 14.4 | 0.350 | 0.2816 | 0.4 |
| 105 | 8.61 | 14.4 | 0.364 | 0.2858 | 0.5 |
| 106 | 8.68 | 14.4 | 0.365 | 0.2936 | 0.4 |
| 107 | 8.75 | 14.3 | 0.358 | 0.3076 | 0.4 |
| 108 | 8.82 | 14.3 | 0.306 | 0.3032 | 0.3 |
| 109 | 8.89 | 14.3 | 0.335 | 0.3134 | 0.3 |
| 110 | 8.97 | 14.2 | 0.380 | 0.3250 | 0.4 |
| 111 | 9.06 | 14.2 | 0.382 | 0.3220 | 0.4 |
| 112 | 9.16 | 14.1 | 0.417 | 0.3195 | 0.6 |
| 113 | 9.26 | 14.1 | 0.448 | 0.3179 | 0.6 |
| 114 | 9.40 | 14.0 | 0.403 | 0.2869 | 0.6 |
| 115 | 9.52 | 13.9 | 0.533 | 0.3376 | 0.8 |
| 116 | 9.64 | 13.9 | 0.531 | 0.3486 | 0.8 |
| 117 | 9.73 | 13.8 | 0.487 | 0.3478 | 0.7 |
| 118 | 9.83 | 13.7 | 0.456 | 0.3431 | 0.6 |
| 119 | 9.94 | 13.7 | 0.470 | 0.3523 | 0.6 |
| 120 | 10.05 | 13.6 | 0.426 | 0.3584 | 0.4 |
| 121 | 10.15 | 13.6 | 0.363 | 0.3580 | 0.3 |
| 122 | 10.25 | 13.5 | 0.348 | 0.3518 | 0.3 |
| 123 | 10.37 | 13.4 | 0.375 | 0.3505 | 0.4 |
| 124 | 10.46 | 13.4 | 0.300 | 0.3342 | 0.2 |
| 125 | 10.56 | 13.3 | 0.280 | 0.3347 | 0.2 |
| 126 | 10.70 | 13.3 | 0.444 | 0.3639 | 0.5 |
| 127 | 10.81 | 13.2 | 0.505 | 0.3790 | 0.6 |
| 128 | 10.92 | 13.1 | 0.433 | 0.3857 | 0.4 |
| 129 | 11.04 | 13.1 | 0.287 | 0.3977 | 0.2 |
| 130 | 11.22 | 12.9 | 0.456 | 0.3692 | 0.6 |
| 131 | 11.29 | 12.9 | 0.548 | 0.3769 | 0.7 |
| 132 | 11.46 | 12.8 | 0.690 | 0.3575 | 1.2 |
| 133 | 11.63 | 12.7 | 0.683 | 0.3777 | 1.0 |
| 134 | 11.83 | 12.6 | 0.559 | 0.3706 | 0.8 |
| 135 | 11.99 | 12.5 | 0.438 | 0.3889 | 0.4 |
| 136 | 12.13 | 12.4 | 0.391 | 0.3875 | 0.3 |
| 137 | 12.25 | 12.3 | 0.337 | 0.3774 | 0.3 |
| 138 | 12.37 | 12.3 | 0.334 | 0.3712 | 0.3 |
| 139 | 12.45 | 12.2 | 0.333 | 0.3745 | 0.2 |
| 140 | 12.54 | 12.2 | 0.328 | 0.3793 | 0.2 |
| 141 | 12.66 | 12.1 | 0.444 | 0.3873 | 0.4 |
| 142 | 12.74 | 12.0 | 0.382 | 0.4085 | 0.3 |
| 143 | 12.88 | 12.0 | 0.212 | 0.4281 | 0.1 |
| 144 | 13.00 | 11.9 | 0.301 | 0.3975 | 0.2 |
| 145 | 13.12 | 11.8 | 0.242 | 0.4078 | 0.1 |
| 146 | 13.25 | 11.7 | 0.209 | 0.4005 | 0.1 |
| 147 | 13.32 | 11.7 | 0.260 | 0.4012 | 0.1 |
| 148 | 13.43 | 11.6 | 0.331 | 0.4008 | 0.2 |
| 149 | 13.53 | 11.5 | 0.295 | 0.4634 | 0.1 |
| 150 | 13.62 | 11.5 | 0.340 | 0.4556 | 0.2 |
| 151 | 13.78 | 11.4 | 0.355 | 0.4142 | 0.2 |
| 152 | 13.91 | 11.3 | 0.366 | 0.4384 | 0.2 |
| 153 | 14.00 | 11.3 | 0.322 | 0.4284 | 0.2 |
| 154 | 14.09 | 11.2 | 0.252 | 0.4199 | 0.1 |
| 155 | 14.15 | 11.2 | 0.228 | 0.4113 | 0.1 |
| 156 | 14.24 | 11.1 | 0.290 | 0.3906 | 0.2 |
| 157 | 14.36 | 11.0 | 0.251 | 0.3553 | 0.1 |
| 158 | 14.46 | 11.0 | 0.269 | 0.3514 | 0.2 |
| 159 | 14.53 | 10.9 | 0.258 | 0.3563 | 0.1 |
| 160 | 14.61 | 10.9 | 0.254 | 0.3317 | 0.1 |
| 161 | 14.69 | 10.8 | 0.299 | 0.3459 | 0.2 |
| 162 | 14.79 | 10.8 | 0.187 | 0.3549 | 0.1 |
| 163 | 15.09 | 10.6 | 0.594 | 0.3009 | 1.0 |
| 164 | 15.41 | 10.4 | 0.547 | 0.3442 | 0.6 |
| 165 | 15.69 | 10.2 | 0.331 | 0.3482 | 0.2 |
| 166 | 15.79 | 10.1 | 0.384 | 0.3374 | 0.3 |
| 167 | 15.90 | 10.1 | 0.473 | 0.3447 | 0.4 |
| 168 | 16.05 | 10.0 | 0.776 | 0.3695 | 1.1 |
| 169 | 16.32 | 9.8 | 0.661 | 0.3791 | 0.7 |
| 170 | 16.60 | 9.6 | 0.818 | 0.3750 | 1.1 |
| 171 | 16.89 | 9.5 | 0.571 | 0.3474 | 0.6 |
| 172 | 17.27 | 9.2 | 1.351 | 0.3714 | 3.2 |
| 173 | 17.97 | 8.8 | 0.747 | 0.4318 | 0.8 |
| 174 | 18.17 | 8.7 | 0.421 | 0.4256 | 0.2 |
| 175 | 18.29 | 8.6 | 0.361 | 0.4310 | 0.2 |
| 176 | 18.46 | 8.5 | 0.420 | 0.4314 | 0.3 |
| 177 | 18.57 | 8.5 | 0.421 | 0.4466 | 0.2 |
| 178 | 18.66 | 8.4 | 0.440 | 0.4705 | 0.2 |
| 179 | 18.81 | 8.3 | 0.524 | 0.4710 | 0.3 |
| 180 | 18.92 | 8.3 | 0.463 | 0.4645 | 0.3 |

The heat capacity comes to 2.54 MJ/(m³ K), and the last column to 1.29 W/(m K). The mean mode moves at 0.41 km/s and has a width of 0.22 THz, against a mean spacing between branches of 19.07/180 = 0.11 THz. Weighted by the particle conductivity, the median speed is 2.99 km/s, the median lifetime 9.2 ps and the median mean free path 32 nm.

#### The conductivity

Conductivities are in W/(m K). x, y and z are the Cartesian axes in which the conventional cell's unit vectors are a = (−1.000, 0.000, 0.000), b = (0.363, −0.932, 0.000), c = (0.319, 0.340, 0.885).

| T (K) | xx | yy | zz | yz | xz | xy | Mean as particles | Mean between branches | Mean in total | Width ÷ frequency, capped at 100%, mean by heat capacity |
| --- | --- | --- | --- | --- | --- | --- | --- | --- | --- | --- |
| 50 | 23.320 | 19.992 | 17.590 | −0.141 | −1.054 | −1.131 | 20.266 | 0.034 | 20.301 | 0.2% |
| 100 | 6.593 | 5.707 | 5.036 | −0.009 | −0.295 | −0.284 | 5.561 | 0.217 | 5.778 | 0.7% |
| 150 | 3.883 | 3.387 | 2.988 | 0.004 | −0.162 | −0.174 | 3.028 | 0.392 | 3.419 | 1.3% |
| 200 | 2.930 | 2.571 | 2.266 | 0.008 | −0.114 | −0.142 | 2.075 | 0.514 | 2.589 | 1.8% |
| 300 | 2.181 | 1.934 | 1.708 | 0.012 | −0.076 | −0.116 | 1.287 | 0.654 | 1.941 | 2.8% |
| 400 | 1.859 | 1.664 | 1.476 | 0.013 | −0.060 | −0.100 | 0.940 | 0.727 | 1.666 | 3.8% |
| 500 | 1.675 | 1.511 | 1.349 | 0.014 | −0.051 | −0.090 | 0.743 | 0.769 | 1.512 | 4.8% |
| 600 | 1.553 | 1.411 | 1.268 | 0.015 | −0.045 | −0.081 | 0.615 | 0.796 | 1.411 | 5.7% |
| 750 | 1.430 | 1.312 | 1.190 | 0.015 | −0.039 | −0.072 | 0.489 | 0.822 | 1.311 | 7.2% |
| 900 | 1.346 | 1.244 | 1.139 | 0.015 | −0.036 | −0.064 | 0.406 | 0.837 | 1.243 | 8.6% |

At 300 K the principal values are 1.70, 1.89 and 2.24, and the terms between branches give 34% of the mean. From 300 to 600 K the mean goes as T to the power −0.46, where particles with a classical heat capacity would give −1. The value at 50 K hangs on few modes, and is the least sure.

With the heat capacity C, the mean conductivity gives the diffusivity κ/C, which sets how fast a change of temperature spreads, and the effusivity √(κC), which sets how much heat a surface takes up.

| T (K) | κ (W/(m K)) | C (MJ/(m³ K)) | Diffusivity (mm²/s) | Effusivity (W √s/(m² K)) |
| --- | --- | --- | --- | --- |
| 100 | 5.78 | 1.23 | 4.71 | 2660 |
| 300 | 1.94 | 2.54 | 0.763 | 2220 |
| 600 | 1.41 | 2.89 | 0.489 | 2020 |

#### Which phonons carry it

| Frequency (THz) | Particle conductivity at 300 K (mW/(m K)) |
| --- | --- |
| 0.00 to 0.95 | 356.8 |
| 0.95 to 1.90 | 729.8 |
| 1.90 to 2.85 | 95.3 |
| 2.85 to 3.81 | 28.6 |
| 3.81 to 4.76 | 15.5 |
| 4.76 to 5.71 | 9.1 |
| 5.71 to 6.66 | 6.2 |
| 6.66 to 7.61 | 6.8 |
| 7.61 to 8.56 | 5.8 |
| 8.56 to 9.52 | 5.2 |
| 9.52 to 10.47 | 4.5 |
| 10.47 to 11.42 | 3.4 |
| 11.42 to 12.37 | 4.0 |
| 12.37 to 13.32 | 1.8 |
| 13.32 to 14.27 | 1.7 |
| 14.27 to 15.23 | 1.9 |
| 15.23 to 16.18 | 2.5 |
| 16.18 to 17.13 | 2.8 |
| 17.13 to 18.08 | 3.6 |
| 18.08 to 19.03 | 1.8 |

| Mean free path up to (nm) | Share of the particle conductivity |
| --- | --- |
| 0.24 | 1.3% |
| 0.48 | 4.0% |
| 0.96 | 6.7% |
| 1.9 | 9.3% |
| 3.9 | 13.5% |
| 7.7 | 20.4% |
| 15 | 29.7% |
| 31 | 47.8% |
| 62 | 77.7% |
| 124 | 93.8% |

Walls a distance L apart add a rate of about v/L to each mode. This is the mean conductivity with them, taking the terms between branches as unchanged, beside that of an isotopically pure crystal.

| T (K) | Large crystal | L = 10 nm | L = 30 nm | L = 100 nm | L = 1,000 nm | No isotopes |
| --- | --- | --- | --- | --- | --- | --- |
| 100 | 5.78 | 0.924 | 1.57 | 2.68 | 4.92 | 5.81 |
| 300 | 1.94 | 1.09 | 1.34 | 1.62 | 1.89 | 1.94 |
| 600 | 1.41 | 1.09 | 1.22 | 1.32 | 1.40 | 1.41 |

#### Convergence

At 300 K, as means over directions in W/(m K):

| Run | Wave vectors | Range of the constants (Å) | As particles | Between branches | Total |
| --- | --- | --- | --- | --- | --- |
| Main | 80 | 5.11 | 1.287 | 0.654 | 1.941 |
| Coarser mesh | 27 | 5.11 | 1.323 | 0.635 | 1.957 |
| Coarser mesh and shorter range | 27 | 4.19 | 1.175 | 0.640 | 1.815 |

The runs' differences give an error bar on the mean at 300 K. Where the finer mesh gives more, what a mesh misses is taken to go as its spacing.

| Source | Arithmetic | Change (W/(m K)) |
| --- | --- | --- |
| Mesh | 1.957 − 1.941 | 0.016 |
| Range of the constants | 1.815 − 1.957 | −0.142 |

The root of the sum of their squares is 0.143 W/(m K).

A finite mesh misses the longest sound waves, and relaxation times treat collisions that keep the crystal momentum as if they resisted the flow. Both tend to make the value too low, and leaving out four-phonon scattering and defects makes it too high.

### Ordering F3-1

The structure (30 atoms in the primitive cell) is at rest in the potential, and its harmonic constants come from a supercell of 3000 atoms.

#### How anharmonic it is

Six supercells were drawn at each temperature from the harmonic phonons' own distribution of displacements, with zero-point motion and without modes under 0.3 THz. The measure is the rms of the force that the harmonic constants miss, over the rms of the whole force. The test's supercell is smaller than the phonons', and has harmonic constants of its own. Perturbation theory is taken here to be rough where that passes 0.4.

| T (K) | All atoms | F | Mg | Sc | In | Sm |
| --- | --- | --- | --- | --- | --- | --- |
| 100 | 0.188 | 0.177 | 0.229 | 0.193 | 0.201 | 0.185 |
| 300 | 0.259 | 0.251 | 0.323 | 0.252 | 0.253 | 0.266 |
| 600 | 0.350 | 0.337 | 0.415 | 0.338 | 0.345 | 0.369 |

#### Third-order force constants

Each atom of the primitive cell was moved by ±0.03 Å along each axis, together with each atom within 5.07 Å of it, in a supercell of 120 atoms. That took 42,984 supercells. From the force F on a third atom, Φ = −[F(+,+) − F(+,−) − F(−,+) + F(−,−)]/(4h²), where h is the step. The constants were kept for the 23,094 ordered sets of three atoms, the first in the primitive cell, that all lie within that range of one another. They should not depend on the order of the three, and averaging over the orders changed them by 0.42%. They should also sum to zero over any one atom, since moving the whole crystal costs nothing. The cut-off breaks that rule slightly, and restoring it changed them by 1.16%.

#### Widths

A mode decays into two others, or merges with one, at a rate given by the golden rule, and its width is that rate over 2π. The sum runs over a mesh of 192 wave vectors, of which 70 are distinct, with tetrahedra for the conservation of energy. Natural isotopes add a width that doesn't depend on temperature. Widths here are full widths in THz, and a lifetime is τ = 1/(2π × width). These are the optical modes at Γ. The rule fails for a mode that is wider than its frequency, and overstates the isotopes' width in a flat branch. No separate long-range electric term is added to the phonons, so the splitting of longitudinal from transverse optical modes is missing at Γ and rough near it.

| Mode | THz | Width at 100 K | 300 K | 600 K | From isotopes | Lifetime at 300 K (ps) |
| --- | --- | --- | --- | --- | --- | --- |
| 4 | 1.75 | 0.0062 | 0.0270 | 0.0568 | 0.0001 | 5.88 |
| 5 | 1.95 | 0.0065 | 0.0306 | 0.0653 | 0.0003 | 5.14 |
| 6 | 2.14 | 0.0090 | 0.0379 | 0.0792 | 0.0000 | 4.19 |
| 7 | 2.22 | 0.0095 | 0.0452 | 0.0962 | 0.0001 | 3.51 |
| 8 | 2.43 | 0.0131 | 0.0611 | 0.1297 | 0.0001 | 2.60 |
| 9 | 2.76 | 0.0200 | 0.0886 | 0.1863 | 0.0001 | 1.79 |
| 10 | 2.80 | 0.0213 | 0.0968 | 0.2044 | 0.0001 | 1.64 |
| 11 | 2.87 | 0.0224 | 0.1046 | 0.2215 | 0.0000 | 1.52 |
| 12 | 3.25 | 0.0199 | 0.0911 | 0.1926 | 0.0004 | 1.74 |
| 13 | 3.49 | 0.0176 | 0.0815 | 0.1733 | 0.0002 | 1.95 |
| 14 | 3.57 | 0.0216 | 0.1013 | 0.2156 | 0.0001 | 1.57 |
| 15 | 3.74 | 0.0165 | 0.0761 | 0.1617 | 0.0000 | 2.09 |
| 16 | 3.79 | 0.0240 | 0.1191 | 0.2585 | 0.0003 | 1.33 |
| 17 | 3.89 | 0.0172 | 0.0833 | 0.1796 | 0.0002 | 1.91 |
| 18 | 3.99 | 0.0247 | 0.1035 | 0.2183 | 0.0002 | 1.53 |
| 19 | 4.18 | 0.0238 | 0.1157 | 0.2520 | 0.0001 | 1.38 |
| 20 | 4.26 | 0.0229 | 0.1042 | 0.2218 | 0.0003 | 1.52 |
| 21 | 4.42 | 0.0225 | 0.0955 | 0.2020 | 0.0003 | 1.66 |
| 22 | 4.53 | 0.0272 | 0.1183 | 0.2508 | 0.0002 | 1.34 |
| 23 | 4.59 | 0.0342 | 0.1377 | 0.2891 | 0.0001 | 1.15 |
| 24 | 4.81 | 0.0245 | 0.1038 | 0.2180 | 0.0001 | 1.53 |
| 25 | 5.03 | 0.0313 | 0.1285 | 0.2694 | 0.0010 | 1.23 |
| 26 | 5.11 | 0.0339 | 0.1406 | 0.2955 | 0.0002 | 1.13 |
| 27 | 5.14 | 0.0586 | 0.2106 | 0.4367 | 0.0000 | 0.755 |
| 28 | 5.27 | 0.0321 | 0.1304 | 0.2750 | 0.0001 | 1.22 |
| 29 | 5.39 | 0.0338 | 0.1485 | 0.3156 | 0.0000 | 1.07 |
| 30 | 5.51 | 0.0346 | 0.1288 | 0.2684 | 0.0030 | 1.21 |
| 31 | 5.58 | 0.0346 | 0.1436 | 0.3031 | 0.0001 | 1.11 |
| 32 | 5.69 | 0.0413 | 0.1546 | 0.3232 | 0.0002 | 1.03 |
| 33 | 5.76 | 0.0368 | 0.1407 | 0.2942 | 0.0001 | 1.13 |
| 34 | 5.85 | 0.0373 | 0.1419 | 0.2963 | 0.0001 | 1.12 |
| 35 | 6.04 | 0.0533 | 0.2005 | 0.4185 | 0.0002 | 0.793 |
| 36 | 6.06 | 0.0517 | 0.1826 | 0.3782 | 0.0002 | 0.871 |
| 37 | 6.31 | 0.0576 | 0.2079 | 0.4322 | 0.0002 | 0.765 |
| 38 | 6.41 | 0.1201 | 0.3776 | 0.7676 | 0.0001 | 0.421 |
| 39 | 6.49 | 0.0752 | 0.2492 | 0.5102 | 0.0005 | 0.638 |
| 40 | 6.83 | 0.0419 | 0.1497 | 0.3107 | 0.0005 | 1.06 |
| 41 | 6.84 | 0.0636 | 0.2235 | 0.4631 | 0.0005 | 0.711 |
| 42 | 7.05 | 0.0613 | 0.1993 | 0.4085 | 0.0001 | 0.798 |
| 43 | 7.37 | 0.0608 | 0.2099 | 0.4336 | 0.0003 | 0.757 |
| 44 | 7.45 | 0.0788 | 0.2576 | 0.5292 | 0.0002 | 0.617 |
| 45 | 7.56 | 0.0575 | 0.1848 | 0.3778 | 0.0001 | 0.861 |
| 46 | 7.68 | 0.0637 | 0.2409 | 0.5066 | 0.0006 | 0.659 |
| 47 | 7.87 | 0.0678 | 0.2264 | 0.4670 | 0.0002 | 0.702 |
| 48 | 7.91 | 0.0746 | 0.2699 | 0.5639 | 0.0000 | 0.590 |
| 49 | 8.03 | 0.0801 | 0.2508 | 0.5127 | 0.0004 | 0.634 |
| 50 | 8.16 | 0.0804 | 0.2461 | 0.5009 | 0.0002 | 0.646 |
| 51 | 8.38 | 0.0856 | 0.2585 | 0.5269 | 0.0001 | 0.615 |
| 52 | 8.53 | 0.0942 | 0.2888 | 0.5883 | 0.0003 | 0.551 |
| 53 | 8.55 | 0.0720 | 0.2152 | 0.4366 | 0.0000 | 0.740 |
| 54 | 8.90 | 0.0864 | 0.2697 | 0.5494 | 0.0008 | 0.588 |
| 55 | 8.95 | 0.0953 | 0.2770 | 0.5591 | 0.0003 | 0.574 |
| 56 | 9.31 | 0.1165 | 0.3348 | 0.6754 | 0.0010 | 0.474 |
| 57 | 9.32 | 0.0942 | 0.2627 | 0.5276 | 0.0008 | 0.604 |
| 58 | 9.59 | 0.1003 | 0.2911 | 0.5879 | 0.0090 | 0.530 |
| 59 | 9.64 | 0.1312 | 0.3518 | 0.7022 | 0.0005 | 0.452 |
| 60 | 9.85 | 0.1410 | 0.3707 | 0.7383 | 0.0006 | 0.429 |
| 61 | 10.15 | 0.1538 | 0.4281 | 0.8613 | 0.0037 | 0.369 |
| 62 | 10.48 | 0.1581 | 0.3996 | 0.7899 | 0.0001 | 0.398 |
| 63 | 10.53 | 0.1381 | 0.3703 | 0.7381 | 0.0004 | 0.429 |
| 64 | 10.77 | 0.1199 | 0.3081 | 0.6107 | 0.0005 | 0.516 |
| 65 | 10.97 | 0.1696 | 0.4766 | 0.9567 | 0.0198 | 0.321 |
| 66 | 11.27 | 0.1574 | 0.4113 | 0.8165 | 0.0079 | 0.380 |
| 67 | 11.47 | 0.1242 | 0.3456 | 0.6921 | 0.0142 | 0.442 |
| 68 | 11.98 | 0.1361 | 0.3398 | 0.6719 | 0.0019 | 0.466 |
| 69 | 12.21 | 0.1416 | 0.3313 | 0.6461 | 0.0145 | 0.460 |
| 70 | 12.69 | 0.1279 | 0.2988 | 0.5838 | 0.0032 | 0.527 |
| 71 | 12.79 | 0.2275 | 0.5239 | 1.0172 | 0.0020 | 0.303 |
| 72 | 12.83 | 0.1823 | 0.4321 | 0.8444 | 0.0061 | 0.363 |
| 73 | 13.21 | 0.1630 | 0.3749 | 0.7300 | 0.0044 | 0.420 |
| 74 | 13.22 | 0.1310 | 0.3133 | 0.6150 | 0.0007 | 0.507 |
| 75 | 13.35 | 0.2999 | 0.6376 | 1.2198 | 0.0181 | 0.243 |
| 76 | 13.65 | 0.1533 | 0.3399 | 0.6576 | 0.0009 | 0.467 |
| 77 | 13.98 | 0.1427 | 0.3549 | 0.7030 | 0.0021 | 0.446 |
| 78 | 14.01 | 0.1759 | 0.3909 | 0.7540 | 0.0045 | 0.403 |
| 79 | 14.21 | 0.1720 | 0.3804 | 0.7342 | 0.0005 | 0.418 |
| 80 | 14.31 | 0.0839 | 0.2571 | 0.5301 | 0.0000 | 0.619 |
| 81 | 14.50 | 0.1214 | 0.3174 | 0.6356 | 0.0000 | 0.501 |
| 82 | 14.66 | 0.1435 | 0.3486 | 0.6876 | 0.0000 | 0.457 |
| 83 | 15.63 | 0.2144 | 0.4423 | 0.8386 | 0.0002 | 0.360 |
| 84 | 15.95 | 0.1123 | 0.2260 | 0.4277 | 0.0000 | 0.704 |
| 85 | 16.51 | 0.1514 | 0.3146 | 0.5966 | 0.0013 | 0.504 |
| 86 | 16.57 | 0.2121 | 0.4238 | 0.7979 | 0.0047 | 0.371 |
| 87 | 18.01 | 0.2041 | 0.3698 | 0.6787 | 0.0003 | 0.430 |
| 88 | 18.11 | 0.2645 | 0.4791 | 0.8790 | 0.0003 | 0.332 |
| 89 | 18.49 | 0.2575 | 0.4667 | 0.8556 | 0.0054 | 0.337 |
| 90 | 18.68 | 0.3268 | 0.5945 | 1.0895 | 0.0005 | 0.267 |

Over the whole mesh at 300 K, with the branches numbered by frequency and the means weighted by heat capacity:

| Branch | Mean THz | Heat capacity (kJ/(m³ K)) | Mean speed (km/s) | Mean width (THz) | Particle conductivity (mW/(m K)) |
| --- | --- | --- | --- | --- | --- |
| 1 | 1.46 | 33.3 | 1.770 | 0.0219 | 487.7 |
| 2 | 1.66 | 33.2 | 1.799 | 0.0279 | 422.3 |
| 3 | 1.89 | 33.2 | 1.579 | 0.0350 | 283.5 |
| 4 | 2.07 | 33.3 | 1.267 | 0.0377 | 109.1 |
| 5 | 2.28 | 33.2 | 0.875 | 0.0451 | 40.3 |
| 6 | 2.42 | 33.2 | 0.833 | 0.0495 | 36.1 |
| 7 | 2.56 | 33.2 | 0.814 | 0.0551 | 30.4 |
| 8 | 2.69 | 33.1 | 0.792 | 0.0590 | 25.5 |
| 9 | 2.84 | 33.0 | 0.571 | 0.0695 | 11.7 |
| 10 | 2.95 | 33.0 | 0.680 | 0.0700 | 17.9 |
| 11 | 3.14 | 32.9 | 0.567 | 0.0751 | 10.1 |
| 12 | 3.26 | 32.9 | 0.401 | 0.0837 | 4.6 |
| 13 | 3.37 | 32.8 | 0.417 | 0.0848 | 4.9 |
| 14 | 3.50 | 32.8 | 0.404 | 0.0868 | 4.5 |
| 15 | 3.64 | 32.7 | 0.504 | 0.0878 | 7.9 |
| 16 | 3.75 | 32.6 | 0.417 | 0.0915 | 4.2 |
| 17 | 3.88 | 32.6 | 0.386 | 0.0914 | 3.5 |
| 18 | 3.99 | 32.5 | 0.437 | 0.0975 | 4.1 |
| 19 | 4.10 | 32.4 | 0.461 | 0.0981 | 4.9 |
| 20 | 4.20 | 32.4 | 0.493 | 0.1006 | 5.9 |
| 21 | 4.34 | 32.3 | 0.385 | 0.1031 | 3.2 |
| 22 | 4.46 | 32.2 | 0.421 | 0.1048 | 3.9 |
| 23 | 4.63 | 32.1 | 0.433 | 0.1126 | 3.9 |
| 24 | 4.76 | 32.0 | 0.506 | 0.1169 | 4.9 |
| 25 | 4.89 | 32.0 | 0.424 | 0.1256 | 3.0 |
| 26 | 5.00 | 31.9 | 0.436 | 0.1294 | 3.1 |
| 27 | 5.14 | 31.8 | 0.369 | 0.1351 | 2.3 |
| 28 | 5.23 | 31.7 | 0.404 | 0.1328 | 2.7 |
| 29 | 5.38 | 31.6 | 0.461 | 0.1494 | 3.2 |
| 30 | 5.49 | 31.5 | 0.499 | 0.1457 | 3.6 |
| 31 | 5.63 | 31.4 | 0.446 | 0.1607 | 2.9 |
| 32 | 5.75 | 31.3 | 0.467 | 0.1580 | 3.0 |
| 33 | 5.89 | 31.2 | 0.556 | 0.1691 | 4.0 |
| 34 | 6.01 | 31.1 | 0.635 | 0.1797 | 5.4 |
| 35 | 6.16 | 31.0 | 0.467 | 0.2035 | 2.2 |
| 36 | 6.27 | 30.9 | 0.402 | 0.2052 | 1.6 |
| 37 | 6.44 | 30.8 | 0.581 | 0.2023 | 3.4 |
| 38 | 6.55 | 30.7 | 0.510 | 0.2014 | 2.7 |
| 39 | 6.67 | 30.6 | 0.548 | 0.2006 | 3.5 |
| 40 | 6.80 | 30.5 | 0.503 | 0.2066 | 2.5 |
| 41 | 6.95 | 30.4 | 0.492 | 0.2198 | 2.4 |
| 42 | 7.12 | 30.2 | 0.593 | 0.2191 | 3.2 |
| 43 | 7.25 | 30.1 | 0.510 | 0.2244 | 2.4 |
| 44 | 7.38 | 30.0 | 0.478 | 0.2220 | 2.1 |
| 45 | 7.55 | 29.8 | 0.414 | 0.2293 | 1.5 |
| 46 | 7.68 | 29.7 | 0.405 | 0.2380 | 1.4 |
| 47 | 7.86 | 29.5 | 0.365 | 0.2413 | 1.2 |
| 48 | 7.96 | 29.4 | 0.328 | 0.2536 | 0.8 |
| 49 | 8.11 | 29.3 | 0.438 | 0.2775 | 1.5 |
| 50 | 8.25 | 29.1 | 0.585 | 0.2821 | 2.3 |
| 51 | 8.43 | 29.0 | 0.452 | 0.2773 | 1.5 |
| 52 | 8.52 | 28.9 | 0.493 | 0.2691 | 2.2 |
| 53 | 8.67 | 28.7 | 0.532 | 0.2896 | 2.3 |
| 54 | 8.79 | 28.6 | 0.596 | 0.3013 | 2.5 |
| 55 | 9.07 | 28.3 | 0.577 | 0.2787 | 2.3 |
| 56 | 9.28 | 28.1 | 0.683 | 0.2734 | 3.5 |
| 57 | 9.52 | 27.8 | 0.791 | 0.3456 | 4.0 |
| 58 | 9.72 | 27.6 | 0.777 | 0.3505 | 4.3 |
| 59 | 9.91 | 27.4 | 0.625 | 0.3803 | 2.3 |
| 60 | 10.05 | 27.2 | 0.741 | 0.3683 | 3.1 |
| 61 | 10.24 | 27.0 | 0.585 | 0.3617 | 1.7 |
| 62 | 10.40 | 26.8 | 0.599 | 0.3776 | 2.0 |
| 63 | 10.74 | 26.4 | 0.709 | 0.3828 | 2.6 |
| 64 | 10.88 | 26.3 | 0.620 | 0.3804 | 1.8 |
| 65 | 11.07 | 26.1 | 0.730 | 0.3910 | 2.5 |
| 66 | 11.29 | 25.8 | 0.634 | 0.3855 | 1.8 |
| 67 | 11.69 | 25.3 | 1.508 | 0.3811 | 15.3 |
| 68 | 11.93 | 25.0 | 0.952 | 0.3809 | 5.9 |
| 69 | 12.23 | 24.7 | 0.417 | 0.3626 | 0.9 |
| 70 | 12.46 | 24.4 | 0.664 | 0.3733 | 2.7 |
| 71 | 12.66 | 24.2 | 0.761 | 0.4327 | 3.0 |
| 72 | 12.76 | 24.0 | 1.040 | 0.3935 | 6.9 |
| 73 | 13.15 | 23.6 | 0.448 | 0.4324 | 1.1 |
| 74 | 13.28 | 23.4 | 0.335 | 0.4707 | 0.4 |
| 75 | 13.54 | 23.1 | 0.647 | 0.4362 | 1.5 |
| 76 | 13.74 | 22.8 | 0.588 | 0.3869 | 1.4 |
| 77 | 14.05 | 22.4 | 0.390 | 0.3960 | 0.6 |
| 78 | 14.16 | 22.3 | 0.307 | 0.3995 | 0.4 |
| 79 | 14.32 | 22.1 | 0.283 | 0.3504 | 0.3 |
| 80 | 14.40 | 22.0 | 0.320 | 0.3537 | 0.4 |
| 81 | 14.69 | 21.6 | 0.490 | 0.3561 | 0.9 |
| 82 | 15.22 | 21.0 | 1.105 | 0.3589 | 5.7 |
| 83 | 15.77 | 20.3 | 0.747 | 0.3721 | 2.4 |
| 84 | 16.03 | 20.0 | 0.775 | 0.3580 | 2.3 |
| 85 | 16.61 | 19.3 | 0.724 | 0.3648 | 1.8 |
| 86 | 17.02 | 18.8 | 1.287 | 0.3926 | 6.3 |
| 87 | 18.10 | 17.4 | 1.025 | 0.4810 | 2.4 |
| 88 | 18.28 | 17.2 | 0.799 | 0.4809 | 1.4 |
| 89 | 18.57 | 16.9 | 0.534 | 0.4627 | 0.7 |
| 90 | 18.78 | 16.7 | 0.658 | 0.4795 | 1.3 |

The heat capacity comes to 2.54 MJ/(m³ K), and the last column to 1.71 W/(m K). The mean mode moves at 0.62 km/s and has a width of 0.22 THz, against a mean spacing between branches of 19.12/90 = 0.21 THz. Weighted by the particle conductivity, the median speed is 2.30 km/s, the median lifetime 7.3 ps and the median mean free path 18 nm.

#### The conductivity

Conductivities are in W/(m K). x, y and z are the Cartesian axes in which the conventional cell's unit vectors are a = (1.000, 0.000, 0.000), b = (0.000, 1.000, 0.000), c = (−0.078, 0.000, 0.997).

| T (K) | xx | yy | zz | yz | xz | xy | Mean as particles | Mean between branches | Mean in total | Width ÷ frequency, capped at 100%, mean by heat capacity |
| --- | --- | --- | --- | --- | --- | --- | --- | --- | --- | --- |
| 50 | 19.934 | 22.887 | 33.061 | 0.000 | 3.585 | 0.000 | 25.196 | 0.098 | 25.294 | 0.2% |
| 100 | 5.817 | 6.571 | 9.480 | 0.000 | 0.848 | 0.000 | 7.044 | 0.246 | 7.289 | 0.7% |
| 150 | 3.410 | 3.801 | 5.583 | 0.000 | 0.420 | 0.000 | 3.899 | 0.366 | 4.265 | 1.2% |
| 200 | 2.534 | 2.806 | 4.180 | 0.000 | 0.269 | 0.000 | 2.710 | 0.463 | 3.173 | 1.8% |
| 300 | 1.843 | 2.020 | 3.027 | 0.000 | 0.152 | 0.000 | 1.709 | 0.587 | 2.297 | 2.8% |
| 400 | 1.555 | 1.688 | 2.504 | 0.000 | 0.106 | 0.000 | 1.259 | 0.657 | 1.916 | 3.8% |
| 500 | 1.398 | 1.504 | 2.196 | 0.000 | 0.082 | 0.000 | 0.999 | 0.700 | 1.699 | 4.7% |
| 600 | 1.299 | 1.386 | 1.989 | 0.000 | 0.068 | 0.000 | 0.829 | 0.729 | 1.558 | 5.7% |
| 750 | 1.204 | 1.272 | 1.780 | 0.000 | 0.054 | 0.000 | 0.661 | 0.757 | 1.418 | 7.1% |
| 900 | 1.144 | 1.197 | 1.637 | 0.000 | 0.046 | 0.000 | 0.550 | 0.776 | 1.326 | 8.6% |

At 300 K the principal values are 1.82, 2.02 and 3.05, and the terms between branches give 26% of the mean. From 300 to 600 K the mean goes as T to the power −0.56, where particles with a classical heat capacity would give −1. The value at 50 K hangs on few modes, and is the least sure.

With the heat capacity C, the mean conductivity gives the diffusivity κ/C, which sets how fast a change of temperature spreads, and the effusivity √(κC), which sets how much heat a surface takes up.

| T (K) | κ (W/(m K)) | C (MJ/(m³ K)) | Diffusivity (mm²/s) | Effusivity (W √s/(m² K)) |
| --- | --- | --- | --- | --- |
| 100 | 7.29 | 1.23 | 5.95 | 2990 |
| 300 | 2.30 | 2.54 | 0.903 | 2420 |
| 600 | 1.56 | 2.89 | 0.540 | 2120 |

#### Which phonons carry it

| Frequency (THz) | Particle conductivity at 300 K (mW/(m K)) |
| --- | --- |
| 0.00 to 0.96 | 362.2 |
| 0.96 to 1.92 | 843.7 |
| 1.92 to 2.88 | 243.0 |
| 2.88 to 3.84 | 52.4 |
| 3.84 to 4.80 | 33.4 |
| 4.80 to 5.76 | 22.4 |
| 5.76 to 6.72 | 23.2 |
| 6.72 to 7.68 | 16.1 |
| 7.68 to 8.64 | 10.8 |
| 8.64 to 9.60 | 13.6 |
| 9.60 to 10.56 | 14.0 |
| 10.56 to 11.52 | 8.8 |
| 11.52 to 12.49 | 22.7 |
| 12.49 to 13.45 | 13.5 |
| 13.45 to 14.41 | 4.2 |
| 14.41 to 15.37 | 6.2 |
| 15.37 to 16.33 | 5.2 |
| 16.33 to 17.29 | 5.8 |
| 17.29 to 18.25 | 4.8 |
| 18.25 to 19.21 | 3.3 |

| Mean free path up to (nm) | Share of the particle conductivity |
| --- | --- |
| 0.24 | 0.6% |
| 0.48 | 3.6% |
| 0.96 | 9.0% |
| 1.9 | 14.6% |
| 3.9 | 19.7% |
| 7.7 | 30.1% |
| 15 | 45.9% |
| 31 | 63.3% |
| 62 | 87.3% |
| 124 | 94.4% |

Walls a distance L apart add a rate of about v/L to each mode. This is the mean conductivity with them, taking the terms between branches as unchanged, beside that of an isotopically pure crystal.

| T (K) | Large crystal | L = 10 nm | L = 30 nm | L = 100 nm | L = 1,000 nm | No isotopes |
| --- | --- | --- | --- | --- | --- | --- |
| 100 | 7.29 | 1.35 | 2.33 | 3.81 | 6.37 | 7.35 |
| 300 | 2.30 | 1.31 | 1.64 | 1.96 | 2.24 | 2.30 |
| 600 | 1.56 | 1.20 | 1.35 | 1.47 | 1.55 | 1.56 |

#### Convergence

At 300 K, as means over directions in W/(m K):

| Run | Wave vectors | Range of the constants (Å) | As particles | Between branches | Total |
| --- | --- | --- | --- | --- | --- |
| Main | 192 | 5.07 | 1.709 | 0.587 | 2.297 |
| Coarser mesh | 72 | 5.07 | 1.425 | 0.579 | 2.003 |
| Coarser mesh and shorter range | 72 | 4.16 | 1.283 | 0.584 | 1.867 |

The runs' differences give an error bar on the mean at 300 K. Where the finer mesh gives more, what a mesh misses is taken to go as its spacing.

| Source | Arithmetic | Change (W/(m K)) |
| --- | --- | --- |
| Mesh, carried on to an endless one | (2.297 − 2.003)/(∛(192/72) − 1) | 0.760 |
| Range of the constants | 1.867 − 2.003 | −0.136 |

The root of the sum of their squares is 0.772 W/(m K).

A finite mesh misses the longest sound waves, and relaxation times treat collisions that keep the crystal momentum as if they resisted the flow. Both tend to make the value too low, and leaving out four-phonon scattering and defects makes it too high.

### The polymorph's values

| T (K) | Mean over directions (W/(m K)) | Share from coherence between branches | Spread among orderings |
| --- | --- | --- | --- |
| 100 | 6.45 | 3% | 0.53 |
| 200 | 2.83 | 18% | 0.20 |
| 300 | 2.09 | 31% | 0.12 |
| 600 | 1.48 | 54% | 0.056 |
| 900 | 1.29 | 65% | 0.035 |

At 300 K the mean is 2.1 ± 0.6 W/(m K). That bar is the mean's alone, and covers the mesh and the range of the third-order constants, but those constants weren't tested against DFT for ordering F3-4, ordering F3-15 or ordering F3-1. It doesn't cover the harmonic supercell's size, four-phonon scattering, the shift of frequencies with temperature or defects, which may matter more.

At 300 K ordering F3-4 conducts 2.37, 2.31 and 1.86 W/(m K) along its conventional axes a, b and c. Half of its particle part comes from mean free paths under 35 nm, and grains of 30 nm would bring the average over the orderings down to 1.42 W/(m K).

The error bar is the weighted mean of the orderings' own, which are 0.851 for ordering F3-4, 0.143 for ordering F3-15 and 0.772 for ordering F3-1. In ordering F3-4 a coarser mesh changes the value at 300 K by −17%, so it isn't converged to better than that. A screw axis or glide plane pairs bands on the zone's faces. Where the mesh has points there, their heat can be counted as coherence, so that share may be too high and the particle part too low. The total is hardly affected, but the figures for grains and free paths rest on the particle part. In ordering F3-1 a coarser mesh changes the value at 300 K by −13%, so it isn't converged to better than that. With the force constants interpolated between the supercell's own wave vectors, ordering F3-15 has imaginary modes down to 0.61i THz, which are left out of any sum that meets them. At q = (−1/6, 1/6, 0) in the conventional cell's reciprocal axes, interpolation gives 0.61i THz, and a supercell that holds that wave vector gives 0.47 THz. So that mode is an artefact of the interpolation. False softness tends to overstate the atoms' thermal motion, and makes other values that hang on the lowest modes less sure. For Mg in ordering F3-4 44% of the rms force isn't harmonic at 600 K, so that element's motion is rough from there. For Mg in ordering F3-15 41% of the rms force isn't harmonic at 600 K, so that element's motion is rough from there. For Mg in ordering F3-1 42% of the rms force isn't harmonic at 600 K, so that element's motion is rough from there. No separate long-range electric term is added to the phonons, so the splitting of longitudinal from transverse optical modes is missing at Γ and rough near it. The values are for a perfect crystal, and assume that the phase survives at each temperature.



## Inelastic neutron scattering of polymorph F3

The phonons here are calculated in the learned interatomic potential that was used for the structure search.

A neutron that creates a phonon loses that phonon's energy, so the scattering at each momentum transfer Q maps the spectrum. For one mode of angular frequency ω and eigenvector e, the strength is |Σ b·exp(−Q·U·Q/2)·(Q·e)/√m|²·(n + 1)·ħ/(2ω). Σ runs over the primitive cell's N atoms, b is the natural element's coherent scattering length in pymatgen's table, U the atom's mean square displacement, m its mass and n the mode's occupation. The dynamical matrix is taken at Q with the atoms' positions in its phases, so e already holds the phase factor through which the atoms interfere. S(Q, E) is the sum of the strengths in an energy bin, averaged over the directions of Q, and divided by N and by the bin's width. Modes under 0.1 THz are left out.

Polymorph F3 is an ensemble of orderings. This covers ordering F3-4 (P1, 60 atoms), ordering F3-15 (P1, 60 atoms) and ordering F3-1 (Pc, 30 atoms), which stand for 53%, 35% and 8% of its weight at 300 K, each for itself and for any uncalculated orderings that are assigned to it.

### Ordering F3-4

The phonons are the learned potential's, from a supercell of 3180 atoms. In each of 40 shells of Q, 0.25 1/Å thick, 100 vectors were drawn at random. The table gives S(Q, E) in thousandths of fm² per meV and atom, averaged over ranges of Q in 1/Å. Empty rows are skipped. Below the optical modes the scattering comes from few of the vectors, and is the least sure. Warming fills the low modes, but its thermal factor also weakens every one-phonon line, so the warm spectrum can lie under the cold one at high energies.

| Energy (meV) | 20 K, Q 0 to 2 | 20 K, Q 2 to 4 | 20 K, Q 4 to 6 | 20 K, Q 6 to 8 | 20 K, Q 8 to 10 | 300 K, Q 2 to 10 |
| --- | --- | --- | --- | --- | --- | --- |
| 0.0 to 2.0 | 0.2 | 4.3 | 8.5 | 7.9 | 13.6 | 61.8 |
| 2.0 to 4.1 | 0.7 | 7.3 | 21.3 | 35.9 | 37.9 | 130.8 |
| 4.1 to 6.1 | 1.3 | 15.5 | 34.7 | 72.0 | 112.3 | 197.8 |
| 6.1 to 8.2 | 2.4 | 25.0 | 62.0 | 123.6 | 169.8 | 249.3 |
| 8.2 to 10.2 | 2.6 | 34.6 | 75.6 | 154.3 | 206.2 | 246.3 |
| 10.2 to 12.3 | 2.8 | 40.7 | 97.8 | 168.9 | 242.6 | 229.6 |
| 12.3 to 14.3 | 2.8 | 38.3 | 95.3 | 170.6 | 235.2 | 192.2 |
| 14.3 to 16.4 | 3.2 | 39.3 | 90.7 | 169.9 | 232.0 | 171.4 |
| 16.4 to 18.4 | 3.3 | 34.3 | 84.3 | 152.6 | 211.2 | 145.0 |
| 18.4 to 20.5 | 2.6 | 26.1 | 63.5 | 118.2 | 165.4 | 104.3 |
| 20.5 to 22.5 | 3.3 | 29.0 | 70.4 | 131.0 | 177.4 | 107.6 |
| 22.5 to 24.6 | 3.0 | 26.1 | 62.7 | 119.1 | 157.5 | 93.0 |
| 24.6 to 26.6 | 3.1 | 24.8 | 56.9 | 110.8 | 154.2 | 83.2 |
| 26.6 to 28.7 | 3.1 | 23.6 | 54.2 | 99.0 | 141.6 | 74.1 |
| 28.7 to 30.7 | 2.5 | 19.7 | 45.8 | 85.4 | 117.0 | 61.9 |
| 30.7 to 32.8 | 2.8 | 18.8 | 44.6 | 82.3 | 112.1 | 58.5 |
| 32.8 to 34.8 | 2.8 | 17.9 | 44.3 | 78.6 | 112.2 | 56.2 |
| 34.8 to 36.9 | 2.8 | 16.6 | 43.3 | 76.1 | 106.0 | 53.3 |
| 36.9 to 38.9 | 1.5 | 10.1 | 24.7 | 45.9 | 64.3 | 31.7 |
| 38.9 to 41.0 | 1.0 | 7.6 | 19.1 | 35.7 | 52.1 | 25.3 |
| 41.0 to 43.0 | 1.4 | 11.0 | 27.7 | 53.4 | 75.9 | 36.7 |
| 43.0 to 45.1 | 1.3 | 9.9 | 22.7 | 45.0 | 67.9 | 30.9 |
| 45.1 to 47.1 | 1.1 | 8.8 | 21.8 | 41.7 | 59.7 | 27.9 |
| 47.1 to 49.2 | 0.6 | 5.0 | 12.6 | 23.6 | 34.4 | 16.0 |
| 49.2 to 51.2 | 0.9 | 5.8 | 15.2 | 29.0 | 40.5 | 18.6 |
| 51.2 to 53.3 | 1.6 | 7.9 | 23.5 | 38.4 | 60.0 | 26.5 |
| 53.3 to 55.3 | 1.3 | 6.2 | 19.1 | 31.4 | 50.8 | 21.4 |
| 55.3 to 57.3 | 1.3 | 6.1 | 18.3 | 28.8 | 48.9 | 19.9 |
| 57.3 to 59.4 | 1.8 | 8.2 | 24.0 | 38.8 | 62.5 | 25.9 |
| 59.4 to 61.4 | 1.2 | 5.2 | 16.4 | 24.5 | 41.7 | 16.5 |
| 61.4 to 63.5 | 0.8 | 3.3 | 9.2 | 15.3 | 25.9 | 9.7 |
| 63.5 to 65.5 | 0.8 | 3.3 | 9.9 | 14.9 | 27.7 | 10.0 |
| 65.5 to 67.6 | 0.7 | 3.0 | 9.2 | 13.5 | 21.5 | 8.6 |
| 67.6 to 69.6 | 0.6 | 2.6 | 6.9 | 12.1 | 20.8 | 7.6 |
| 69.6 to 71.7 | 0.3 | 1.5 | 4.0 | 6.3 | 10.0 | 3.9 |
| 71.7 to 73.7 | 0.1 | 0.5 | 1.8 | 3.1 | 4.5 | 1.8 |
| 73.7 to 75.8 | 0.8 | 2.4 | 7.7 | 11.3 | 19.0 | 7.0 |
| 75.8 to 77.8 | 1.3 | 4.7 | 14.0 | 20.8 | 34.1 | 12.8 |
| 77.8 to 79.9 | 0.3 | 1.2 | 3.8 | 5.6 | 9.3 | 3.4 |

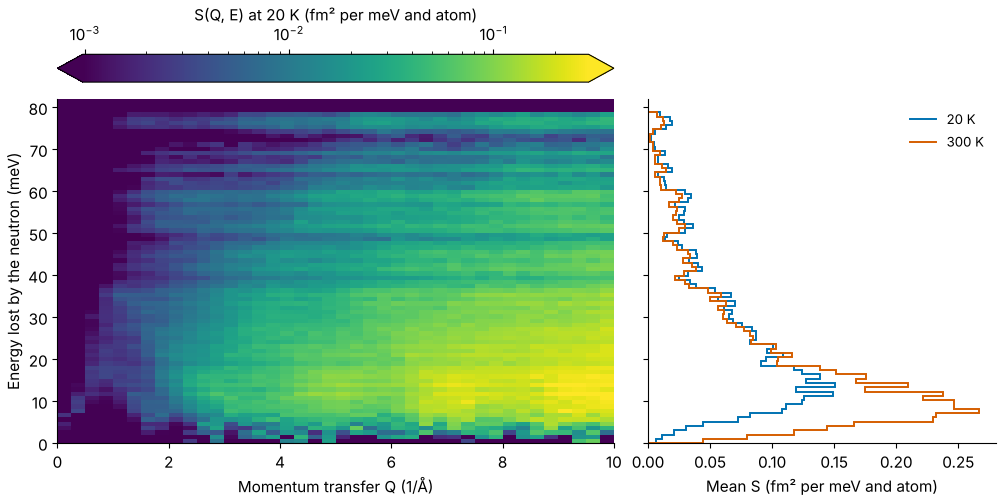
The coherent one-phonon scattering by a powder of ordering F3-4 at 20 K (left, on a logarithmic scale), and its mean over Q from 2 to 10 1/Å at two temperatures (right). The speckle comes from sampling 100 vectors in each shell of Q.

These are the peaks of the mean spectrum at 20 K. A peak is a bin, 1.02 meV wide, that stands over three combined standard errors above the dip between it and any higher one. The search starts after the first bin that lies wholly above 0.1 THz, and at most the ten highest are listed.

| Energy (meV) | THz | S (fm² per meV and atom) | Standard error of S over ten batches of directions |
| --- | --- | --- | --- |
| 11.8 | 2.85 | 0.1492 | ±0.0026 |
| 13.8 | 3.34 | 0.1508 | ±0.0017 |
| 15.9 | 3.84 | 0.1389 | ±0.0018 |
| 21.0 | 5.08 | 0.1084 | ±0.0011 |
| 33.3 | 8.05 | 0.0701 | ±0.0007 |
| 35.3 | 8.54 | 0.0667 | ±0.0012 |
| 41.5 | 10.03 | 0.0438 | ±0.0007 |
| 44.5 | 10.77 | 0.0397 | ±0.0010 |
| 51.7 | 12.50 | 0.0361 | ±0.0005 |
| 58.9 | 14.24 | 0.0350 | ±0.0005 |

### Ordering F3-15

The phonons are the learned potential's, from a supercell of 3420 atoms. In each of 40 shells of Q, 0.25 1/Å thick, 100 vectors were drawn at random. The table gives S(Q, E) in thousandths of fm² per meV and atom, averaged over ranges of Q in 1/Å. Empty rows are skipped. Below the optical modes the scattering comes from few of the vectors, and is the least sure. Warming fills the low modes, but its thermal factor also weakens every one-phonon line, so the warm spectrum can lie under the cold one at high energies.

| Energy (meV) | 20 K, Q 0 to 2 | 20 K, Q 2 to 4 | 20 K, Q 4 to 6 | 20 K, Q 6 to 8 | 20 K, Q 8 to 10 | 300 K, Q 2 to 10 |
| --- | --- | --- | --- | --- | --- | --- |
| 0.0 to 2.1 | 0.6 | 2.0 | 3.7 | 12.4 | 16.5 | 60.3 |
| 2.1 to 4.1 | 0.6 | 11.8 | 15.9 | 28.8 | 48.5 | 131.2 |
| 4.1 to 6.2 | 1.2 | 13.9 | 34.1 | 62.7 | 98.9 | 176.5 |
| 6.2 to 8.2 | 2.1 | 22.6 | 59.4 | 123.9 | 152.9 | 234.3 |
| 8.2 to 10.3 | 2.6 | 32.5 | 78.7 | 150.1 | 196.0 | 240.1 |
| 10.3 to 12.3 | 2.8 | 39.5 | 93.6 | 175.9 | 236.0 | 227.1 |
| 12.3 to 14.4 | 2.9 | 38.4 | 97.5 | 180.9 | 236.5 | 198.6 |
| 14.4 to 16.4 | 3.3 | 39.6 | 96.1 | 171.1 | 234.3 | 175.7 |
| 16.4 to 18.5 | 3.2 | 35.4 | 86.8 | 162.9 | 213.2 | 151.1 |
| 18.5 to 20.5 | 2.7 | 27.7 | 68.4 | 122.6 | 168.3 | 109.0 |
| 20.5 to 22.6 | 3.0 | 29.1 | 71.1 | 130.5 | 180.3 | 108.4 |
| 22.6 to 24.6 | 3.0 | 26.0 | 60.5 | 113.5 | 156.0 | 90.3 |
| 24.6 to 26.7 | 3.1 | 25.7 | 59.6 | 113.8 | 152.2 | 84.9 |
| 26.7 to 28.7 | 3.1 | 22.6 | 54.6 | 98.1 | 139.7 | 73.2 |
| 28.7 to 30.8 | 2.8 | 19.8 | 46.6 | 83.5 | 125.1 | 62.9 |
| 30.8 to 32.8 | 2.8 | 19.1 | 45.3 | 82.8 | 118.9 | 60.0 |
| 32.8 to 34.9 | 2.7 | 16.4 | 40.5 | 75.4 | 106.7 | 53.1 |
| 34.9 to 36.9 | 2.6 | 17.3 | 42.6 | 73.2 | 107.4 | 52.9 |
| 36.9 to 39.0 | 1.5 | 10.4 | 24.8 | 45.5 | 66.4 | 32.2 |
| 39.0 to 41.0 | 1.2 | 9.9 | 24.3 | 43.5 | 67.0 | 31.6 |
| 41.0 to 43.1 | 1.3 | 10.0 | 25.2 | 44.6 | 67.0 | 31.9 |
| 43.1 to 45.1 | 1.2 | 8.6 | 21.0 | 41.8 | 60.4 | 28.1 |
| 45.1 to 47.2 | 0.9 | 6.7 | 17.0 | 33.9 | 46.6 | 22.3 |
| 47.2 to 49.2 | 0.7 | 4.7 | 12.8 | 24.0 | 35.0 | 16.2 |
| 49.2 to 51.3 | 1.0 | 6.7 | 18.0 | 32.0 | 50.0 | 21.9 |
| 51.3 to 53.3 | 1.6 | 8.1 | 21.5 | 37.4 | 59.4 | 25.8 |
| 53.3 to 55.4 | 1.3 | 6.6 | 20.1 | 31.7 | 50.5 | 21.6 |
| 55.4 to 57.4 | 1.2 | 5.8 | 17.4 | 29.7 | 45.9 | 19.3 |
| 57.4 to 59.5 | 1.7 | 7.6 | 23.4 | 37.9 | 60.3 | 25.0 |
| 59.5 to 61.5 | 1.6 | 7.5 | 21.9 | 34.7 | 58.3 | 22.9 |
| 61.5 to 63.6 | 0.4 | 1.7 | 4.6 | 7.2 | 12.1 | 4.7 |
| 63.6 to 65.6 | 0.9 | 3.7 | 10.5 | 17.2 | 29.5 | 10.9 |
| 65.6 to 67.7 | 0.8 | 3.3 | 9.6 | 14.7 | 25.3 | 9.5 |
| 67.7 to 69.7 | 0.5 | 1.9 | 5.3 | 8.9 | 15.0 | 5.5 |
| 69.7 to 71.8 | 0.3 | 1.6 | 4.3 | 7.1 | 12.2 | 4.4 |
| 71.8 to 73.8 | 0.1 | 0.5 | 1.6 | 2.4 | 3.6 | 1.4 |
| 73.8 to 75.9 | 0.9 | 2.9 | 8.5 | 13.5 | 21.0 | 8.0 |
| 75.9 to 77.9 | 1.2 | 4.2 | 12.2 | 18.8 | 31.8 | 11.6 |
| 77.9 to 80.0 | 0.4 | 1.4 | 4.3 | 6.6 | 10.4 | 3.9 |

These are the peaks of the mean spectrum at 20 K. A peak is a bin, 1.03 meV wide, that stands over three combined standard errors above the dip between it and any higher one. The search starts after the first bin that lies wholly above 0.1 THz, and at most the ten highest are listed.

| Energy (meV) | THz | S (fm² per meV and atom) | Standard error of S over ten batches of directions |
| --- | --- | --- | --- |
| 11.8 | 2.85 | 0.1464 | ±0.0022 |
| 13.8 | 3.35 | 0.1483 | ±0.0021 |
| 15.9 | 3.84 | 0.1423 | ±0.0023 |
| 21.0 | 5.08 | 0.1037 | ±0.0012 |
| 35.4 | 8.55 | 0.0632 | ±0.0008 |
| 40.5 | 9.79 | 0.0397 | ±0.0006 |
| 51.8 | 12.52 | 0.0335 | ±0.0005 |
| 55.9 | 13.51 | 0.0298 | ±0.0004 |
| 60.0 | 14.50 | 0.0336 | ±0.0004 |
| 65.1 | 15.74 | 0.0227 | ±0.0003 |

### Ordering F3-1

The phonons are the learned potential's, from a supercell of 3000 atoms. In each of 40 shells of Q, 0.25 1/Å thick, 100 vectors were drawn at random. The table gives S(Q, E) in thousandths of fm² per meV and atom, averaged over ranges of Q in 1/Å. Empty rows are skipped. Below the optical modes the scattering comes from few of the vectors, and is the least sure. Warming fills the low modes, but its thermal factor also weakens every one-phonon line, so the warm spectrum can lie under the cold one at high energies.

| Energy (meV) | 20 K, Q 0 to 2 | 20 K, Q 2 to 4 | 20 K, Q 4 to 6 | 20 K, Q 6 to 8 | 20 K, Q 8 to 10 | 300 K, Q 2 to 10 |
| --- | --- | --- | --- | --- | --- | --- |
| 0.0 to 2.1 | 0.1 | 5.0 | 8.8 | 16.8 | 9.6 | 82.8 |
| 2.1 to 4.1 | 0.4 | 6.2 | 16.9 | 34.8 | 45.1 | 126.5 |
| 4.1 to 6.2 | 1.6 | 15.1 | 31.8 | 73.7 | 106.8 | 189.8 |
| 6.2 to 8.2 | 2.5 | 28.8 | 56.7 | 124.3 | 184.9 | 257.8 |
| 8.2 to 10.3 | 2.8 | 36.1 | 81.0 | 173.1 | 239.3 | 275.8 |
| 10.3 to 12.3 | 2.7 | 39.2 | 93.7 | 176.3 | 240.0 | 228.8 |
| 12.3 to 14.4 | 2.4 | 37.9 | 86.5 | 166.5 | 226.3 | 182.3 |
| 14.4 to 16.4 | 2.9 | 39.2 | 90.7 | 173.2 | 239.5 | 173.9 |
| 16.4 to 18.5 | 3.1 | 33.5 | 83.4 | 148.1 | 208.4 | 142.3 |
| 18.5 to 20.6 | 2.7 | 27.9 | 68.6 | 120.5 | 165.8 | 106.9 |
| 20.6 to 22.6 | 3.0 | 29.0 | 65.8 | 126.8 | 181.4 | 104.9 |
| 22.6 to 24.7 | 3.0 | 26.2 | 60.6 | 113.4 | 159.4 | 91.8 |
| 24.7 to 26.7 | 2.8 | 24.0 | 56.2 | 108.6 | 147.5 | 80.6 |
| 26.7 to 28.8 | 3.1 | 22.2 | 55.6 | 100.0 | 140.3 | 74.0 |
| 28.8 to 30.8 | 2.6 | 18.7 | 45.9 | 82.6 | 116.8 | 60.7 |
| 30.8 to 32.9 | 2.9 | 18.6 | 45.0 | 82.0 | 110.0 | 58.5 |
| 32.9 to 35.0 | 2.9 | 16.9 | 40.0 | 71.6 | 109.3 | 52.8 |
| 35.0 to 37.0 | 2.6 | 15.9 | 39.2 | 72.6 | 99.9 | 50.7 |
| 37.0 to 39.1 | 1.2 | 8.4 | 21.9 | 37.3 | 55.2 | 27.6 |
| 39.1 to 41.1 | 1.6 | 12.5 | 31.4 | 58.5 | 84.3 | 41.2 |
| 41.1 to 43.2 | 1.5 | 11.6 | 30.1 | 54.2 | 74.9 | 37.4 |
| 43.2 to 45.2 | 1.0 | 9.0 | 19.9 | 43.6 | 60.4 | 28.3 |
| 45.2 to 47.3 | 1.0 | 8.2 | 19.8 | 38.4 | 53.8 | 25.6 |
| 47.3 to 49.3 | 0.7 | 5.1 | 13.0 | 24.1 | 36.7 | 16.7 |
| 49.3 to 51.4 | 1.0 | 6.4 | 17.0 | 31.7 | 46.8 | 20.9 |
| 51.4 to 53.5 | 1.4 | 6.7 | 21.5 | 34.4 | 52.1 | 23.6 |
| 53.5 to 55.5 | 1.8 | 7.4 | 23.7 | 35.0 | 58.8 | 25.1 |
| 55.5 to 57.6 | 0.9 | 4.8 | 14.1 | 22.2 | 37.1 | 15.2 |
| 57.6 to 59.6 | 2.6 | 10.3 | 32.4 | 50.2 | 81.6 | 33.7 |
| 59.6 to 61.7 | 0.9 | 4.0 | 12.0 | 19.5 | 31.4 | 12.4 |
| 61.7 to 63.7 | 0.4 | 1.5 | 4.4 | 6.7 | 12.5 | 4.5 |
| 63.7 to 65.8 | 0.7 | 3.6 | 10.4 | 15.6 | 23.8 | 9.8 |
| 65.8 to 67.9 | 0.7 | 2.6 | 8.1 | 12.3 | 20.9 | 8.0 |
| 67.9 to 69.9 | 0.8 | 3.3 | 9.8 | 13.8 | 23.6 | 9.1 |
| 69.9 to 72.0 | 0.3 | 1.1 | 3.0 | 4.8 | 9.6 | 3.3 |
| 72.0 to 74.0 | 0.2 | 0.8 | 2.4 | 3.2 | 5.8 | 2.1 |
| 74.0 to 76.1 | 0.8 | 3.0 | 8.8 | 13.9 | 21.1 | 8.1 |
| 76.1 to 78.1 | 1.4 | 4.8 | 14.2 | 22.1 | 36.4 | 13.5 |
| 78.1 to 80.2 | 0.1 | 0.2 | 0.7 | 1.0 | 1.7 | 0.6 |

These are the peaks of the mean spectrum at 20 K. A peak is a bin, 1.03 meV wide, that stands over three combined standard errors above the dip between it and any higher one. The search starts after the first bin that lies wholly above 0.1 THz, and at most the ten highest are listed.

| Energy (meV) | THz | S (fm² per meV and atom) | Standard error of S over ten batches of directions |
| --- | --- | --- | --- |
| 11.8 | 2.86 | 0.1491 | ±0.0026 |
| 13.9 | 3.36 | 0.1437 | ±0.0025 |
| 15.9 | 3.85 | 0.1415 | ±0.0014 |
| 20.0 | 4.85 | 0.1061 | ±0.0017 |
| 30.3 | 7.33 | 0.0690 | ±0.0013 |
| 35.5 | 8.58 | 0.0660 | ±0.0008 |
| 40.6 | 9.82 | 0.0552 | ±0.0010 |
| 44.7 | 10.81 | 0.0406 | ±0.0008 |
| 55.0 | 13.30 | 0.0411 | ±0.0010 |
| 59.1 | 14.29 | 0.0486 | ±0.0007 |

### Limits

As a test, six supercells were drawn from the harmonic phonons' own distribution of displacements, with zero-point motion. This is the rms force that the harmonic constants miss in them, as a share of the whole, at the first of 100, 300 and 600 K where it passes 40%. The test's supercell is smaller than the phonons', and has harmonic constants of its own. A large share need not shift an element's mean frequency much.

| T (K) | All atoms of ordering F3-4 | F | Mg | Sc | In | Sm |
| --- | --- | --- | --- | --- | --- | --- |
| 600 | 36% | 35% | 44% | 32% | 36% | 35% |

| T (K) | All atoms of ordering F3-15 | F | Mg | Sc | In | Sm |
| --- | --- | --- | --- | --- | --- | --- |
| 600 | 36% | 34% | 41% | 36% | 38% | 37% |

| T (K) | All atoms of ordering F3-1 | F | Mg | Sc | In | Sm |
| --- | --- | --- | --- | --- | --- | --- |
| 600 | 35% | 34% | 42% | 34% | 34% | 37% |

The bars cover the sampling alone. Incoherent scattering, absorption, scattering by several phonons and the modes' widths are left out, as is which Q and E an instrument can reach. With the force constants interpolated between the supercell's own wave vectors, ordering F3-15 has imaginary modes down to 0.61i THz, which are left out of any sum that meets them. At q = (−1/6, 1/6, 0) in the conventional cell's reciprocal axes, interpolation gives 0.61i THz, and a supercell that holds that wave vector gives 0.47 THz. So that mode is an artefact of the interpolation. False softness tends to overstate the atoms' thermal motion, and makes other values that hang on the lowest modes less sure. For Mg in ordering F3-4 44% of the rms force isn't harmonic at 600 K, so that element's motion is rough from there. For Mg in ordering F3-15 41% of the rms force isn't harmonic at 600 K, so that element's motion is rough from there. For Mg in ordering F3-1 42% of the rms force isn't harmonic at 600 K, so that element's motion is rough from there. No separate long-range electric term is added to the phonons, so the splitting of longitudinal from transverse optical modes is missing at Γ and rough near it. Neutrons are strongly absorbed by natural In and Sm, and that absorption is left out. The scattering length of Sm is complex and depends on energy, and one real number is used for it.

## Powder patterns and thermal motion of polymorph F3

DFT here is VASP in r²SCAN+rVV10.

The phonons here are calculated in the learned interatomic potential that was used for the structure search.

A powder pattern is how a laboratory would recognise the phase. The lines' places follow from the cell by Bragg's law, λ = 2d sin θ, and their strengths from the structure factor F = Σ f·exp(−2π² g·U·g)·exp(2πi g·r), summed over the atoms. Here g is the reciprocal vector of length 1/d, r an atom's place, U its tensor of mean square displacements, and f its scattering strength. For X-rays f starts at the atomic number and falls with sin θ/λ, and for neutrons it's a fixed length, which doesn't grow with the atomic number. Both come from standard tables for neutral, natural atoms. The wavelength is set to λ = 1.5406 Å (copper Kα₁) throughout.

Polymorph F3 is an ensemble of orderings. Patterns were simulated for ordering F3-4 (P1, 60 atoms), ordering F3-15 (P1, 60 atoms) and ordering F3-1 (Pc, 30 atoms), which stand for 53%, 35% and 8% of its weight at 300 K, each for itself and for any uncalculated orderings that are assigned to it. The drawn pattern is their sum with those weights. Each is a periodic ordering, so disorder within a crystal isn't included.

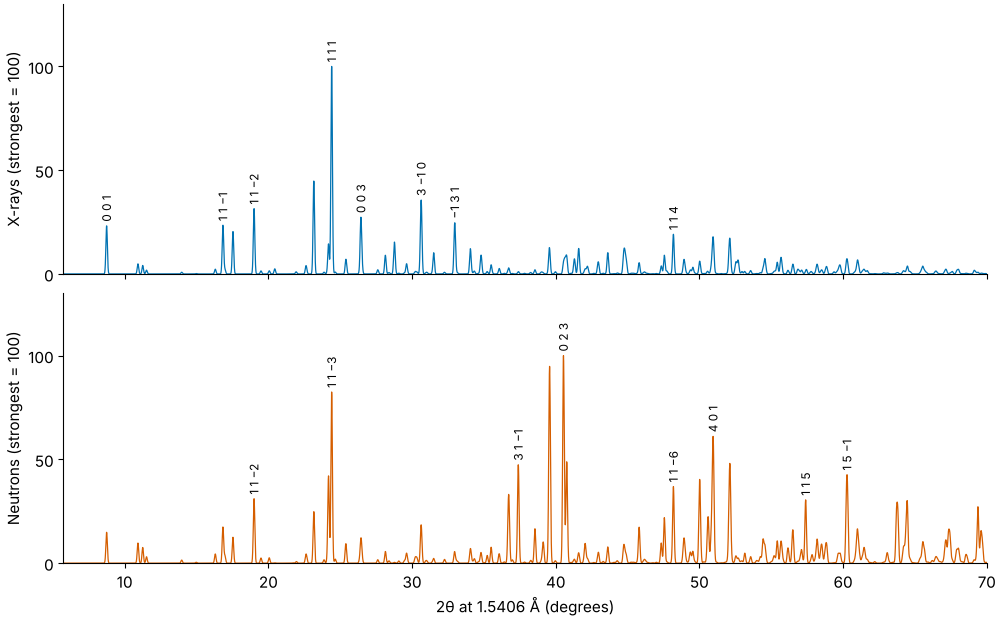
The calculated powder pattern of ordering F3-4, ordering F3-15 and ordering F3-1, added by their weights as separate crystallites, for X-rays (top) and neutrons (bottom). Lines are given a full width of 0.12°, and some strong peaks are labelled, in the conventional cell of ordering F3-4, by the reflection that adds the most at their top.

### Ordering F3-4

DFT's static cell, in P1, has a = 9.268, b = 9.282 and c = 11.354 Å, with α = 102.1°, β = 108.0° and γ = 111.3°. The thermal strain comes from the learned potential's phonons in twelve strained cells. To first order it is the elastic compliance times Σ E·γ/V, where E is a mode's energy with its zero-point part, γ its Grüneisen tensor and V the volume. At 300 K that gives 0.51%, 0.52% and 0.52% along a, b and c. The cell then has a = 9.315, b = 9.330 and c = 11.413 Å, with α = 102.0°, β = 108.2° and γ = 111.3°, which is 1.5% larger in volume. The fractional coordinates are left as DFT's.

#### Thermal motion

An atom of mass m has U = Σ E·e·e*/(m·ω²), averaged over the mesh's wave vectors and summed over the branches, where E is a mode's energy with its zero-point part and e the atom's part of its eigenvector. These come from the learned potential's harmonic phonons, on a mesh of 8×6×6. A finite mesh misses a little of the longest waves' motion. At 300 K the distinct sites have the following, in Å², with B = 8π²U for the mean.

| Element and Wyckoff letter | x | y | z | Least U | Middle | Greatest | Mean U | B |
| --- | --- | --- | --- | --- | --- | --- | --- | --- |
| F a | 0.3602 | 0.5781 | 0.1533 | 0.0071 | 0.0160 | 0.0216 | 0.0149 | 1.18 |
| F a | 0.8251 | 0.5458 | 0.1532 | 0.0073 | 0.0161 | 0.0218 | 0.0150 | 1.19 |
| F a | 0.1250 | 0.5027 | 0.2737 | 0.0073 | 0.0146 | 0.0246 | 0.0155 | 1.22 |
| F a | 0.0180 | 0.8979 | 0.2732 | 0.0073 | 0.0145 | 0.0247 | 0.0155 | 1.23 |
| F a | 0.3422 | 0.8536 | 0.3401 | 0.0075 | 0.0136 | 0.0243 | 0.0151 | 1.19 |
| F a | 0.0815 | 0.7215 | 0.4474 | 0.0070 | 0.0110 | 0.0148 | 0.0109 | 0.86 |
| F a | 0.2368 | 0.2477 | 0.3398 | 0.0074 | 0.0137 | 0.0234 | 0.0149 | 1.17 |
| F a | 0.4767 | 0.6158 | 0.4483 | 0.0072 | 0.0106 | 0.0145 | 0.0108 | 0.85 |
| F a | 0.4985 | 0.1560 | 0.8143 | 0.0072 | 0.0174 | 0.0279 | 0.0175 | 1.38 |
| F a | 0.4007 | 0.5602 | 0.8098 | 0.0070 | 0.0163 | 0.0277 | 0.0170 | 1.34 |
| F a | 0.6218 | 0.8949 | 0.8623 | 0.0076 | 0.0178 | 0.0233 | 0.0162 | 1.28 |
| F a | 0.2138 | 0.9796 | 0.8625 | 0.0073 | 0.0179 | 0.0227 | 0.0160 | 1.26 |
| F a | 0.9686 | 0.9206 | 0.6056 | 0.0066 | 0.0084 | 0.0166 | 0.0105 | 0.83 |
| F a | 0.2183 | 0.2133 | 0.6745 | 0.0075 | 0.0092 | 0.0101 | 0.0089 | 0.71 |
| F a | 0.4366 | 0.8884 | 0.6054 | 0.0065 | 0.0085 | 0.0165 | 0.0105 | 0.83 |
| F a | 0.2099 | 0.7061 | 0.6739 | 0.0075 | 0.0091 | 0.0101 | 0.0089 | 0.70 |
| F a | 0.1883 | 0.4472 | 0.5205 | 0.0069 | 0.0085 | 0.0167 | 0.0107 | 0.84 |
| F a | 0.3236 | 0.0812 | 0.5219 | 0.0069 | 0.0083 | 0.0171 | 0.0108 | 0.85 |
| F a | 0.0897 | 0.6960 | 0.0761 | 0.0067 | 0.0170 | 0.0211 | 0.0149 | 1.18 |
| F a | 0.4603 | 0.3998 | 0.9841 | 0.0078 | 0.0171 | 0.0218 | 0.0156 | 1.23 |
| F a | 0.1351 | 0.2391 | 0.0753 | 0.0070 | 0.0162 | 0.0228 | 0.0153 | 1.21 |
| F a | 0.3328 | 0.7701 | 0.9819 | 0.0078 | 0.0172 | 0.0218 | 0.0156 | 1.23 |
| F a | 0.8603 | 0.0830 | 0.1599 | 0.0071 | 0.0158 | 0.0228 | 0.0152 | 1.20 |
| F a | 0.3314 | 0.0434 | 0.1518 | 0.0072 | 0.0166 | 0.0201 | 0.0146 | 1.16 |
| F a | 0.6239 | 0.0077 | 0.2706 | 0.0072 | 0.0147 | 0.0231 | 0.0150 | 1.18 |
| F a | 0.5183 | 0.3907 | 0.2728 | 0.0072 | 0.0149 | 0.0226 | 0.0149 | 1.18 |
| F a | 0.8330 | 0.3517 | 0.3420 | 0.0074 | 0.0136 | 0.0222 | 0.0144 | 1.14 |
| F a | 0.5828 | 0.2215 | 0.4453 | 0.0072 | 0.0114 | 0.0142 | 0.0109 | 0.86 |
| F a | 0.7340 | 0.7457 | 0.3406 | 0.0074 | 0.0134 | 0.0238 | 0.0149 | 1.17 |
| F a | 0.9745 | 0.1153 | 0.4479 | 0.0072 | 0.0103 | 0.0145 | 0.0107 | 0.84 |
| F a | 0.9969 | 0.6571 | 0.8118 | 0.0071 | 0.0171 | 0.0275 | 0.0172 | 1.36 |
| F a | 0.8991 | 0.0580 | 0.8056 | 0.0070 | 0.0170 | 0.0298 | 0.0179 | 1.42 |
| F a | 0.1306 | 0.3971 | 0.8630 | 0.0075 | 0.0175 | 0.0222 | 0.0157 | 1.24 |
| F a | 0.7109 | 0.4792 | 0.8620 | 0.0073 | 0.0180 | 0.0223 | 0.0159 | 1.25 |
| F a | 0.4663 | 0.4192 | 0.6051 | 0.0066 | 0.0084 | 0.0166 | 0.0105 | 0.83 |
| F a | 0.7166 | 0.7136 | 0.6761 | 0.0075 | 0.0093 | 0.0101 | 0.0089 | 0.71 |
| F a | 0.9370 | 0.3900 | 0.6073 | 0.0065 | 0.0084 | 0.0162 | 0.0104 | 0.82 |
| F a | 0.7104 | 0.2068 | 0.6742 | 0.0075 | 0.0094 | 0.0101 | 0.0090 | 0.71 |
| F a | 0.6912 | 0.9498 | 0.5202 | 0.0068 | 0.0085 | 0.0165 | 0.0106 | 0.84 |
| F a | 0.8242 | 0.5836 | 0.5240 | 0.0068 | 0.0083 | 0.0167 | 0.0106 | 0.84 |
| F a | 0.5920 | 0.2040 | 0.0838 | 0.0068 | 0.0169 | 0.0202 | 0.0146 | 1.15 |
| F a | 0.9612 | 0.8945 | 0.9861 | 0.0079 | 0.0174 | 0.0238 | 0.0163 | 1.29 |
| F a | 0.6278 | 0.7381 | 0.0756 | 0.0069 | 0.0166 | 0.0211 | 0.0149 | 1.17 |
| F a | 0.8362 | 0.2795 | 0.9862 | 0.0079 | 0.0171 | 0.0231 | 0.0160 | 1.26 |
| Mg a | 0.0093 | 0.5243 | 0.5042 | 0.0060 | 0.0073 | 0.0093 | 0.0075 | 0.59 |
| Mg a | 0.7313 | 0.7455 | 0.5075 | 0.0060 | 0.0072 | 0.0094 | 0.0075 | 0.59 |
| Mg a | 0.5118 | 0.0259 | 0.5042 | 0.0061 | 0.0073 | 0.0092 | 0.0075 | 0.59 |
| Mg a | 0.2292 | 0.2425 | 0.5041 | 0.0060 | 0.0073 | 0.0095 | 0.0076 | 0.60 |
| Sc a | 0.1582 | 0.8531 | 0.9794 | 0.0064 | 0.0074 | 0.0081 | 0.0073 | 0.58 |
| Sc a | 0.6558 | 0.3547 | 0.9802 | 0.0065 | 0.0075 | 0.0081 | 0.0074 | 0.58 |
| Sc a | 0.3739 | 0.5709 | 0.9781 | 0.0064 | 0.0076 | 0.0082 | 0.0074 | 0.58 |
| Sc a | 0.5837 | 0.2053 | 0.2574 | 0.0059 | 0.0071 | 0.0077 | 0.0069 | 0.55 |
| In a | 0.8738 | 0.0713 | 0.9802 | 0.0065 | 0.0077 | 0.0081 | 0.0074 | 0.59 |
| In a | 0.0844 | 0.7059 | 0.2575 | 0.0059 | 0.0070 | 0.0079 | 0.0069 | 0.55 |
| In a | 0.3037 | 0.4238 | 0.2582 | 0.0059 | 0.0071 | 0.0079 | 0.0070 | 0.55 |
| In a | 0.7985 | 0.9214 | 0.2586 | 0.0059 | 0.0071 | 0.0081 | 0.0070 | 0.55 |
| Sm a | 0.2430 | 0.9607 | 0.6682 | 0.0052 | 0.0060 | 0.0073 | 0.0062 | 0.49 |
| Sm a | 0.4544 | 0.6740 | 0.6668 | 0.0052 | 0.0060 | 0.0074 | 0.0062 | 0.49 |
| Sm a | 0.7413 | 0.4605 | 0.6678 | 0.0052 | 0.0059 | 0.0075 | 0.0062 | 0.49 |
| Sm a | 0.9574 | 0.1766 | 0.6671 | 0.0052 | 0.0060 | 0.0073 | 0.0062 | 0.49 |

| T (K) | Mean U of F | Mean U of Mg | Mean U of Sc | Mean U of In | Mean U of Sm |
| --- | --- | --- | --- | --- | --- |
| 0 | 0.0042 | 0.0026 | 0.0018 | 0.0013 | 0.0011 |
| 100 | 0.0060 | 0.0036 | 0.0030 | 0.0026 | 0.0023 |
| 200 | 0.0096 | 0.0054 | 0.0051 | 0.0048 | 0.0042 |
| 300 | 0.0136 | 0.0075 | 0.0073 | 0.0071 | 0.0062 |
| 400 | 0.0178 | 0.0098 | 0.0095 | 0.0094 | 0.0082 |
| 600 | 0.0263 | 0.0143 | 0.0141 | 0.0140 | 0.0122 |
| 900 | 0.0391 | 0.0212 | 0.0210 | 0.0210 | 0.0183 |

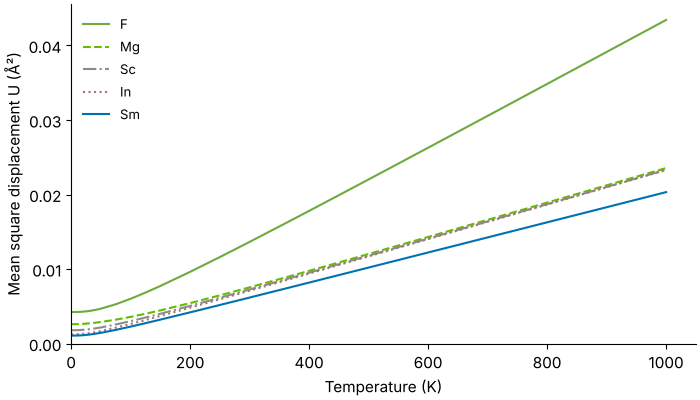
The harmonic mean square displacement along one direction in ordering F3-4, averaged over directions and over each element's atoms. What remains at 0 K is zero-point motion.

#### The strongest X-ray line, worked through

For 1 1 1, d = 3.6458 Å, so 2θ = 24.40° and sin θ/λ = 0.1371 per Å. Each element's sum is over its atoms in the calculated cell of 60, and holds their phases and thermal factors.

| Element | f (electrons) | Sum, real part | Imaginary part |
| --- | --- | --- | --- |
| F | 7.77 | 2.293 | 0.221 |
| Mg | 9.72 | 3.876 | 0.244 |
| Sc | 17.06 | 3.799 | −0.293 |
| In | 43.36 | 3.794 | −0.377 |
| Sm | 54.99 | 1.952 | −3.327 |

Adding f times each sum gives |F| = 440.3 electrons. The line's strength is |F|² times the number of equivalent reflections, 2, times the Lorentz and polarisation factor (1 + cos²2θ)/(sin²θ·cos θ) = 41.9. Neutrons have the same form without the factor 1 + cos²2θ.

#### Lines

From 2θ = 3.1° to 70°, 309 distinct reflections reach 1% of the strongest for X-rays or for neutrons. These are the 150 strongest. Reflections that overlap are listed apart.

| h k l | d (Å) | 2θ (°) | Equivalents | X-ray F (electrons) | X-ray strength (strongest = 100) | Neutron F (fm) | Neutron strength (strongest = 100) |
| --- | --- | --- | --- | --- | --- | --- | --- |
| 0 0 1 | 10.1060 | 8.74 | 2 | 101.2 | 43.0 | 17.7 | 19.2 |
| 1 0 −1 | 8.0879 | 10.93 | 2 | 49.9 | 6.7 | 18.0 | 12.7 |
| 1 0 0 | 7.8573 | 11.25 | 2 | 40.3 | 4.1 | 14.1 | 7.3 |
| 1 −1 0 | 7.6761 | 11.52 | 2 | 51.7 | 6.4 | 17.1 | 10.3 |
| 0 1 1 | 5.4330 | 16.30 | 2 | 50.1 | 3.0 | 18.2 | 5.9 |
| 1 1 −1 | 5.2614 | 16.84 | 2 | 215.3 | 51.6 | 48.0 | 38.3 |
| 0 0 2 | 5.0530 | 17.54 | 2 | 203.2 | 42.2 | 42.4 | 27.6 |
| 1 1 0 | 4.6682 | 19.00 | 2 | 173.0 | 26.0 | 45.8 | 27.6 |
| 1 1 −2 | 4.6654 | 19.01 | 2 | 186.6 | 30.2 | 46.1 | 27.9 |
| 2 0 0 | 3.9287 | 22.61 | 2 | 98.9 | 5.9 | 20.6 | 4.0 |
| 2 −2 0 | 3.8381 | 23.16 | 2 | 389.3 | 87.2 | 70.8 | 44.8 |
| −2 2 1 | 3.6766 | 24.19 | 2 | 223.8 | 26.3 | 96.2 | 76.1 |
| 1 1 1 | 3.6458 | 24.40 | 2 | 440.3 | 100.0 | 97.6 | 77.1 |
| 1 1 −3 | 3.6431 | 24.41 | 2 | 433.3 | 96.7 | 98.1 | 77.8 |
| 2 −2 1 | 3.5056 | 25.39 | 2 | 178.9 | 15.2 | 53.2 | 21.2 |
| 0 0 3 | 3.3687 | 26.44 | 2 | 328.7 | 47.0 | 48.8 | 16.5 |
| 2 0 −3 | 3.3576 | 26.53 | 2 | 118.5 | 6.1 | 20.1 | 2.8 |
| −2 2 2 | 3.1677 | 28.15 | 2 | 226.1 | 19.5 | 44.2 | 12.0 |
| 1 −3 1 | 3.1032 | 28.75 | 2 | 215.9 | 17.0 | 5.0 | 0.1 |
| −3 1 1 | 3.0983 | 28.79 | 2 | 226.3 | 18.6 | 6.6 | 0.3 |
| 1 −3 0 | 3.0163 | 29.59 | 2 | 108.0 | 4.0 | 30.7 | 5.3 |
| 2 −2 2 | 2.9560 | 30.21 | 2 | 87.5 | 2.5 | 31.6 | 5.4 |
| 1 −3 2 | 2.9190 | 30.60 | 2 | 349.8 | 39.0 | 60.0 | 18.9 |
| 3 −1 0 | 2.9156 | 30.64 | 2 | 339.5 | 36.6 | 60.1 | 18.9 |
| 1 1 2 | 2.8379 | 31.50 | 2 | 189.5 | 10.8 | 17.8 | 1.6 |
| 1 1 −4 | 2.8361 | 31.52 | 2 | 197.5 | 11.7 | 19.8 | 1.9 |
| −1 3 1 | 2.7160 | 32.95 | 2 | 307.4 | 25.7 | 23.2 | 2.5 |
| −3 1 3 | 2.7116 | 33.01 | 2 | 304.5 | 25.1 | 18.0 | 1.5 |
| 2 2 −2 | 2.6307 | 34.05 | 2 | 277.2 | 19.5 | 32.2 | 4.5 |
| −2 2 3 | 2.6269 | 34.10 | 2 | 111.4 | 3.1 | 36.6 | 5.8 |
| 1 −3 3 | 2.5781 | 34.77 | 2 | 190.8 | 8.8 | 38.1 | 6.0 |
| 3 −1 1 | 2.5762 | 34.80 | 2 | 203.4 | 10.0 | 35.4 | 5.2 |
| 0 0 4 | 2.5265 | 35.50 | 2 | 184.1 | 7.8 | 57.6 | 13.2 |
| 1 3 −2 | 2.4899 | 36.04 | 2 | 113.8 | 2.9 | 40.5 | 6.4 |
| 2 −2 3 | 2.4463 | 36.71 | 2 | 176.2 | 6.7 | 139.1 | 72.6 |
| 1 3 −3 | 2.4042 | 37.37 | 2 | 70.2 | 1.0 | 110.2 | 44.1 |
| 3 1 −1 | 2.4027 | 37.40 | 2 | 65.4 | 0.9 | 117.5 | 50.1 |
| 2 2 0 | 2.3341 | 38.54 | 2 | 110.7 | 2.4 | 74.4 | 19.0 |
| 2 2 −4 | 2.3327 | 38.56 | 2 | 111.0 | 2.4 | 68.2 | 16.0 |
| 2 −4 1 | 2.3025 | 39.09 | 2 | 74.2 | 1.0 | 55.9 | 10.5 |
| −4 2 1 | 2.2995 | 39.14 | 2 | 40.6 | 0.3 | 55.2 | 10.2 |
| 1 1 3 | 2.2782 | 39.53 | 2 | 151.6 | 4.2 | 51.0 | 8.5 |
| 2 −4 0 | 2.2772 | 39.54 | 2 | 220.2 | 8.8 | 164.1 | 88.4 |
| 1 1 −5 | 2.2769 | 39.55 | 2 | 154.8 | 4.4 | 50.5 | 8.4 |
| −4 2 2 | 2.2740 | 39.60 | 2 | 222.7 | 9.0 | 167.1 | 91.3 |
| 0 2 3 | 2.2240 | 40.53 | 2 | 157.6 | 4.3 | 175.5 | 96.7 |
| 2 0 −5 | 2.2219 | 40.57 | 2 | 168.5 | 4.9 | 178.7 | 100.0 |
| 1 −3 4 | 2.2187 | 40.63 | 2 | 214.3 | 7.9 | 24.1 | 1.8 |
| 3 −1 2 | 2.2178 | 40.65 | 2 | 219.4 | 8.2 | 18.4 | 1.1 |
| 1 3 −4 | 2.2125 | 40.75 | 2 | 210.8 | 7.6 | 122.6 | 46.7 |
| 3 1 0 | 2.2119 | 40.76 | 2 | 197.5 | 6.6 | 121.2 | 45.6 |
| −2 2 4 | 2.1834 | 41.32 | 2 | 309.6 | 15.8 | 35.2 | 3.7 |
| 0 4 −2 | 2.1716 | 41.55 | 2 | 283.4 | 13.1 | 43.9 | 5.8 |
| 4 0 −2 | 2.1682 | 41.62 | 2 | 295.5 | 14.2 | 41.8 | 5.2 |
| −2 4 1 | 2.1485 | 42.02 | 2 | 101.9 | 1.7 | 56.5 | 9.4 |
| 0 4 −3 | 2.1054 | 42.92 | 2 | 221.8 | 7.5 | 43.4 | 5.3 |
| 4 0 −1 | 2.1028 | 42.98 | 2 | 212.7 | 6.8 | 43.3 | 5.3 |
| 2 2 1 | 2.0741 | 43.60 | 2 | 256.4 | 9.6 | 47.9 | 6.3 |
| 2 2 −5 | 2.0726 | 43.63 | 2 | 268.4 | 10.5 | 50.4 | 7.0 |
| 0 4 0 | 2.0256 | 44.70 | 2 | 246.9 | 8.4 | 29.4 | 2.3 |
| 3 1 −5 | 2.0229 | 44.77 | 2 | 109.2 | 1.6 | 57.4 | 8.7 |
| 4 0 −4 | 2.0220 | 44.79 | 2 | 255.5 | 9.0 | 24.2 | 1.5 |
| 0 0 5 | 2.0212 | 44.81 | 2 | 278.9 | 10.7 | 31.6 | 2.6 |
| −1 3 3 | 2.0178 | 44.89 | 2 | 238.1 | 7.8 | 42.4 | 4.7 |
| −3 1 5 | 2.0155 | 44.94 | 2 | 239.8 | 7.9 | 40.5 | 4.3 |
| 1 3 −5 | 1.9798 | 45.80 | 2 | 200.7 | 5.3 | 88.0 | 19.6 |
| 3 1 1 | 1.9798 | 45.80 | 2 | 220.1 | 6.4 | 80.1 | 16.3 |
| 4 −4 0 | 1.9190 | 47.33 | 2 | 248.7 | 7.5 | 93.0 | 20.7 |
| −4 4 1 | 1.9106 | 47.55 | 2 | 379.8 | 17.4 | 129.6 | 39.9 |
| 1 1 4 | 1.8872 | 48.18 | 2 | 408.8 | 19.5 | 122.4 | 34.8 |
| 1 1 −6 | 1.8863 | 48.20 | 2 | 406.6 | 19.3 | 124.3 | 35.8 |
| 4 −4 1 | 1.8610 | 48.90 | 2 | 246.4 | 6.9 | 18.8 | 0.8 |
| 2 0 −6 | 1.8606 | 48.91 | 2 | 42.1 | 0.2 | 48.9 | 5.4 |
| 0 4 1 | 1.8604 | 48.92 | 2 | 183.5 | 3.8 | 71.8 | 11.7 |
| 4 0 −5 | 1.8572 | 49.01 | 2 | 204.2 | 4.7 | 67.0 | 10.1 |
| −2 2 5 | 1.8437 | 49.39 | 2 | 189.2 | 4.0 | 53.8 | 6.4 |
| −4 4 2 | 1.8383 | 49.55 | 2 | 240.8 | 6.4 | 64.0 | 9.1 |
| 1 −5 1 | 1.8229 | 49.99 | 2 | 97.9 | 1.0 | 55.5 | 6.7 |
| 2 2 2 | 1.8229 | 49.99 | 2 | 231.9 | 5.8 | 127.4 | 35.4 |
| 2 2 −6 | 1.8216 | 50.03 | 2 | 213.6 | 4.9 | 127.2 | 35.3 |
| −5 1 3 | 1.8196 | 50.09 | 2 | 134.5 | 1.9 | 59.9 | 7.8 |
| 3 −5 1 | 1.8038 | 50.56 | 2 | 78.5 | 0.6 | 104.7 | 23.5 |
| −5 3 1 | 1.8019 | 50.62 | 2 | 89.0 | 0.8 | 101.5 | 22.0 |
| 3 −5 0 | 1.7969 | 50.77 | 2 | 135.0 | 1.9 | 61.1 | 7.9 |
| 1 3 2 | 1.7950 | 50.83 | 2 | 100.9 | 1.1 | 52.7 | 5.9 |
| −5 3 2 | 1.7948 | 50.83 | 2 | 130.8 | 1.8 | 63.7 | 8.6 |
| 0 4 −5 | 1.7919 | 50.92 | 2 | 447.3 | 20.6 | 180.7 | 69.1 |
| 4 0 1 | 1.7910 | 50.95 | 2 | 444.5 | 20.3 | 178.9 | 67.6 |
| 3 −5 2 | 1.7553 | 52.06 | 2 | 433.4 | 18.4 | 151.4 | 46.8 |
| 5 −3 0 | 1.7537 | 52.11 | 2 | 423.9 | 17.6 | 150.8 | 46.4 |
| 4 −4 2 | 1.7528 | 52.14 | 2 | 145.3 | 2.1 | 70.5 | 10.1 |
| −1 3 4 | 1.7407 | 52.53 | 2 | 250.7 | 6.0 | 45.7 | 4.2 |
| −3 1 6 | 1.7392 | 52.58 | 2 | 253.7 | 6.2 | 39.9 | 3.2 |
| −3 5 1 | 1.7364 | 52.67 | 2 | 249.3 | 5.9 | 34.1 | 2.3 |
| −5 3 3 | 1.7344 | 52.74 | 2 | 253.2 | 6.1 | 33.0 | 2.2 |
| −4 4 3 | 1.7214 | 53.17 | 2 | 148.6 | 2.1 | 71.9 | 10.2 |
| 0 0 6 | 1.6843 | 54.43 | 2 | 216.5 | 4.1 | 106.9 | 21.7 |
| 0 4 2 | 1.6814 | 54.53 | 2 | 296.1 | 7.7 | 61.6 | 7.2 |
| 4 0 −6 | 1.6788 | 54.62 | 2 | 273.5 | 6.6 | 67.5 | 8.6 |
| 3 3 −1 | 1.6572 | 55.40 | 2 | 273.9 | 6.4 | 76.6 | 10.8 |
| 3 3 −5 | 1.6565 | 55.42 | 2 | 254.9 | 5.5 | 75.6 | 10.5 |
| 1 −3 6 | 1.6501 | 55.65 | 2 | 329.2 | 9.1 | 79.7 | 11.6 |
| 3 −1 4 | 1.6500 | 55.66 | 2 | 334.1 | 9.4 | 77.2 | 10.9 |
| −3 5 2 | 1.6369 | 56.14 | 2 | 160.1 | 2.1 | 66.3 | 7.9 |
| −5 3 4 | 1.6351 | 56.21 | 2 | 143.4 | 1.7 | 65.7 | 7.8 |
| 2 4 −1 | 1.6283 | 56.47 | 2 | 246.6 | 5.0 | 105.4 | 19.9 |
| 4 2 −5 | 1.6266 | 56.53 | 2 | 271.8 | 6.0 | 93.6 | 15.7 |
| 4 −4 3 | 1.6183 | 56.85 | 2 | 283.7 | 6.5 | 35.1 | 2.2 |
| 2 4 −5 | 1.6119 | 57.09 | 2 | 158.1 | 2.0 | 61.3 | 6.6 |
| 1 1 5 | 1.6045 | 57.38 | 2 | 68.1 | 0.4 | 129.1 | 29.1 |
| 1 1 −7 | 1.6038 | 57.41 | 2 | 65.8 | 0.3 | 125.7 | 27.6 |
| 1 5 −2 | 1.5841 | 58.19 | 2 | 106.3 | 0.9 | 57.0 | 5.6 |
| −4 4 4 | 1.5838 | 58.20 | 2 | 341.0 | 8.8 | 103.8 | 18.4 |
| 1 −5 5 | 1.5779 | 58.44 | 2 | 191.6 | 2.8 | 85.1 | 12.3 |
| 5 −1 1 | 1.5766 | 58.50 | 2 | 194.5 | 2.8 | 86.1 | 12.6 |
| 1 5 −4 | 1.5693 | 58.80 | 2 | 249.8 | 4.6 | 73.2 | 9.0 |
| 5 1 −2 | 1.5677 | 58.86 | 2 | 227.1 | 3.8 | 72.2 | 8.8 |
| 2 −6 1 | 1.5472 | 59.72 | 2 | 255.9 | 4.7 | 57.6 | 5.5 |
| −6 2 3 | 1.5446 | 59.83 | 2 | 232.9 | 3.9 | 58.8 | 5.7 |
| 1 5 −1 | 1.5355 | 60.22 | 2 | 366.1 | 9.4 | 170.8 | 47.3 |
| 5 1 −5 | 1.5331 | 60.32 | 2 | 351.4 | 8.7 | 173.1 | 48.4 |
| −6 2 1 | 1.5182 | 60.98 | 2 | 153.0 | 1.6 | 56.5 | 5.1 |
| −1 3 5 | 1.5179 | 60.99 | 2 | 195.2 | 2.6 | 71.6 | 8.2 |
| −3 5 3 | 1.5174 | 61.02 | 2 | 273.5 | 5.1 | 64.1 | 6.5 |
| −3 1 7 | 1.5168 | 61.04 | 2 | 179.4 | 2.2 | 74.9 | 8.9 |
| −5 3 5 | 1.5159 | 61.08 | 2 | 283.8 | 5.5 | 66.1 | 6.9 |
| 2 −6 0 | 1.5081 | 61.43 | 2 | 159.2 | 1.7 | 59.5 | 5.6 |
| −6 2 4 | 1.5055 | 61.55 | 2 | 175.4 | 2.1 | 61.2 | 5.9 |
| 1 5 0 | 1.4597 | 63.70 | 2 | 62.0 | 0.2 | 128.3 | 24.6 |
| 2 −6 4 | 1.4595 | 63.71 | 2 | 103.6 | 0.7 | 105.3 | 16.6 |
| 6 −2 0 | 1.4578 | 63.79 | 2 | 92.1 | 0.5 | 103.5 | 16.0 |
| 5 1 −6 | 1.4574 | 63.81 | 2 | 84.1 | 0.4 | 130.2 | 25.2 |
| 1 −5 6 | 1.4497 | 64.19 | 2 | 104.3 | 0.7 | 80.0 | 9.4 |
| 5 −1 2 | 1.4489 | 64.23 | 2 | 116.5 | 0.8 | 77.7 | 8.9 |
| −4 4 5 | 1.4443 | 64.46 | 2 | 113.6 | 0.8 | 198.2 | 57.6 |
| 0 0 7 | 1.4437 | 64.49 | 2 | 298.6 | 5.4 | 84.2 | 10.4 |
| 3 −5 5 | 1.4232 | 65.53 | 2 | 263.4 | 4.1 | 101.0 | 14.6 |
| 5 −3 3 | 1.4226 | 65.57 | 2 | 252.2 | 3.7 | 98.3 | 13.8 |
| −3 5 4 | 1.3934 | 67.12 | 2 | 181.5 | 1.8 | 89.1 | 11.0 |
| −5 3 6 | 1.3922 | 67.19 | 2 | 177.1 | 1.7 | 77.5 | 8.3 |
| 4 −6 3 | 1.3898 | 67.32 | 2 | 73.7 | 0.3 | 131.3 | 23.8 |
| 6 −4 1 | 1.3889 | 67.37 | 2 | 69.5 | 0.3 | 132.0 | 24.0 |
| 2 −6 5 | 1.3790 | 67.92 | 2 | 260.9 | 3.7 | 82.6 | 9.3 |
| 6 −2 1 | 1.3777 | 67.99 | 2 | 257.5 | 3.6 | 87.5 | 10.4 |
| 1 5 1 | 1.3684 | 68.52 | 2 | 100.6 | 0.5 | 61.3 | 5.1 |
| 5 1 −7 | 1.3663 | 68.64 | 2 | 97.8 | 0.5 | 68.1 | 6.2 |
| 2 0 6 | 1.3537 | 69.37 | 2 | 134.8 | 0.9 | 145.1 | 27.9 |
| 0 2 −8 | 1.3534 | 69.38 | 2 | 127.8 | 0.8 | 147.2 | 28.7 |
| 0 6 0 | 1.3504 | 69.56 | 2 | 76.9 | 0.3 | 127.1 | 21.3 |
| 6 0 −6 | 1.3480 | 69.70 | 2 | 89.4 | 0.4 | 131.4 | 22.8 |

### Ordering F3-15

DFT's static cell, in P1, has a = 9.269, b = 9.272 and c = 11.357 Å, with α = 102.0°, β = 108.2° and γ = 111.3°. The thermal strain comes from the learned potential's phonons in twelve strained cells. To first order it is the elastic compliance times Σ E·γ/V, where E is a mode's energy with its zero-point part, γ its Grüneisen tensor and V the volume. At 300 K that gives 0.51%, 0.51% and 0.52% along a, b and c. The cell then has a = 9.317, b = 9.319 and c = 11.416 Å, with α = 101.8°, β = 108.3° and γ = 111.3°, which is 1.5% larger in volume. The fractional coordinates are left as DFT's.

#### Thermal motion

An atom of mass m has U = Σ E·e·e*/(m·ω²), averaged over the mesh's wave vectors and summed over the branches, where E is a mode's energy with its zero-point part and e the atom's part of its eigenvector. These come from the learned potential's harmonic phonons, on a mesh of 6×8×6. A finite mesh misses a little of the longest waves' motion. At 300 K the distinct sites have the following, in Å², with B = 8π²U for the mean.

| Element and Wyckoff letter | x | y | z | Least U | Middle | Greatest | Mean U | B |
| --- | --- | --- | --- | --- | --- | --- | --- | --- |
| F a | 0.3607 | 0.5711 | 0.1520 | 0.0073 | 0.0166 | 0.0198 | 0.0146 | 1.15 |
| F a | 0.8303 | 0.5425 | 0.1531 | 0.0071 | 0.0162 | 0.0206 | 0.0146 | 1.15 |
| F a | 0.1335 | 0.5096 | 0.2698 | 0.0072 | 0.0148 | 0.0211 | 0.0144 | 1.13 |
| F a | 0.0157 | 0.8878 | 0.2710 | 0.0072 | 0.0148 | 0.0224 | 0.0148 | 1.17 |
| F a | 0.3320 | 0.8514 | 0.3404 | 0.0072 | 0.0139 | 0.0219 | 0.0143 | 1.13 |
| F a | 0.0825 | 0.7196 | 0.4447 | 0.0074 | 0.0113 | 0.0143 | 0.0110 | 0.87 |
| F a | 0.2380 | 0.2589 | 0.3408 | 0.0075 | 0.0139 | 0.0220 | 0.0144 | 1.14 |
| F a | 0.4731 | 0.6126 | 0.4449 | 0.0072 | 0.0112 | 0.0141 | 0.0109 | 0.86 |
| F a | 0.4988 | 0.1596 | 0.8106 | 0.0071 | 0.0167 | 0.0273 | 0.0170 | 1.34 |
| F a | 0.4017 | 0.5617 | 0.8100 | 0.0072 | 0.0167 | 0.0277 | 0.0172 | 1.36 |
| F a | 0.6221 | 0.8968 | 0.8608 | 0.0073 | 0.0185 | 0.0231 | 0.0163 | 1.29 |
| F a | 0.2149 | 0.9858 | 0.8613 | 0.0076 | 0.0182 | 0.0233 | 0.0164 | 1.29 |
| F a | 0.9667 | 0.9183 | 0.6038 | 0.0064 | 0.0086 | 0.0165 | 0.0105 | 0.83 |
| F a | 0.2168 | 0.2135 | 0.6732 | 0.0074 | 0.0092 | 0.0102 | 0.0089 | 0.70 |
| F a | 0.4361 | 0.8890 | 0.6051 | 0.0066 | 0.0084 | 0.0161 | 0.0104 | 0.82 |
| F a | 0.2103 | 0.7084 | 0.6746 | 0.0075 | 0.0092 | 0.0102 | 0.0090 | 0.71 |
| F a | 0.1883 | 0.4490 | 0.5223 | 0.0067 | 0.0083 | 0.0170 | 0.0107 | 0.85 |
| F a | 0.3237 | 0.0836 | 0.5212 | 0.0069 | 0.0086 | 0.0168 | 0.0107 | 0.85 |
| F a | 0.0898 | 0.6937 | 0.0829 | 0.0071 | 0.0167 | 0.0205 | 0.0147 | 1.16 |
| F a | 0.4618 | 0.3987 | 0.9829 | 0.0078 | 0.0173 | 0.0225 | 0.0159 | 1.25 |
| F a | 0.1351 | 0.2428 | 0.0833 | 0.0069 | 0.0169 | 0.0209 | 0.0149 | 1.18 |
| F a | 0.3400 | 0.7722 | 0.9856 | 0.0079 | 0.0174 | 0.0239 | 0.0164 | 1.29 |
| F a | 0.8584 | 0.0831 | 0.1594 | 0.0074 | 0.0155 | 0.0233 | 0.0154 | 1.22 |
| F a | 0.3264 | 0.0477 | 0.1583 | 0.0071 | 0.0161 | 0.0228 | 0.0153 | 1.21 |
| F a | 0.6235 | 0.0023 | 0.2724 | 0.0073 | 0.0144 | 0.0245 | 0.0154 | 1.22 |
| F a | 0.5115 | 0.3941 | 0.2703 | 0.0072 | 0.0145 | 0.0229 | 0.0149 | 1.17 |
| F a | 0.8439 | 0.3559 | 0.3406 | 0.0074 | 0.0135 | 0.0240 | 0.0150 | 1.18 |
| F a | 0.5814 | 0.2215 | 0.4464 | 0.0073 | 0.0104 | 0.0145 | 0.0107 | 0.85 |
| F a | 0.7342 | 0.7448 | 0.3397 | 0.0076 | 0.0135 | 0.0235 | 0.0148 | 1.17 |
| F a | 0.9753 | 0.1135 | 0.4459 | 0.0070 | 0.0108 | 0.0147 | 0.0108 | 0.86 |
| F a | 0.9961 | 0.6522 | 0.8072 | 0.0071 | 0.0173 | 0.0312 | 0.0185 | 1.46 |
| F a | 0.9045 | 0.0582 | 0.8079 | 0.0074 | 0.0171 | 0.0303 | 0.0182 | 1.44 |
| F a | 0.1315 | 0.3956 | 0.8622 | 0.0074 | 0.0176 | 0.0227 | 0.0159 | 1.26 |
| F a | 0.7137 | 0.4828 | 0.8618 | 0.0075 | 0.0177 | 0.0222 | 0.0158 | 1.25 |
| F a | 0.4656 | 0.4197 | 0.6058 | 0.0064 | 0.0084 | 0.0165 | 0.0104 | 0.82 |
| F a | 0.7160 | 0.7125 | 0.6742 | 0.0074 | 0.0093 | 0.0103 | 0.0090 | 0.71 |
| F a | 0.9346 | 0.3874 | 0.6051 | 0.0066 | 0.0084 | 0.0166 | 0.0105 | 0.83 |
| F a | 0.7097 | 0.2049 | 0.6732 | 0.0075 | 0.0092 | 0.0103 | 0.0090 | 0.71 |
| F a | 0.6890 | 0.9475 | 0.5198 | 0.0068 | 0.0084 | 0.0168 | 0.0107 | 0.84 |
| F a | 0.8200 | 0.5795 | 0.5205 | 0.0068 | 0.0085 | 0.0167 | 0.0107 | 0.84 |
| F a | 0.5903 | 0.1977 | 0.0753 | 0.0070 | 0.0165 | 0.0214 | 0.0150 | 1.18 |
| F a | 0.9526 | 0.8909 | 0.9879 | 0.0080 | 0.0165 | 0.0253 | 0.0166 | 1.31 |
| F a | 0.6298 | 0.7356 | 0.0747 | 0.0067 | 0.0165 | 0.0213 | 0.0149 | 1.17 |
| F a | 0.8374 | 0.2804 | 0.9816 | 0.0078 | 0.0168 | 0.0237 | 0.0161 | 1.27 |
| Mg a | 0.0106 | 0.5270 | 0.5061 | 0.0059 | 0.0072 | 0.0094 | 0.0075 | 0.59 |
| Mg a | 0.7280 | 0.7428 | 0.5049 | 0.0060 | 0.0072 | 0.0094 | 0.0075 | 0.60 |
| Mg a | 0.5093 | 0.0234 | 0.5023 | 0.0059 | 0.0073 | 0.0095 | 0.0076 | 0.60 |
| Mg a | 0.2286 | 0.2445 | 0.5033 | 0.0059 | 0.0073 | 0.0094 | 0.0075 | 0.59 |
| Sc a | 0.0831 | 0.7026 | 0.2576 | 0.0061 | 0.0070 | 0.0078 | 0.0070 | 0.55 |
| Sc a | 0.3026 | 0.4249 | 0.2575 | 0.0061 | 0.0071 | 0.0077 | 0.0070 | 0.55 |
| Sc a | 0.6578 | 0.3559 | 0.9783 | 0.0066 | 0.0075 | 0.0082 | 0.0074 | 0.59 |
| Sc a | 0.3751 | 0.5692 | 0.9782 | 0.0066 | 0.0076 | 0.0080 | 0.0074 | 0.58 |
| In a | 0.1571 | 0.8531 | 0.9804 | 0.0067 | 0.0075 | 0.0083 | 0.0075 | 0.59 |
| In a | 0.8736 | 0.0731 | 0.9805 | 0.0066 | 0.0076 | 0.0084 | 0.0075 | 0.59 |
| In a | 0.5866 | 0.2080 | 0.2572 | 0.0060 | 0.0071 | 0.0079 | 0.0070 | 0.55 |
| In a | 0.8002 | 0.9195 | 0.2572 | 0.0060 | 0.0069 | 0.0080 | 0.0070 | 0.55 |
| Sm a | 0.2429 | 0.9622 | 0.6666 | 0.0052 | 0.0059 | 0.0077 | 0.0063 | 0.50 |
| Sm a | 0.4547 | 0.6748 | 0.6664 | 0.0052 | 0.0059 | 0.0077 | 0.0062 | 0.49 |
| Sm a | 0.7388 | 0.4582 | 0.6660 | 0.0052 | 0.0060 | 0.0074 | 0.0062 | 0.49 |
| Sm a | 0.9561 | 0.1747 | 0.6664 | 0.0052 | 0.0059 | 0.0076 | 0.0062 | 0.49 |

| T (K) | Mean U of F | Mean U of Mg | Mean U of Sc | Mean U of In | Mean U of Sm |
| --- | --- | --- | --- | --- | --- |
| 0 | 0.0042 | 0.0026 | 0.0018 | 0.0013 | 0.0011 |
| 100 | 0.0060 | 0.0036 | 0.0030 | 0.0027 | 0.0023 |
| 200 | 0.0096 | 0.0054 | 0.0050 | 0.0049 | 0.0042 |
| 300 | 0.0137 | 0.0075 | 0.0072 | 0.0072 | 0.0062 |
| 400 | 0.0178 | 0.0097 | 0.0094 | 0.0096 | 0.0083 |
| 600 | 0.0263 | 0.0143 | 0.0139 | 0.0143 | 0.0123 |
| 900 | 0.0392 | 0.0212 | 0.0208 | 0.0214 | 0.0185 |

#### The strongest X-ray line, worked through

For 1 1 1, d = 3.6450 Å, so 2θ = 24.40° and sin θ/λ = 0.1372 per Å. Each element's sum is over its atoms in the calculated cell of 60, and holds their phases and thermal factors.

| Element | f (electrons) | Sum, real part | Imaginary part |
| --- | --- | --- | --- |
| F | 7.77 | 2.425 | 0.168 |
| Mg | 9.72 | 3.872 | 0.188 |
| Sc | 17.06 | 3.802 | −0.340 |
| In | 43.36 | 3.793 | −0.323 |
| Sm | 54.99 | 1.901 | −3.362 |

Adding f times each sum gives |F| = 439.3 electrons. The line's strength is |F|² times the number of equivalent reflections, 2, times the Lorentz and polarisation factor (1 + cos²2θ)/(sin²θ·cos θ) = 41.9. Neutrons have the same form without the factor 1 + cos²2θ.

#### Lines

From 2θ = 3.1° to 70°, 332 distinct reflections reach 1% of the strongest for X-rays or for neutrons. These are the 150 strongest. Reflections that overlap are listed apart.

| h k l | d (Å) | 2θ (°) | Equivalents | X-ray F (electrons) | X-ray strength (strongest = 100) | Neutron F (fm) | Neutron strength (strongest = 100) |
| --- | --- | --- | --- | --- | --- | --- | --- |
| 0 0 1 | 10.1073 | 8.74 | 2 | 104.5 | 46.1 | 26.2 | 41.9 |
| 0 1 0 | 8.0983 | 10.92 | 2 | 68.9 | 12.8 | 24.6 | 23.9 |
| 1 0 0 | 7.8539 | 11.26 | 2 | 40.0 | 4.0 | 13.2 | 6.4 |
| 0 1 −1 | 7.8526 | 11.26 | 2 | 61.5 | 9.6 | 21.5 | 17.1 |
| 1 0 −2 | 5.4318 | 16.31 | 2 | 68.4 | 5.6 | 23.8 | 10.1 |
| 1 1 −1 | 5.2591 | 16.84 | 2 | 164.8 | 30.3 | 29.9 | 14.9 |
| 1 0 1 | 5.2173 | 16.98 | 2 | 74.8 | 6.1 | 24.3 | 9.7 |
| 0 0 2 | 5.0536 | 17.53 | 2 | 175.5 | 31.7 | 25.1 | 9.7 |
| 1 1 0 | 4.6664 | 19.00 | 2 | 206.6 | 37.2 | 48.7 | 31.3 |
| 1 1 −2 | 4.6642 | 19.01 | 2 | 205.9 | 36.9 | 48.8 | 31.4 |
| −2 1 1 | 4.5501 | 19.49 | 2 | 72.3 | 4.3 | 24.5 | 7.5 |
| 2 −2 0 | 3.8354 | 23.17 | 2 | 393.0 | 89.2 | 74.6 | 49.9 |
| −2 2 1 | 3.6777 | 24.18 | 2 | 236.8 | 29.6 | 96.9 | 77.6 |
| 1 1 1 | 3.6450 | 24.40 | 2 | 439.3 | 100.0 | 98.4 | 78.6 |
| 1 1 −3 | 3.6429 | 24.42 | 2 | 438.6 | 99.6 | 97.8 | 77.5 |
| 2 −2 1 | 3.5006 | 25.42 | 2 | 163.4 | 12.7 | 35.4 | 9.4 |
| 0 0 3 | 3.3691 | 26.43 | 2 | 336.5 | 49.6 | 51.7 | 18.6 |
| −2 2 2 | 3.1707 | 28.12 | 2 | 182.1 | 12.7 | 28.6 | 5.0 |
| 1 −3 1 | 3.0991 | 28.78 | 2 | 177.4 | 11.5 | 6.9 | 0.3 |
| −3 1 1 | 3.0985 | 28.79 | 2 | 177.9 | 11.6 | 6.8 | 0.3 |
| 1 −3 0 | 3.0144 | 29.61 | 2 | 140.6 | 6.8 | 25.2 | 3.6 |
| −3 1 2 | 3.0133 | 29.62 | 2 | 141.0 | 6.8 | 25.8 | 3.7 |
| 2 −2 2 | 2.9513 | 30.26 | 2 | 82.8 | 2.3 | 34.2 | 6.3 |
| 3 −1 0 | 2.9141 | 30.66 | 2 | 351.1 | 39.3 | 59.7 | 18.7 |
| 1 −3 2 | 2.9141 | 30.66 | 2 | 351.5 | 39.4 | 60.4 | 19.2 |
| 1 1 2 | 2.8376 | 31.50 | 2 | 156.4 | 7.4 | 22.0 | 2.4 |
| 1 1 −4 | 2.8361 | 31.52 | 2 | 156.8 | 7.4 | 21.5 | 2.3 |
| −1 3 1 | 2.7160 | 32.95 | 2 | 301.6 | 24.8 | 19.4 | 1.7 |
| −3 1 3 | 2.7148 | 32.97 | 2 | 302.6 | 25.0 | 18.0 | 1.5 |
| −2 2 3 | 2.6300 | 34.06 | 2 | 153.5 | 6.0 | 46.8 | 9.5 |
| 2 2 −2 | 2.6295 | 34.07 | 2 | 276.2 | 19.4 | 31.3 | 4.2 |
| 3 −1 1 | 2.5739 | 34.83 | 2 | 218.6 | 11.6 | 35.0 | 5.1 |
| 1 −3 3 | 2.5736 | 34.83 | 2 | 220.3 | 11.7 | 35.5 | 5.2 |
| 2 2 −1 | 2.5452 | 35.23 | 2 | 70.0 | 1.2 | 34.5 | 4.8 |
| 0 0 4 | 2.5268 | 35.50 | 2 | 194.1 | 8.8 | 59.8 | 14.3 |
| 2 −2 3 | 2.4428 | 36.76 | 2 | 176.6 | 6.7 | 138.9 | 72.5 |
| 3 1 −1 | 2.4021 | 37.41 | 2 | 69.0 | 1.0 | 112.0 | 45.7 |
| 1 3 −3 | 2.4018 | 37.41 | 2 | 68.9 | 1.0 | 112.0 | 45.6 |
| 2 2 0 | 2.3332 | 38.56 | 2 | 79.8 | 1.2 | 61.0 | 12.8 |
| 2 2 −4 | 2.3321 | 38.57 | 2 | 82.2 | 1.3 | 60.7 | 12.7 |
| 2 −4 1 | 2.2997 | 39.14 | 2 | 48.3 | 0.4 | 55.5 | 10.3 |
| −4 2 1 | 2.2993 | 39.15 | 2 | 48.8 | 0.4 | 55.7 | 10.4 |
| 1 1 3 | 2.2781 | 39.53 | 2 | 179.5 | 5.9 | 36.7 | 4.4 |
| 1 1 −5 | 2.2771 | 39.55 | 2 | 180.0 | 5.9 | 36.3 | 4.3 |
| 2 −4 0 | 2.2757 | 39.57 | 2 | 223.1 | 9.1 | 165.4 | 90.0 |
| −4 2 2 | 2.2751 | 39.58 | 2 | 224.8 | 9.2 | 165.9 | 90.4 |
| 0 2 3 | 2.2249 | 40.51 | 2 | 160.7 | 4.5 | 177.4 | 99.2 |
| 2 0 −5 | 2.2239 | 40.53 | 2 | 160.6 | 4.5 | 178.2 | 100.0 |
| 3 −1 2 | 2.2157 | 40.69 | 2 | 170.6 | 5.0 | 10.8 | 0.4 |
| 1 −3 4 | 2.2152 | 40.70 | 2 | 169.2 | 4.9 | 11.1 | 0.4 |
| 3 1 0 | 2.2111 | 40.78 | 2 | 198.7 | 6.8 | 123.9 | 47.8 |
| 1 3 −4 | 2.2104 | 40.79 | 2 | 200.3 | 6.9 | 123.5 | 47.5 |
| −2 2 4 | 2.1860 | 41.27 | 2 | 303.2 | 15.3 | 34.6 | 3.6 |
| 0 4 −2 | 2.1690 | 41.60 | 2 | 297.4 | 14.5 | 42.1 | 5.3 |
| 4 0 −2 | 2.1686 | 41.61 | 2 | 295.8 | 14.3 | 42.1 | 5.3 |
| −2 4 1 | 2.1482 | 42.03 | 2 | 107.1 | 1.8 | 47.5 | 6.7 |
| −4 2 3 | 2.1475 | 42.04 | 2 | 107.3 | 1.8 | 47.8 | 6.7 |
| 4 0 −1 | 2.1025 | 42.99 | 2 | 195.2 | 5.8 | 47.1 | 6.3 |
| 0 4 −3 | 2.1024 | 42.99 | 2 | 192.4 | 5.6 | 47.5 | 6.4 |
| 2 2 1 | 2.0735 | 43.62 | 2 | 269.2 | 10.7 | 51.7 | 7.4 |
| 2 2 −5 | 2.0723 | 43.64 | 2 | 266.5 | 10.4 | 51.8 | 7.4 |
| 1 3 1 | 2.0252 | 44.71 | 2 | 139.3 | 2.7 | 45.5 | 5.5 |
| 0 4 0 | 2.0246 | 44.73 | 2 | 208.0 | 6.0 | 36.5 | 3.5 |
| 3 1 −5 | 2.0240 | 44.74 | 2 | 139.9 | 2.7 | 45.0 | 5.4 |
| 4 0 −4 | 2.0235 | 44.75 | 2 | 209.6 | 6.1 | 35.5 | 3.3 |
| 0 0 5 | 2.0215 | 44.80 | 2 | 238.2 | 7.9 | 45.0 | 5.3 |
| −1 3 3 | 2.0190 | 44.86 | 2 | 223.7 | 6.9 | 39.9 | 4.2 |
| −3 1 5 | 2.0181 | 44.88 | 2 | 224.9 | 7.0 | 39.7 | 4.1 |
| 3 1 1 | 1.9789 | 45.82 | 2 | 209.0 | 5.8 | 81.6 | 16.9 |
| 1 3 −5 | 1.9780 | 45.84 | 2 | 208.3 | 5.7 | 81.6 | 16.9 |
| 4 −4 0 | 1.9177 | 47.37 | 2 | 271.6 | 9.0 | 75.3 | 13.6 |
| −4 4 1 | 1.9103 | 47.56 | 2 | 380.8 | 17.5 | 132.5 | 41.8 |
| 1 1 4 | 1.8872 | 48.18 | 2 | 405.1 | 19.3 | 125.2 | 36.6 |
| 1 1 −6 | 1.8865 | 48.20 | 2 | 402.9 | 19.0 | 124.2 | 35.9 |
| 0 4 1 | 1.8601 | 48.93 | 2 | 226.3 | 5.8 | 58.9 | 7.9 |
| 4 0 −5 | 1.8590 | 48.96 | 2 | 225.6 | 5.8 | 60.4 | 8.3 |
| 4 −4 1 | 1.8589 | 48.96 | 2 | 206.4 | 4.8 | 31.6 | 2.3 |
| −2 2 5 | 1.8458 | 49.33 | 2 | 161.8 | 2.9 | 54.2 | 6.6 |
| −4 4 2 | 1.8388 | 49.53 | 2 | 213.1 | 5.0 | 72.5 | 11.7 |
| 2 2 2 | 1.8225 | 50.01 | 2 | 226.4 | 5.5 | 127.6 | 35.6 |
| 2 2 −6 | 1.8214 | 50.04 | 2 | 226.1 | 5.5 | 126.2 | 34.8 |
| 1 −5 1 | 1.8211 | 50.05 | 2 | 111.4 | 1.3 | 54.6 | 6.5 |
| −5 1 3 | 1.8205 | 50.06 | 2 | 112.8 | 1.4 | 54.5 | 6.5 |
| 3 −5 1 | 1.8018 | 50.62 | 2 | 58.7 | 0.4 | 104.7 | 23.5 |
| −5 3 1 | 1.8015 | 50.63 | 2 | 59.8 | 0.4 | 104.0 | 23.2 |
| 3 −5 0 | 1.7957 | 50.81 | 2 | 115.8 | 1.4 | 60.2 | 7.7 |
| −5 3 2 | 1.7953 | 50.82 | 2 | 116.7 | 1.4 | 60.7 | 7.9 |
| 4 0 1 | 1.7899 | 50.98 | 2 | 444.5 | 20.4 | 179.1 | 68.0 |
| 0 4 −5 | 1.7894 | 50.99 | 2 | 443.7 | 20.3 | 178.7 | 67.7 |
| 3 −5 2 | 1.7527 | 52.14 | 2 | 427.5 | 17.9 | 154.7 | 48.9 |
| 5 −3 0 | 1.7526 | 52.15 | 2 | 426.0 | 17.8 | 153.6 | 48.2 |
| 4 −4 2 | 1.7503 | 52.22 | 2 | 165.8 | 2.7 | 68.2 | 9.5 |
| −1 3 4 | 1.7419 | 52.49 | 2 | 264.5 | 6.8 | 38.1 | 2.9 |
| −3 1 6 | 1.7413 | 52.51 | 2 | 263.6 | 6.7 | 38.7 | 3.0 |
| −3 5 1 | 1.7360 | 52.68 | 2 | 256.5 | 6.3 | 23.6 | 1.1 |
| −5 3 3 | 1.7356 | 52.70 | 2 | 256.8 | 6.3 | 25.6 | 1.3 |
| −4 4 3 | 1.7226 | 53.13 | 2 | 187.5 | 3.3 | 58.2 | 6.7 |
| 0 0 6 | 1.6845 | 54.42 | 2 | 251.7 | 5.6 | 93.7 | 16.7 |
| 0 4 2 | 1.6815 | 54.53 | 2 | 280.3 | 7.0 | 64.7 | 8.0 |
| 4 0 −6 | 1.6805 | 54.57 | 2 | 279.9 | 6.9 | 65.6 | 8.2 |
| 3 3 −1 | 1.6565 | 55.42 | 2 | 263.0 | 5.9 | 75.7 | 10.6 |
| 3 3 −5 | 1.6559 | 55.44 | 2 | 263.7 | 5.9 | 75.6 | 10.6 |
| 3 −1 4 | 1.6486 | 55.71 | 2 | 330.0 | 9.2 | 76.7 | 10.8 |
| 1 −3 6 | 1.6482 | 55.73 | 2 | 331.0 | 9.2 | 78.0 | 11.2 |
| −3 5 2 | 1.6372 | 56.13 | 2 | 155.7 | 2.0 | 65.4 | 7.8 |
| −5 3 4 | 1.6368 | 56.15 | 2 | 155.7 | 2.0 | 65.8 | 7.9 |
| 2 4 −1 | 1.6274 | 56.50 | 2 | 257.1 | 5.4 | 98.0 | 17.2 |
| 4 2 −5 | 1.6268 | 56.53 | 2 | 257.0 | 5.4 | 98.1 | 17.3 |
| 4 −4 3 | 1.6158 | 56.94 | 2 | 286.7 | 6.6 | 33.6 | 2.0 |
| 4 2 −1 | 1.6110 | 57.13 | 2 | 150.5 | 1.8 | 54.3 | 5.2 |
| 2 4 −5 | 1.6106 | 57.14 | 2 | 150.8 | 1.8 | 53.6 | 5.1 |
| 1 1 5 | 1.6045 | 57.38 | 2 | 67.0 | 0.4 | 130.2 | 29.7 |
| 1 1 −7 | 1.6040 | 57.40 | 2 | 66.7 | 0.4 | 129.1 | 29.2 |
| −4 4 4 | 1.5854 | 58.14 | 2 | 333.6 | 8.5 | 107.1 | 19.7 |
| 5 −1 1 | 1.5755 | 58.54 | 2 | 192.4 | 2.8 | 84.4 | 12.1 |
| 1 −5 5 | 1.5752 | 58.55 | 2 | 190.7 | 2.7 | 83.7 | 11.9 |
| 5 1 −2 | 1.5675 | 58.87 | 2 | 240.8 | 4.3 | 72.1 | 8.8 |
| 1 5 −4 | 1.5675 | 58.87 | 2 | 240.5 | 4.3 | 72.0 | 8.7 |
| 2 −6 1 | 1.5457 | 59.78 | 2 | 243.2 | 4.3 | 58.8 | 5.7 |
| −6 2 3 | 1.5453 | 59.80 | 2 | 242.6 | 4.2 | 59.2 | 5.8 |
| 1 5 −1 | 1.5345 | 60.26 | 2 | 355.8 | 8.9 | 174.0 | 49.3 |
| 5 1 −5 | 1.5338 | 60.29 | 2 | 354.2 | 8.9 | 174.0 | 49.2 |
| −1 3 5 | 1.5190 | 60.94 | 2 | 186.4 | 2.4 | 73.1 | 8.6 |
| −3 1 7 | 1.5185 | 60.97 | 2 | 186.4 | 2.4 | 73.8 | 8.7 |
| −3 5 3 | 1.5181 | 60.98 | 2 | 256.7 | 4.5 | 71.4 | 8.1 |
| −5 3 5 | 1.5177 | 61.00 | 2 | 257.5 | 4.6 | 70.4 | 7.9 |
| 2 −6 0 | 1.5072 | 61.47 | 2 | 142.6 | 1.4 | 58.6 | 5.4 |
| −6 2 4 | 1.5066 | 61.50 | 2 | 144.6 | 1.4 | 58.6 | 5.4 |
| 1 5 0 | 1.4591 | 63.73 | 2 | 64.0 | 0.3 | 131.2 | 25.8 |
| 5 1 −6 | 1.4583 | 63.77 | 2 | 65.2 | 0.3 | 130.6 | 25.5 |
| 6 −2 0 | 1.4570 | 63.83 | 2 | 106.8 | 0.7 | 106.6 | 17.0 |
| 2 −6 4 | 1.4570 | 63.83 | 2 | 105.8 | 0.7 | 107.4 | 17.2 |
| 5 −1 2 | 1.4478 | 64.29 | 2 | 107.3 | 0.7 | 78.5 | 9.1 |
| 1 −5 6 | 1.4474 | 64.31 | 2 | 107.6 | 0.7 | 78.0 | 9.0 |
| −4 4 5 | 1.4459 | 64.38 | 2 | 116.9 | 0.8 | 199.1 | 58.5 |
| 0 0 7 | 1.4439 | 64.48 | 2 | 292.5 | 5.2 | 85.3 | 10.7 |
| 5 −3 3 | 1.4209 | 65.66 | 2 | 264.3 | 4.1 | 100.3 | 14.4 |
| 3 −5 5 | 1.4207 | 65.67 | 2 | 262.8 | 4.0 | 98.6 | 14.0 |
| −3 5 4 | 1.3944 | 67.07 | 2 | 207.4 | 2.4 | 71.6 | 7.2 |
| −5 3 6 | 1.3940 | 67.09 | 2 | 204.4 | 2.3 | 70.6 | 6.9 |
| 4 −6 3 | 1.3876 | 67.44 | 2 | 69.5 | 0.3 | 131.2 | 23.8 |
| 6 −4 1 | 1.3876 | 67.44 | 2 | 70.1 | 0.3 | 132.2 | 24.2 |
| 6 −2 1 | 1.3767 | 68.05 | 2 | 258.0 | 3.6 | 92.5 | 11.7 |
| 2 −6 5 | 1.3766 | 68.05 | 2 | 257.5 | 3.6 | 90.5 | 11.2 |
| 1 5 1 | 1.3680 | 68.54 | 2 | 78.3 | 0.3 | 62.3 | 5.2 |
| 5 1 −7 | 1.3672 | 68.59 | 2 | 80.3 | 0.3 | 63.5 | 5.4 |
| 2 0 6 | 1.3532 | 69.39 | 2 | 132.3 | 0.9 | 144.8 | 27.9 |
| 0 2 −8 | 1.3529 | 69.41 | 2 | 133.0 | 0.9 | 145.2 | 28.1 |
| 0 6 0 | 1.3497 | 69.60 | 2 | 81.7 | 0.3 | 128.4 | 21.9 |
| 6 0 −6 | 1.3490 | 69.64 | 2 | 83.0 | 0.4 | 127.9 | 21.7 |

### Ordering F3-1

DFT's static cell, in Pc, has a = 10.090, b = 5.238 and c = 7.657 Å, with α = 90.0°, β = 93.8° and γ = 90.0°. The thermal strain comes from the learned potential's phonons in twelve strained cells. To first order it is the elastic compliance times Σ E·γ/V, where E is a mode's energy with its zero-point part, γ its Grüneisen tensor and V the volume. At 300 K that gives 0.49%, 0.54% and 0.50% along a, b and c. The cell then has a = 10.139, b = 5.267 and c = 7.695 Å, with α = 90.0°, β = 94.0° and γ = 90.0°, which is 1.5% larger in volume. The fractional coordinates are left as DFT's.

#### Thermal motion

An atom of mass m has U = Σ E·e·e*/(m·ω²), averaged over the mesh's wave vectors and summed over the branches, where E is a mode's energy with its zero-point part and e the atom's part of its eigenvector. These come from the learned potential's harmonic phonons, on a mesh of 12×8×6. A finite mesh misses a little of the longest waves' motion. At 300 K the distinct sites have the following, in Å², with B = 8π²U for the mean.

| Element and Wyckoff letter | x | y | z | Least U | Middle | Greatest | Mean U | B |
| --- | --- | --- | --- | --- | --- | --- | --- | --- |
| F a | 0.8483 | 0.2182 | 0.2189 | 0.0071 | 0.0161 | 0.0215 | 0.0149 | 1.18 |
| F a | 0.7274 | 0.6468 | 0.3793 | 0.0072 | 0.0145 | 0.0249 | 0.0155 | 1.23 |
| F a | 0.6590 | 0.1458 | 0.5112 | 0.0073 | 0.0134 | 0.0240 | 0.0149 | 1.18 |
| F a | 0.5523 | 0.6435 | 0.6405 | 0.0071 | 0.0106 | 0.0145 | 0.0107 | 0.85 |
| F a | 0.1892 | 0.1556 | 0.6609 | 0.0070 | 0.0168 | 0.0273 | 0.0170 | 1.34 |
| F a | 0.1377 | 0.3326 | 0.2662 | 0.0073 | 0.0175 | 0.0223 | 0.0157 | 1.24 |
| F a | 0.3934 | 0.7191 | 0.9527 | 0.0065 | 0.0083 | 0.0166 | 0.0104 | 0.82 |
| F a | 0.3256 | 0.2436 | 0.9964 | 0.0074 | 0.0091 | 0.0100 | 0.0088 | 0.70 |
| F a | 0.4780 | 0.8826 | 0.2583 | 0.0067 | 0.0083 | 0.0167 | 0.0106 | 0.83 |
| F a | 0.9238 | 0.2891 | 0.6103 | 0.0067 | 0.0169 | 0.0213 | 0.0150 | 1.18 |
| F a | 0.0171 | 0.1199 | 0.9389 | 0.0076 | 0.0171 | 0.0216 | 0.0154 | 1.22 |
| Mg a | 0.4947 | 0.9688 | 0.5139 | 0.0060 | 0.0072 | 0.0093 | 0.0075 | 0.59 |
| Sc a | 0.0217 | 0.9680 | 0.6971 | 0.0064 | 0.0074 | 0.0079 | 0.0072 | 0.57 |
| In a | 0.7425 | 0.4671 | 0.6222 | 0.0058 | 0.0070 | 0.0078 | 0.0069 | 0.54 |
| Sm a | 0.3323 | 0.4648 | 0.7193 | 0.0050 | 0.0059 | 0.0072 | 0.0060 | 0.48 |

| T (K) | Mean U of F | Mean U of Mg | Mean U of Sc | Mean U of In | Mean U of Sm |
| --- | --- | --- | --- | --- | --- |
| 0 | 0.0042 | 0.0026 | 0.0018 | 0.0012 | 0.0011 |
| 100 | 0.0060 | 0.0036 | 0.0030 | 0.0026 | 0.0022 |
| 200 | 0.0096 | 0.0054 | 0.0050 | 0.0047 | 0.0041 |
| 300 | 0.0136 | 0.0075 | 0.0072 | 0.0069 | 0.0060 |
| 400 | 0.0177 | 0.0097 | 0.0095 | 0.0091 | 0.0080 |
| 600 | 0.0261 | 0.0142 | 0.0140 | 0.0136 | 0.0120 |
| 900 | 0.0389 | 0.0210 | 0.0209 | 0.0203 | 0.0179 |

#### The strongest X-ray line, worked through

For 2 1 0, d = 3.6478 Å, so 2θ = 24.38° and sin θ/λ = 0.1371 per Å. Each element's sum is over its atoms in the calculated cell of 30, and holds their phases and thermal factors.

| Element | f (electrons) | Sum, real part | Imaginary part |
| --- | --- | --- | --- |
| F | 7.77 | 1.192 | 0.007 |
| Mg | 9.72 | 1.935 | −0.128 |
| Sc | 17.06 | 1.868 | 0.523 |
| In | 43.37 | 1.929 | −0.182 |
| Sm | 54.99 | 0.987 | 1.661 |

Adding f times each sum gives |F| = 217.9 electrons. The line's strength is |F|² times the number of equivalent reflections, 4, times the Lorentz and polarisation factor (1 + cos²2θ)/(sin²θ·cos θ) = 42.0. Neutrons have the same form without the factor 1 + cos²2θ.

#### Lines

From 2θ = 3.1° to 70°, 152 distinct reflections reach 1% of the strongest for X-rays or for neutrons. These are the 150 strongest. Reflections that overlap are listed apart.

| h k l | d (Å) | 2θ (°) | Equivalents | X-ray F (electrons) | X-ray strength (strongest = 100) | Neutron F (fm) | Neutron strength (strongest = 100) |
| --- | --- | --- | --- | --- | --- | --- | --- |
| 1 0 0 | 10.1141 | 8.74 | 2 | 56.4 | 27.3 | 8.6 | 9.3 |
| 0 1 0 | 5.2667 | 16.82 | 2 | 132.8 | 40.1 | 33.0 | 37.2 |
| 2 0 0 | 5.0571 | 17.52 | 2 | 120.3 | 30.2 | 29.8 | 27.9 |
| 1 1 0 | 4.6713 | 18.98 | 4 | 77.7 | 21.4 | 23.0 | 28.6 |
| 0 1 1 | 4.3429 | 20.43 | 4 | 34.6 | 3.6 | 2.3 | 0.3 |
| 1 1 1 | 3.9341 | 22.58 | 4 | 29.9 | 2.2 | 6.8 | 1.8 |
| 0 0 2 | 3.8382 | 23.16 | 2 | 193.5 | 43.9 | 34.4 | 21.6 |
| 1 0 −2 | 3.6754 | 24.20 | 2 | 106.8 | 12.2 | 48.1 | 39.0 |
| 2 1 0 | 3.6478 | 24.38 | 4 | 217.9 | 100.0 | 49.1 | 80.0 |
| 1 0 2 | 3.5074 | 25.37 | 2 | 102.1 | 10.1 | 35.6 | 19.4 |
| 3 0 0 | 3.3714 | 26.42 | 2 | 160.7 | 23.0 | 23.7 | 8.0 |
| 2 1 −1 | 3.3616 | 26.49 | 4 | 46.3 | 3.8 | 6.4 | 1.2 |
| 2 1 1 | 3.2316 | 27.58 | 4 | 31.5 | 1.6 | 5.4 | 0.8 |
| 2 0 −2 | 3.1667 | 28.16 | 2 | 135.6 | 14.3 | 30.3 | 11.5 |
| 0 1 2 | 3.1019 | 28.76 | 4 | 132.4 | 26.1 | 9.1 | 2.0 |
| 1 1 −2 | 3.0141 | 29.61 | 4 | 45.6 | 2.9 | 19.2 | 8.4 |
| 2 0 2 | 2.9585 | 30.18 | 2 | 54.0 | 2.0 | 17.9 | 3.5 |
| 1 1 2 | 2.9193 | 30.60 | 4 | 169.4 | 37.3 | 29.8 | 19.1 |
| 3 1 0 | 2.8394 | 31.48 | 4 | 115.1 | 16.2 | 12.8 | 3.4 |
| 3 1 −1 | 2.7161 | 32.95 | 4 | 29.5 | 1.0 | 13.6 | 3.5 |
| 2 1 −2 | 2.7139 | 32.98 | 4 | 155.4 | 26.7 | 11.1 | 2.3 |
| 0 2 0 | 2.6334 | 34.02 | 2 | 138.2 | 9.9 | 16.3 | 2.4 |
| 3 0 −2 | 2.6264 | 34.11 | 2 | 35.0 | 0.6 | 13.4 | 1.6 |
| 3 1 1 | 2.6131 | 34.29 | 4 | 42.5 | 1.8 | 8.7 | 1.3 |
| 2 1 2 | 2.5794 | 34.75 | 4 | 87.6 | 7.6 | 19.7 | 6.6 |
| 1 2 0 | 2.5484 | 35.19 | 4 | 40.2 | 1.5 | 11.8 | 2.3 |
| 4 0 0 | 2.5285 | 35.47 | 2 | 87.4 | 3.6 | 26.8 | 5.8 |
| 0 2 1 | 2.4909 | 36.03 | 4 | 51.4 | 2.4 | 16.1 | 4.1 |
| 3 0 2 | 2.4488 | 36.67 | 2 | 87.7 | 3.4 | 69.8 | 37.4 |
| 1 2 1 | 2.4059 | 37.35 | 4 | 31.8 | 0.9 | 57.5 | 49.1 |
| 3 1 −2 | 2.3504 | 38.26 | 4 | 31.4 | 0.8 | 13.6 | 2.6 |
| 2 2 0 | 2.3357 | 38.51 | 4 | 73.1 | 4.2 | 42.0 | 24.9 |
| 0 1 3 | 2.3015 | 39.11 | 4 | 27.2 | 0.6 | 27.1 | 10.0 |
| 4 1 0 | 2.2794 | 39.50 | 4 | 69.6 | 3.6 | 32.2 | 14.0 |
| 1 1 −3 | 2.2756 | 39.57 | 4 | 109.7 | 8.9 | 82.8 | 91.8 |
| 2 2 −1 | 2.2551 | 39.95 | 4 | 49.6 | 1.8 | 13.1 | 2.3 |
| 4 1 −1 | 2.2240 | 40.53 | 4 | 82.8 | 4.8 | 88.3 | 100.0 |
| 3 1 2 | 2.2205 | 40.60 | 4 | 131.9 | 12.2 | 17.0 | 3.7 |
| 2 2 1 | 2.2145 | 40.71 | 4 | 104.6 | 7.6 | 59.5 | 45.0 |
| 1 1 3 | 2.2140 | 40.72 | 4 | 38.3 | 1.0 | 12.7 | 2.1 |
| 4 0 −2 | 2.1834 | 41.32 | 2 | 156.8 | 8.3 | 16.7 | 1.7 |
| 0 2 2 | 2.1714 | 41.56 | 4 | 141.3 | 13.3 | 21.7 | 5.8 |
| 4 1 1 | 2.1482 | 42.03 | 4 | 16.3 | 0.2 | 14.7 | 2.6 |
| 2 1 −3 | 2.1467 | 42.06 | 4 | 54.5 | 1.9 | 23.3 | 6.5 |
| 1 2 −2 | 2.1406 | 42.18 | 4 | 67.2 | 2.9 | 14.5 | 2.5 |
| 1 2 2 | 2.1059 | 42.91 | 4 | 123.1 | 9.4 | 21.0 | 5.1 |
| 3 2 0 | 2.0753 | 43.58 | 4 | 128.7 | 9.9 | 24.4 | 6.7 |
| 4 0 2 | 2.0463 | 44.23 | 2 | 29.8 | 0.3 | 13.8 | 1.1 |
| 3 2 −1 | 2.0257 | 44.70 | 4 | 60.1 | 2.0 | 25.8 | 7.2 |
| 2 2 −2 | 2.0248 | 44.72 | 4 | 146.9 | 12.2 | 8.8 | 0.8 |
| 5 0 0 | 2.0228 | 44.77 | 2 | 159.9 | 7.2 | 8.5 | 0.4 |
| 4 1 −2 | 2.0170 | 44.90 | 4 | 131.6 | 9.7 | 23.3 | 5.8 |
| 3 2 1 | 1.9818 | 45.74 | 4 | 102.8 | 5.7 | 42.2 | 18.5 |
| 2 2 2 | 1.9670 | 46.11 | 4 | 46.8 | 1.2 | 17.6 | 3.2 |
| 0 0 4 | 1.9191 | 47.33 | 2 | 112.5 | 3.1 | 55.1 | 14.8 |
| 1 0 −4 | 1.9103 | 47.56 | 2 | 191.9 | 9.0 | 65.3 | 20.7 |
| 5 1 0 | 1.8883 | 48.15 | 4 | 205.9 | 20.2 | 61.6 | 36.0 |
| 5 1 −1 | 1.8623 | 48.87 | 4 | 26.5 | 0.3 | 18.7 | 3.2 |
| 1 0 4 | 1.8616 | 48.89 | 2 | 143.5 | 4.7 | 5.2 | 0.1 |
| 3 2 −2 | 1.8596 | 48.94 | 4 | 81.1 | 3.0 | 39.6 | 14.5 |
| 3 1 3 | 1.8471 | 49.30 | 4 | 15.0 | 0.1 | 16.2 | 2.4 |
| 5 0 −2 | 1.8439 | 49.39 | 2 | 108.1 | 2.6 | 26.5 | 3.2 |
| 2 0 −4 | 1.8377 | 49.56 | 2 | 133.4 | 4.0 | 28.1 | 3.6 |
| 4 2 0 | 1.8239 | 49.97 | 4 | 110.6 | 5.4 | 64.4 | 37.1 |
| 1 2 −3 | 1.8219 | 50.02 | 4 | 53.5 | 1.3 | 28.8 | 7.4 |
| 5 1 1 | 1.8063 | 50.49 | 4 | 44.2 | 0.8 | 15.4 | 2.1 |
| 0 1 4 | 1.8031 | 50.58 | 4 | 53.3 | 1.2 | 50.6 | 22.4 |
| 1 1 −4 | 1.7958 | 50.80 | 4 | 80.0 | 2.7 | 34.1 | 10.1 |
| 4 2 −1 | 1.7951 | 50.82 | 4 | 63.0 | 1.7 | 19.1 | 3.2 |
| 3 2 2 | 1.7933 | 50.88 | 4 | 224.2 | 21.2 | 90.7 | 71.3 |
| 0 3 0 | 1.7556 | 52.05 | 2 | 87.4 | 1.5 | 23.4 | 2.3 |
| 1 1 4 | 1.7552 | 52.06 | 4 | 215.6 | 18.6 | 74.2 | 46.0 |
| 4 2 1 | 1.7545 | 52.08 | 4 | 21.9 | 0.2 | 16.6 | 2.3 |
| 2 2 −3 | 1.7537 | 52.11 | 4 | 64.6 | 1.7 | 15.6 | 2.0 |
| 2 0 4 | 1.7537 | 52.11 | 2 | 63.4 | 0.8 | 36.8 | 5.6 |
| 5 1 −2 | 1.7403 | 52.54 | 4 | 120.6 | 5.7 | 24.5 | 4.9 |
| 5 0 2 | 1.7396 | 52.56 | 2 | 115.8 | 2.6 | 8.2 | 0.3 |
| 2 1 −4 | 1.7351 | 52.71 | 4 | 123.2 | 5.9 | 21.6 | 3.8 |
| 3 0 −4 | 1.7208 | 53.19 | 2 | 57.0 | 0.6 | 43.1 | 7.5 |
| 0 3 1 | 1.7114 | 53.50 | 4 | 83.4 | 2.6 | 19.8 | 3.1 |
| 1 3 −1 | 1.6918 | 54.17 | 4 | 28.5 | 0.3 | 21.8 | 3.7 |
| 6 0 0 | 1.6857 | 54.38 | 2 | 89.9 | 1.5 | 60.0 | 14.0 |
| 1 3 1 | 1.6831 | 54.47 | 4 | 61.1 | 1.3 | 14.0 | 1.5 |
| 4 2 −2 | 1.6808 | 54.55 | 4 | 145.7 | 7.6 | 32.6 | 8.2 |
| 2 1 4 | 1.6639 | 55.16 | 4 | 53.3 | 1.0 | 31.0 | 7.3 |
| 2 3 0 | 1.6585 | 55.35 | 4 | 132.4 | 6.1 | 38.1 | 11.0 |
| 5 1 2 | 1.6519 | 55.59 | 4 | 165.8 | 9.5 | 39.2 | 11.5 |
| 3 2 −3 | 1.6472 | 55.76 | 4 | 33.8 | 0.4 | 21.4 | 3.4 |
| 3 1 −4 | 1.6357 | 56.19 | 4 | 75.6 | 1.9 | 33.5 | 8.3 |
| 2 3 −1 | 1.6289 | 56.45 | 4 | 128.7 | 5.5 | 50.0 | 18.3 |
| 3 0 4 | 1.6194 | 56.80 | 2 | 140.7 | 3.2 | 18.6 | 1.3 |
| 4 2 2 | 1.6158 | 56.94 | 4 | 16.9 | 0.1 | 16.3 | 1.9 |
| 2 3 1 | 1.6134 | 57.04 | 4 | 69.5 | 1.6 | 27.3 | 5.4 |
| 6 1 0 | 1.6055 | 57.34 | 4 | 34.7 | 0.4 | 62.1 | 27.6 |
| 5 2 0 | 1.6042 | 57.39 | 4 | 101.4 | 3.3 | 24.8 | 4.4 |
| 0 3 2 | 1.5965 | 57.70 | 4 | 84.5 | 2.3 | 10.5 | 0.8 |
| 6 1 −1 | 1.5930 | 57.83 | 4 | 23.6 | 0.2 | 22.3 | 3.5 |
| 5 2 −1 | 1.5881 | 58.03 | 4 | 38.4 | 0.5 | 17.9 | 2.2 |
| 1 3 −2 | 1.5841 | 58.19 | 4 | 46.7 | 0.7 | 30.6 | 6.5 |
| 4 0 −4 | 1.5834 | 58.22 | 2 | 175.0 | 4.7 | 51.1 | 9.1 |
| 3 2 3 | 1.5787 | 58.41 | 4 | 94.7 | 2.8 | 42.0 | 12.3 |
| 1 3 2 | 1.5699 | 58.77 | 4 | 117.9 | 4.2 | 36.3 | 9.1 |
| 5 1 −3 | 1.5695 | 58.78 | 4 | 36.1 | 0.4 | 27.4 | 5.2 |
| 3 3 0 | 1.5571 | 59.30 | 4 | 76.3 | 1.7 | 10.1 | 0.7 |
| 6 1 1 | 1.5507 | 59.57 | 4 | 17.4 | 0.1 | 19.3 | 2.5 |
| 3 1 4 | 1.5479 | 59.69 | 4 | 102.3 | 3.1 | 16.0 | 1.7 |
| 1 2 −4 | 1.5463 | 59.76 | 4 | 123.3 | 4.4 | 28.4 | 5.4 |
| 3 3 −1 | 1.5358 | 60.21 | 4 | 50.5 | 0.7 | 20.4 | 2.8 |
| 2 3 −2 | 1.5354 | 60.22 | 4 | 181.0 | 9.4 | 85.2 | 48.1 |
| 4 2 −3 | 1.5222 | 60.80 | 4 | 60.9 | 1.0 | 11.6 | 0.9 |
| 1 2 4 | 1.5201 | 60.89 | 4 | 90.2 | 2.3 | 35.4 | 8.2 |
| 6 1 −2 | 1.5178 | 60.99 | 4 | 94.8 | 2.5 | 36.9 | 8.9 |
| 3 3 1 | 1.5164 | 61.06 | 4 | 51.6 | 0.7 | 26.7 | 4.6 |
| 4 1 −4 | 1.5163 | 61.06 | 4 | 150.9 | 6.3 | 29.8 | 5.8 |
| 5 2 −2 | 1.5104 | 61.33 | 4 | 89.5 | 2.2 | 19.6 | 2.5 |
| 2 3 2 | 1.5098 | 61.36 | 4 | 48.6 | 0.7 | 17.8 | 2.0 |
| 2 2 −4 | 1.5070 | 61.48 | 4 | 95.0 | 2.5 | 31.4 | 6.3 |
| 6 0 2 | 1.5048 | 61.58 | 2 | 107.5 | 1.6 | 22.9 | 1.7 |
| 0 1 5 | 1.4739 | 63.02 | 4 | 10.0 | 0.0 | 17.6 | 1.9 |
| 5 1 3 | 1.4738 | 63.02 | 4 | 33.3 | 0.3 | 16.5 | 1.7 |
| 1 1 −5 | 1.4728 | 63.07 | 4 | 30.4 | 0.2 | 19.8 | 2.4 |
| 2 2 4 | 1.4596 | 63.70 | 4 | 45.6 | 0.5 | 51.1 | 15.9 |
| 3 3 −2 | 1.4595 | 63.71 | 4 | 40.2 | 0.4 | 62.8 | 24.1 |
| 5 2 2 | 1.4515 | 64.10 | 4 | 88.3 | 2.0 | 25.5 | 3.9 |
| 4 2 3 | 1.4507 | 64.14 | 4 | 56.7 | 0.8 | 39.4 | 9.4 |
| 6 1 2 | 1.4469 | 64.33 | 4 | 85.6 | 1.8 | 5.8 | 0.2 |
| 7 0 0 | 1.4449 | 64.43 | 2 | 153.9 | 2.9 | 43.3 | 5.6 |
| 1 1 5 | 1.4446 | 64.45 | 4 | 23.2 | 0.1 | 17.6 | 1.9 |
| 5 0 −4 | 1.4440 | 64.48 | 2 | 55.7 | 0.4 | 98.5 | 29.1 |
| 4 3 0 | 1.4421 | 64.57 | 4 | 34.5 | 0.3 | 17.5 | 1.8 |
| 1 3 −3 | 1.4411 | 64.62 | 4 | 41.1 | 0.4 | 13.2 | 1.0 |
| 3 2 −4 | 1.4405 | 64.65 | 4 | 37.5 | 0.3 | 17.5 | 1.8 |
| 4 3 −1 | 1.4277 | 65.30 | 4 | 37.9 | 0.3 | 25.6 | 3.9 |
| 3 3 2 | 1.4268 | 65.35 | 4 | 82.7 | 1.6 | 17.7 | 1.9 |
| 1 3 3 | 1.4251 | 65.44 | 4 | 80.8 | 1.6 | 13.0 | 1.0 |
| 4 1 4 | 1.4242 | 65.49 | 4 | 126.5 | 3.8 | 50.2 | 14.8 |
| 6 2 −1 | 1.4111 | 66.17 | 4 | 9.9 | 0.0 | 15.4 | 1.4 |
| 2 3 −3 | 1.4066 | 66.41 | 4 | 85.7 | 1.7 | 18.0 | 1.9 |
| 5 2 −3 | 1.3947 | 67.05 | 4 | 27.8 | 0.2 | 14.0 | 1.1 |
| 7 1 0 | 1.3934 | 67.12 | 4 | 88.6 | 1.8 | 31.4 | 5.6 |
| 5 1 −4 | 1.3926 | 67.17 | 4 | 76.7 | 1.3 | 48.7 | 13.4 |
| 2 1 5 | 1.3900 | 67.31 | 4 | 36.5 | 0.3 | 65.7 | 24.4 |
| 7 0 −2 | 1.3848 | 67.59 | 2 | 112.1 | 1.4 | 22.9 | 1.5 |
| 6 2 1 | 1.3815 | 67.78 | 4 | 19.5 | 0.1 | 20.4 | 2.3 |
| 3 2 4 | 1.3795 | 67.89 | 4 | 130.6 | 3.8 | 40.2 | 9.0 |
| 4 3 −2 | 1.3682 | 68.53 | 4 | 62.2 | 0.8 | 34.8 | 6.7 |
| 6 2 −2 | 1.3580 | 69.11 | 4 | 38.9 | 0.3 | 20.2 | 2.2 |
| 4 2 −4 | 1.3570 | 69.18 | 4 | 102.8 | 2.3 | 16.4 | 1.5 |
| 7 1 1 | 1.3549 | 69.30 | 4 | 65.7 | 0.9 | 74.0 | 29.7 |
| 3 3 −3 | 1.3498 | 69.59 | 4 | 38.4 | 0.3 | 64.4 | 22.4 |

### Limits

As a test, six supercells were drawn from the harmonic phonons' own distribution of displacements, with zero-point motion. This is the rms force that the harmonic constants miss in them, as a share of the whole, at the first of 100, 300 and 600 K where it passes 40%. The test's supercell is smaller than the phonons', and has harmonic constants of its own. A large share need not shift an element's mean frequency much.

| T (K) | All atoms of ordering F3-4 | F | Mg | Sc | In | Sm |
| --- | --- | --- | --- | --- | --- | --- |
| 600 | 36% | 35% | 44% | 32% | 36% | 35% |

| T (K) | All atoms of ordering F3-15 | F | Mg | Sc | In | Sm |
| --- | --- | --- | --- | --- | --- | --- |
| 600 | 36% | 34% | 41% | 36% | 38% | 37% |

| T (K) | All atoms of ordering F3-1 | F | Mg | Sc | In | Sm |
| --- | --- | --- | --- | --- | --- | --- |
| 600 | 35% | 34% | 42% | 34% | 34% | 37% |

Texture, absorption, anomalous scattering and diffuse scattering are left out. Each ordering is periodic, so lines that come only from its order would be weaker, broader or absent in a disordered sample. Neutrons are strongly absorbed by natural In and Sm, and that absorption is left out. With the force constants interpolated between the supercell's own wave vectors, ordering F3-15 has imaginary modes down to 0.61i THz, which are left out of any sum that meets them. At q = (−1/6, 1/6, 0) in the conventional cell's reciprocal axes, interpolation gives 0.61i THz, and a supercell that holds that wave vector gives 0.47 THz. So that mode is an artefact of the interpolation. False softness tends to overstate the atoms' thermal motion, and makes other values that hang on the lowest modes less sure. For Mg in ordering F3-4 44% of the rms force isn't harmonic at 600 K, so that element's motion is rough from there. For Mg in ordering F3-15 41% of the rms force isn't harmonic at 600 K, so that element's motion is rough from there. For Mg in ordering F3-1 42% of the rms force isn't harmonic at 600 K, so that element's motion is rough from there. No separate long-range electric term is added to the phonons, so the splitting of longitudinal from transverse optical modes is missing at Γ and rough near it.

## Local structure and the atoms' vibrations of polymorph F3

The phonons here are calculated in the learned interatomic potential that was used for the structure search.

Total scattering and X-ray absorption fine structure see distances between atoms, blurred by vibration. Neighbours tend to move together, so the blur is less than their separate motions would give. For two atoms joined by the unit vector d, the mean square relative displacement is σ² = d·U₁·d + d·U₂·d − 2⟨(d·u₁)(d·u₂)⟩, where U is an atom's own mean square displacement and the last term is summed over all the phonons with their phases.

Polymorph F3 is an ensemble of orderings. This covers ordering F3-4 (P1, 60 atoms), ordering F3-15 (P1, 60 atoms) and ordering F3-1 (Pc, 30 atoms), which stand for 53%, 35% and 8% of its weight at 300 K, each for itself and for any uncalculated orderings that are assigned to it.

### Ordering F3-4

The phonons are the learned potential's, from a supercell of 3180 atoms and a mesh of 8×6×6 wave vectors. Distances are those of its static structure, with no thermal expansion.

#### Near contacts

Each row is a set of contacts that symmetry makes equal, in the first shell of its two elements. Two elements are listed if their shortest distance is within 1.25 times the larger of their nearest-neighbour distances. A shell ends at the widest gap in their distances that begins within 1.35 times the shortest. σ² is in Å². The last column is the share of the two atoms' separate motion at 300 K that their moving together removes.

| Pair | Length (Å) | In the primitive cell | σ² at 20 K | σ² at 100 K | σ² at 200 K | σ² at 300 K | σ² at 450 K | σ² at 600 K | Correlation |
| --- | --- | --- | --- | --- | --- | --- | --- | --- | --- |
| Mg–F | 1.895 | 1 | 0.0031 | 0.0031 | 0.0034 | 0.0039 | 0.0050 | 0.0061 | 76% |
| Mg–F | 1.896 | 1 | 0.0031 | 0.0031 | 0.0034 | 0.0039 | 0.0050 | 0.0062 | 76% |
| Mg–F | 1.898 | 1 | 0.0031 | 0.0032 | 0.0034 | 0.0040 | 0.0050 | 0.0063 | 75% |
| Mg–F | 1.899 | 1 | 0.0031 | 0.0032 | 0.0034 | 0.0040 | 0.0050 | 0.0063 | 76% |
| Mg–F | 1.966 | 1 | 0.0037 | 0.0038 | 0.0043 | 0.0052 | 0.0069 | 0.0087 | 63% |
| Mg–F | 1.969 | 1 | 0.0037 | 0.0039 | 0.0044 | 0.0053 | 0.0070 | 0.0089 | 63% |
| Mg–F | 1.969 | 1 | 0.0037 | 0.0038 | 0.0044 | 0.0053 | 0.0070 | 0.0089 | 62% |
| Mg–F | 1.975 | 1 | 0.0038 | 0.0039 | 0.0045 | 0.0055 | 0.0072 | 0.0092 | 61% |
| Mg–F | 2.011 | 1 | 0.0042 | 0.0044 | 0.0052 | 0.0064 | 0.0087 | 0.0111 | 54% |
| Mg–F | 2.015 | 1 | 0.0043 | 0.0044 | 0.0052 | 0.0065 | 0.0088 | 0.0113 | 54% |
| Mg–F | 2.016 | 1 | 0.0043 | 0.0045 | 0.0053 | 0.0066 | 0.0089 | 0.0114 | 53% |
| Mg–F | 2.017 | 1 | 0.0043 | 0.0045 | 0.0053 | 0.0066 | 0.0089 | 0.0115 | 54% |
| Mg–F | 2.024 | 1 | 0.0045 | 0.0047 | 0.0058 | 0.0073 | 0.0100 | 0.0128 | 53% |
| Mg–F | 2.025 | 1 | 0.0044 | 0.0047 | 0.0057 | 0.0072 | 0.0098 | 0.0126 | 53% |
| Mg–F | 2.026 | 1 | 0.0045 | 0.0048 | 0.0058 | 0.0074 | 0.0101 | 0.0131 | 57% |
| Mg–F | 2.028 | 1 | 0.0045 | 0.0047 | 0.0057 | 0.0073 | 0.0099 | 0.0128 | 53% |
| Mg–F | 2.030 | 1 | 0.0046 | 0.0048 | 0.0060 | 0.0076 | 0.0104 | 0.0134 | 55% |
| Mg–F | 2.030 | 1 | 0.0045 | 0.0047 | 0.0058 | 0.0073 | 0.0100 | 0.0129 | 53% |
| Mg–F | 2.030 | 1 | 0.0046 | 0.0048 | 0.0060 | 0.0076 | 0.0104 | 0.0134 | 55% |
| Mg–F | 2.033 | 1 | 0.0046 | 0.0049 | 0.0060 | 0.0076 | 0.0105 | 0.0135 | 55% |
| Mg–F | 2.051 | 1 | 0.0047 | 0.0050 | 0.0062 | 0.0079 | 0.0108 | 0.0140 | 48% |
| Mg–F | 2.051 | 1 | 0.0047 | 0.0050 | 0.0062 | 0.0079 | 0.0109 | 0.0140 | 48% |
| Mg–F | 2.052 | 1 | 0.0047 | 0.0050 | 0.0062 | 0.0079 | 0.0109 | 0.0141 | 48% |
| Mg–F | 2.057 | 1 | 0.0048 | 0.0051 | 0.0063 | 0.0081 | 0.0112 | 0.0145 | 47% |
| Sc–F | 1.979 | 1 | 0.0025 | 0.0025 | 0.0027 | 0.0032 | 0.0040 | 0.0050 | 79% |
| Sc–F | 1.992 | 1 | 0.0026 | 0.0026 | 0.0029 | 0.0034 | 0.0043 | 0.0054 | 77% |
| Sc–F | 1.992 | 1 | 0.0026 | 0.0026 | 0.0029 | 0.0034 | 0.0043 | 0.0054 | 77% |
| Sc–F | 1.992 | 1 | 0.0026 | 0.0027 | 0.0029 | 0.0034 | 0.0044 | 0.0055 | 75% |
| Sc–F | 1.995 | 1 | 0.0026 | 0.0026 | 0.0029 | 0.0034 | 0.0043 | 0.0054 | 77% |
| Sc–F | 2.010 | 1 | 0.0028 | 0.0028 | 0.0031 | 0.0037 | 0.0048 | 0.0060 | 76% |
| Sc–F | 2.010 | 1 | 0.0027 | 0.0028 | 0.0031 | 0.0036 | 0.0047 | 0.0059 | 78% |
| Sc–F | 2.010 | 1 | 0.0027 | 0.0028 | 0.0031 | 0.0036 | 0.0047 | 0.0059 | 78% |
| Sc–F | 2.010 | 1 | 0.0028 | 0.0028 | 0.0031 | 0.0037 | 0.0048 | 0.0060 | 76% |
| Sc–F | 2.010 | 1 | 0.0028 | 0.0028 | 0.0031 | 0.0037 | 0.0048 | 0.0061 | 75% |
| Sc–F | 2.012 | 1 | 0.0027 | 0.0027 | 0.0030 | 0.0036 | 0.0046 | 0.0058 | 77% |
| Sc–F | 2.012 | 1 | 0.0027 | 0.0028 | 0.0031 | 0.0036 | 0.0047 | 0.0059 | 78% |
| Sc–F | 2.012 | 1 | 0.0027 | 0.0027 | 0.0030 | 0.0036 | 0.0046 | 0.0058 | 78% |
| Sc–F | 2.015 | 1 | 0.0027 | 0.0028 | 0.0031 | 0.0036 | 0.0047 | 0.0059 | 78% |
| Sc–F | 2.015 | 1 | 0.0027 | 0.0028 | 0.0031 | 0.0036 | 0.0047 | 0.0059 | 78% |
| Sc–F | 2.018 | 1 | 0.0027 | 0.0027 | 0.0031 | 0.0036 | 0.0047 | 0.0059 | 76% |
| Sc–F | 2.018 | 1 | 0.0027 | 0.0028 | 0.0031 | 0.0036 | 0.0047 | 0.0059 | 76% |
| Sc–F | 2.020 | 1 | 0.0027 | 0.0028 | 0.0031 | 0.0036 | 0.0047 | 0.0059 | 75% |
| Sc–F | 2.021 | 1 | 0.0027 | 0.0028 | 0.0031 | 0.0037 | 0.0048 | 0.0060 | 76% |
| Sc–F | 2.022 | 1 | 0.0027 | 0.0028 | 0.0031 | 0.0037 | 0.0048 | 0.0060 | 76% |
| Sc–F | 2.030 | 1 | 0.0028 | 0.0029 | 0.0032 | 0.0039 | 0.0051 | 0.0064 | 75% |
| Sc–F | 2.035 | 1 | 0.0028 | 0.0029 | 0.0033 | 0.0040 | 0.0052 | 0.0065 | 75% |
| Sc–F | 2.038 | 1 | 0.0029 | 0.0029 | 0.0033 | 0.0040 | 0.0053 | 0.0067 | 73% |
| Sc–F | 2.099 | 1 | 0.0034 | 0.0035 | 0.0042 | 0.0052 | 0.0070 | 0.0090 | 63% |
| In–F | 2.028 | 1 | 0.0021 | 0.0022 | 0.0024 | 0.0027 | 0.0035 | 0.0044 | 82% |
| In–F | 2.030 | 1 | 0.0021 | 0.0022 | 0.0024 | 0.0028 | 0.0035 | 0.0044 | 82% |
| In–F | 2.031 | 1 | 0.0021 | 0.0022 | 0.0024 | 0.0028 | 0.0036 | 0.0045 | 82% |
| In–F | 2.042 | 1 | 0.0022 | 0.0022 | 0.0025 | 0.0029 | 0.0038 | 0.0048 | 80% |
| In–F | 2.044 | 1 | 0.0022 | 0.0022 | 0.0025 | 0.0030 | 0.0038 | 0.0048 | 78% |
| In–F | 2.046 | 1 | 0.0022 | 0.0023 | 0.0025 | 0.0030 | 0.0039 | 0.0049 | 79% |
| In–F | 2.047 | 1 | 0.0022 | 0.0022 | 0.0025 | 0.0030 | 0.0039 | 0.0049 | 79% |
| In–F | 2.054 | 1 | 0.0022 | 0.0023 | 0.0026 | 0.0031 | 0.0040 | 0.0051 | 79% |
| In–F | 2.057 | 1 | 0.0023 | 0.0023 | 0.0026 | 0.0031 | 0.0041 | 0.0052 | 79% |
| In–F | 2.058 | 1 | 0.0023 | 0.0023 | 0.0026 | 0.0032 | 0.0041 | 0.0052 | 79% |
| In–F | 2.058 | 1 | 0.0023 | 0.0024 | 0.0027 | 0.0032 | 0.0042 | 0.0053 | 80% |
| In–F | 2.059 | 1 | 0.0023 | 0.0024 | 0.0027 | 0.0032 | 0.0042 | 0.0053 | 81% |
| In–F | 2.060 | 1 | 0.0023 | 0.0024 | 0.0027 | 0.0032 | 0.0042 | 0.0053 | 79% |
| In–F | 2.061 | 1 | 0.0023 | 0.0023 | 0.0027 | 0.0032 | 0.0042 | 0.0053 | 79% |
| In–F | 2.062 | 1 | 0.0023 | 0.0024 | 0.0027 | 0.0032 | 0.0042 | 0.0053 | 79% |
| In–F | 2.062 | 1 | 0.0023 | 0.0023 | 0.0027 | 0.0032 | 0.0042 | 0.0053 | 81% |
| In–F | 2.063 | 1 | 0.0023 | 0.0024 | 0.0027 | 0.0032 | 0.0042 | 0.0053 | 79% |
| In–F | 2.068 | 1 | 0.0023 | 0.0024 | 0.0027 | 0.0033 | 0.0043 | 0.0054 | 79% |
| In–F | 2.069 | 1 | 0.0023 | 0.0024 | 0.0027 | 0.0033 | 0.0043 | 0.0054 | 79% |
| In–F | 2.070 | 1 | 0.0023 | 0.0024 | 0.0027 | 0.0033 | 0.0043 | 0.0055 | 79% |
| In–F | 2.077 | 1 | 0.0024 | 0.0025 | 0.0028 | 0.0034 | 0.0046 | 0.0058 | 79% |
| In–F | 2.123 | 1 | 0.0027 | 0.0029 | 0.0034 | 0.0043 | 0.0058 | 0.0075 | 68% |
| In–F | 2.123 | 1 | 0.0027 | 0.0029 | 0.0034 | 0.0043 | 0.0058 | 0.0074 | 69% |
| In–F | 2.127 | 1 | 0.0028 | 0.0029 | 0.0035 | 0.0044 | 0.0059 | 0.0076 | 69% |
| Sm–F | 2.186 | 1 | 0.0023 | 0.0024 | 0.0028 | 0.0034 | 0.0045 | 0.0057 | 76% |
| Sm–F | 2.191 | 1 | 0.0023 | 0.0024 | 0.0029 | 0.0035 | 0.0047 | 0.0059 | 76% |
| Sm–F | 2.194 | 1 | 0.0023 | 0.0024 | 0.0029 | 0.0035 | 0.0047 | 0.0060 | 76% |
| Sm–F | 2.195 | 1 | 0.0023 | 0.0024 | 0.0029 | 0.0035 | 0.0047 | 0.0060 | 75% |
| Sm–F | 2.271 | 1 | 0.0028 | 0.0030 | 0.0037 | 0.0047 | 0.0064 | 0.0082 | 70% |
| Sm–F | 2.276 | 1 | 0.0029 | 0.0030 | 0.0038 | 0.0048 | 0.0066 | 0.0085 | 68% |
| Sm–F | 2.277 | 1 | 0.0029 | 0.0030 | 0.0038 | 0.0048 | 0.0066 | 0.0085 | 68% |
| Sm–F | 2.278 | 1 | 0.0029 | 0.0030 | 0.0038 | 0.0049 | 0.0067 | 0.0086 | 68% |
| Sm–F | 2.281 | 1 | 0.0027 | 0.0028 | 0.0034 | 0.0043 | 0.0058 | 0.0075 | 65% |
| Sm–F | 2.283 | 1 | 0.0027 | 0.0028 | 0.0035 | 0.0043 | 0.0059 | 0.0076 | 66% |
| Sm–F | 2.285 | 1 | 0.0027 | 0.0029 | 0.0035 | 0.0043 | 0.0059 | 0.0076 | 65% |
| Sm–F | 2.288 | 1 | 0.0027 | 0.0029 | 0.0035 | 0.0044 | 0.0060 | 0.0077 | 64% |
| Sm–F | 2.290 | 1 | 0.0029 | 0.0031 | 0.0037 | 0.0047 | 0.0065 | 0.0084 | 64% |
| Sm–F | 2.291 | 1 | 0.0029 | 0.0031 | 0.0037 | 0.0047 | 0.0065 | 0.0083 | 64% |
| Sm–F | 2.292 | 1 | 0.0029 | 0.0031 | 0.0037 | 0.0048 | 0.0065 | 0.0084 | 63% |
| Sm–F | 2.293 | 1 | 0.0029 | 0.0031 | 0.0038 | 0.0048 | 0.0066 | 0.0084 | 64% |
| Sm–F | 2.344 | 1 | 0.0032 | 0.0034 | 0.0043 | 0.0056 | 0.0078 | 0.0101 | 61% |
| Sm–F | 2.346 | 1 | 0.0032 | 0.0034 | 0.0044 | 0.0057 | 0.0079 | 0.0102 | 62% |
| Sm–F | 2.348 | 1 | 0.0032 | 0.0035 | 0.0044 | 0.0057 | 0.0079 | 0.0103 | 60% |
| Sm–F | 2.348 | 1 | 0.0032 | 0.0034 | 0.0044 | 0.0057 | 0.0079 | 0.0102 | 61% |
| Sm–F | 2.383 | 1 | 0.0035 | 0.0037 | 0.0049 | 0.0064 | 0.0090 | 0.0117 | 54% |
| Sm–F | 2.385 | 1 | 0.0035 | 0.0038 | 0.0049 | 0.0065 | 0.0092 | 0.0119 | 53% |
| Sm–F | 2.385 | 1 | 0.0035 | 0.0038 | 0.0049 | 0.0065 | 0.0091 | 0.0119 | 54% |
| Sm–F | 2.390 | 1 | 0.0035 | 0.0038 | 0.0050 | 0.0066 | 0.0093 | 0.0121 | 53% |
| Sm–F | 2.414 | 1 | 0.0039 | 0.0043 | 0.0059 | 0.0079 | 0.0112 | 0.0147 | 45% |
| Sm–F | 2.423 | 1 | 0.0040 | 0.0044 | 0.0061 | 0.0082 | 0.0117 | 0.0153 | 43% |
| Sm–F | 2.426 | 1 | 0.0040 | 0.0045 | 0.0062 | 0.0083 | 0.0119 | 0.0155 | 43% |
| Sm–F | 2.426 | 1 | 0.0040 | 0.0045 | 0.0062 | 0.0084 | 0.0119 | 0.0156 | 43% |
| Sm–F | 2.540 | 1 | 0.0043 | 0.0053 | 0.0079 | 0.0109 | 0.0158 | 0.0207 | 34% |
| Sm–F | 2.557 | 1 | 0.0044 | 0.0056 | 0.0083 | 0.0116 | 0.0168 | 0.0221 | 31% |
| Sm–F | 2.568 | 1 | 0.0045 | 0.0058 | 0.0087 | 0.0122 | 0.0177 | 0.0232 | 29% |
| Sm–F | 2.584 | 1 | 0.0048 | 0.0063 | 0.0097 | 0.0136 | 0.0197 | 0.0260 | 25% |

Where a shell is narrow, a measurement sees its thermal σ² and the static variance of its lengths added together. By kind, and split at any gap of over 0.2 Å, these are:

| Pair | Contacts in the primitive cell | Mean length (Å) | Static variance (Å²) | Thermal σ² at 20 K (Å²) | At 300 K | Range of lengths (Å) | Range of σ² at 300 K |
| --- | --- | --- | --- | --- | --- | --- | --- |
| Mg–F | 24 | 1.998 | 0.0027 | 0.0042 | 0.0064 | 1.895 to 2.057 | 0.0039 to 0.0081 |
| Sc–F | 24 | 2.015 | 0.0005 | 0.0027 | 0.0037 | 1.979 to 2.099 | 0.0032 to 0.0052 |
| In–F | 24 | 2.063 | 0.0007 | 0.0023 | 0.0033 | 2.028 to 2.127 | 0.0027 to 0.0044 |
| Sm–F | 32 | 2.345 | 0.0113 | 0.0033 | 0.0062 | 2.186 to 2.584 | 0.0034 to 0.0136 |

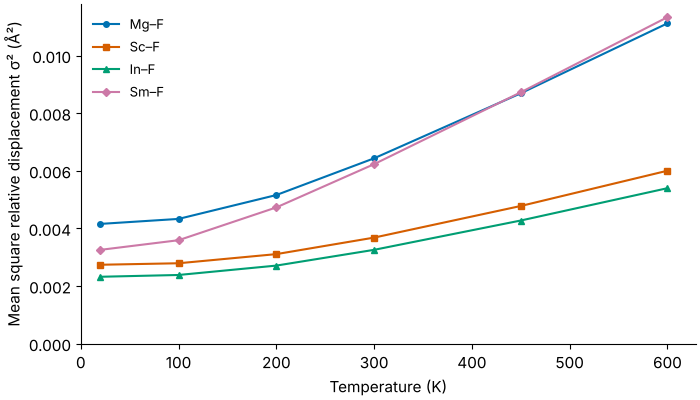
The mean σ² of each kind of near contact in ordering F3-4. A stiff bond has a small value that rises slowly.

#### Pair distribution

Every pair within 13.5 Å adds a Gaussian of variance σ² at its distance. With ρᵢⱼ(r) the pairs of two elements per Å and per atom, each counted from both of its atoms, ρ the atoms per Å³ and w an element's weight, G(r) = Σ wᵢ·wⱼ·ρᵢⱼ(r)/(⟨w⟩²·r) − 4πr·ρ. Here ρ = 1/13.682. For X-rays w is taken as the atomic number, and for neutrons it is the natural element's scattering length in pymatgen's table. At 300 K, in 1/Å²:

| r (Å) | X-rays | neutrons |
| --- | --- | --- |
| 1.20 | −1.10 | −1.10 |
| 1.30 | −1.19 | −1.19 |
| 1.40 | −1.29 | −1.29 |
| 1.50 | −1.38 | −1.38 |
| 1.60 | −1.47 | −1.47 |
| 1.70 | −1.56 | −1.56 |
| 1.80 | −1.56 | −1.44 |
| 1.90 | −0.82 | 0.46 |
| 2.00 | 3.33 | 6.25 |
| 2.10 | 2.73 | 2.39 |
| 2.20 | 0.59 | −1.43 |
| 2.30 | 1.30 | −1.85 |
| 2.40 | 0.06 | −1.83 |
| 2.50 | −1.01 | −1.26 |
| 2.60 | −1.31 | −0.33 |
| 2.70 | −1.27 | 0.89 |
| 2.80 | −1.11 | 2.06 |
| 2.90 | −1.19 | 2.11 |
| 3.00 | −1.52 | 1.23 |
| 3.10 | −1.94 | 0.07 |
| 3.20 | −2.31 | −0.98 |
| 3.30 | −2.52 | −1.68 |
| 3.40 | −2.14 | −1.94 |
| 3.50 | −0.88 | −1.73 |
| 3.60 | −0.56 | −1.15 |
| 3.70 | −0.24 | −0.45 |
| 3.80 | 3.06 | 0.57 |
| 3.90 | 5.34 | 1.26 |
| 4.00 | 2.17 | 0.86 |
| 4.10 | 2.43 | 0.50 |
| 4.20 | 1.46 | −0.37 |
| 4.30 | 0.19 | −0.88 |
| 4.40 | −0.66 | −0.57 |
| 4.50 | −0.72 | 0.12 |
| 4.60 | −0.56 | 0.49 |
| 4.70 | −0.43 | 0.44 |
| 4.80 | −0.17 | 0.12 |
| 4.90 | 0.29 | −0.11 |
| 5.00 | 0.50 | 0.06 |
| 5.10 | 0.35 | 0.52 |
| 5.20 | 0.86 | 1.03 |
| 5.30 | 0.98 | 1.21 |
| 5.40 | 0.30 | 1.00 |
| 5.50 | −0.20 | 0.77 |
| 5.60 | −0.69 | 0.84 |
| 5.70 | −0.58 | 0.97 |
| 5.80 | −0.30 | 0.60 |
| 5.90 | −0.70 | −0.31 |
| 6.00 | −0.98 | −1.25 |
| 6.10 | −0.56 | −1.59 |
| 6.20 | 0.18 | −1.42 |
| 6.30 | −0.06 | −1.01 |
| 6.40 | −0.67 | −0.46 |
| 6.50 | −0.91 | −0.23 |
| 6.60 | −1.07 | −0.66 |
| 6.70 | 0.13 | −1.12 |
| 6.80 | 1.43 | −1.13 |
| 6.90 | 0.94 | −0.88 |
| 7.00 | 0.04 | −0.59 |
| 7.10 | −0.77 | −0.19 |
| 7.20 | −0.92 | 0.35 |
| 7.30 | −0.67 | 0.74 |
| 7.40 | −0.34 | 0.96 |
| 7.50 | −0.07 | 1.27 |
| 7.60 | 0.24 | 1.63 |
| 7.70 | 1.19 | 1.70 |
| 7.80 | 1.08 | 1.29 |
| 7.90 | 0.83 | 0.78 |
| 8.00 | 0.76 | 0.46 |

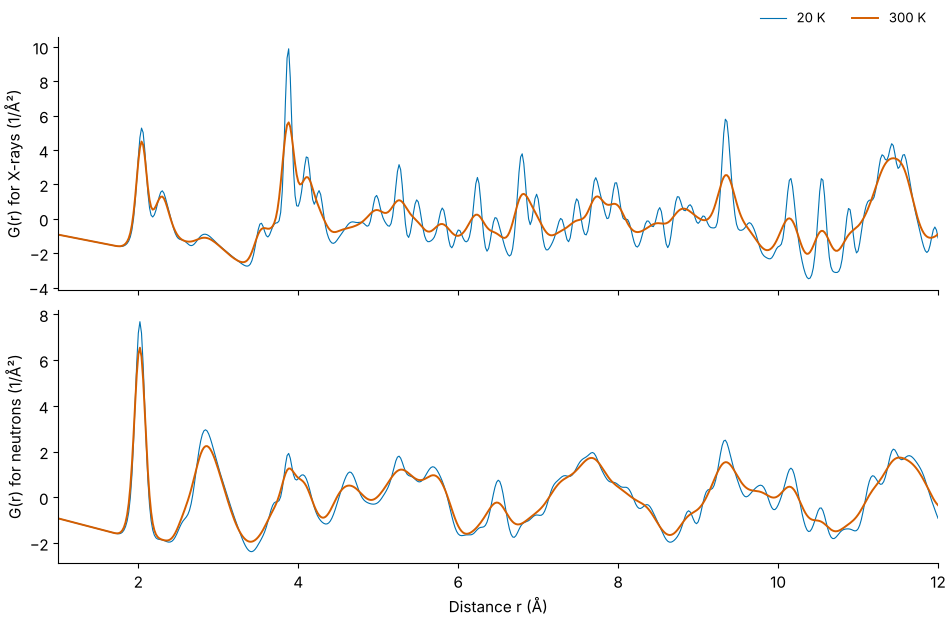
The reduced pair distribution function of ordering F3-4 at 20 and 300 K, weighted for X-rays and for neutrons. The peaks' widths come from harmonic vibration alone, with no instrument's blur.

#### Kinetic energies and isotopes

An atom's kinetic energy K is half of its share of every mode's energy, and its mean force constant is its mass times its mean square angular frequency. K exceeds the classical 3kT/2 by an amount that, when hot, goes as the force constant over the mass, so among one element's sites the stiffest draws the heavy isotopes most. Modes too soft to count elsewhere are given their classical energy here. For a nominal isotope one unit heavier than the element's mean mass m, whether or not it has one, ln β = (K/kT − 3/2)/(m + 1), to first order in the mass. For the first site below at 300 K that is (46.579/25.852 − 1.5)/(19.00 + 1) = 15.09×10⁻³. Between two phases at equilibrium the difference of their 1000 ln β is the vibrational part of the fractionation, per thousand. In the heaviest elements the nucleus's size matters more.

| Element | Atoms | Nearest neighbour (Å) | K at 20 K (meV) | K at 300 K | K at 600 K | Force constant (N/m) | 1000 ln β at 300 K | At 600 K |
| --- | --- | --- | --- | --- | --- | --- | --- | --- |
| F | 1 | 2.020 | 27.162 | 46.579 | 81.695 | 127 | 15.09 | 4.00 |
| F | 1 | 2.018 | 27.204 | 46.634 | 81.728 | 129 | 15.19 | 4.04 |
| F | 1 | 2.062 | 27.912 | 46.952 | 81.894 | 134 | 15.81 | 4.20 |
| F | 1 | 2.063 | 27.966 | 46.982 | 81.911 | 134 | 15.87 | 4.21 |
| F | 1 | 1.896 | 28.161 | 47.290 | 82.101 | 140 | 16.46 | 4.40 |
| F | 1 | 2.025 | 26.616 | 45.538 | 81.078 | 108 | 13.07 | 3.41 |
| F | 1 | 1.895 | 28.190 | 47.273 | 82.089 | 140 | 16.43 | 4.38 |
| F | 1 | 2.028 | 26.657 | 45.542 | 81.079 | 108 | 13.08 | 3.41 |
| F | 1 | 1.992 | 26.027 | 46.213 | 81.505 | 122 | 14.38 | 3.82 |
| F | 1 | 1.992 | 26.243 | 46.276 | 81.537 | 123 | 14.50 | 3.85 |
| F | 1 | 2.058 | 25.398 | 45.531 | 81.106 | 109 | 13.06 | 3.43 |
| F | 1 | 2.010 | 24.593 | 45.077 | 80.857 | 101 | 12.18 | 3.19 |
| F | 1 | 1.966 | 28.520 | 46.451 | 81.564 | 123 | 14.84 | 3.88 |
| F | 1 | 2.030 | 28.124 | 45.873 | 81.232 | 112 | 13.72 | 3.56 |
| F | 1 | 1.975 | 28.320 | 46.326 | 81.495 | 120 | 14.60 | 3.81 |
| F | 1 | 2.033 | 28.175 | 45.893 | 81.242 | 112 | 13.76 | 3.56 |
| F | 1 | 2.017 | 27.180 | 45.712 | 81.159 | 110 | 13.41 | 3.48 |
| F | 1 | 2.016 | 27.210 | 45.742 | 81.176 | 111 | 13.47 | 3.50 |
| F | 1 | 2.030 | 27.765 | 46.905 | 81.877 | 133 | 15.72 | 4.18 |
| F | 1 | 2.010 | 26.761 | 46.399 | 81.598 | 124 | 14.74 | 3.91 |
| F | 1 | 2.047 | 28.170 | 47.116 | 81.992 | 137 | 16.13 | 4.29 |
| F | 1 | 2.010 | 26.779 | 46.410 | 81.604 | 125 | 14.76 | 3.92 |
| F | 1 | 2.054 | 27.975 | 47.060 | 81.964 | 136 | 16.02 | 4.26 |
| F | 1 | 2.018 | 26.381 | 46.133 | 81.448 | 120 | 14.23 | 3.76 |
| F | 1 | 2.021 | 27.522 | 46.736 | 81.777 | 130 | 15.39 | 4.08 |
| F | 1 | 2.012 | 27.455 | 46.691 | 81.752 | 129 | 15.31 | 4.06 |
| F | 1 | 1.898 | 27.465 | 46.864 | 81.864 | 133 | 15.64 | 4.17 |
| F | 1 | 2.024 | 25.864 | 45.139 | 80.860 | 101 | 12.30 | 3.20 |
| F | 1 | 1.899 | 28.227 | 47.284 | 82.094 | 140 | 16.45 | 4.39 |
| F | 1 | 2.030 | 26.732 | 45.545 | 81.079 | 108 | 13.09 | 3.41 |
| F | 1 | 1.995 | 26.130 | 46.248 | 81.523 | 122 | 14.45 | 3.84 |
| F | 1 | 2.042 | 26.806 | 46.723 | 81.794 | 131 | 15.37 | 4.10 |
| F | 1 | 2.010 | 24.632 | 45.076 | 80.855 | 101 | 12.18 | 3.19 |
| F | 1 | 2.010 | 24.568 | 45.052 | 80.843 | 101 | 12.14 | 3.18 |
| F | 1 | 1.969 | 28.474 | 46.425 | 81.549 | 122 | 14.79 | 3.86 |
| F | 1 | 2.030 | 28.098 | 45.865 | 81.228 | 112 | 13.71 | 3.55 |
| F | 1 | 1.969 | 28.576 | 46.470 | 81.574 | 123 | 14.88 | 3.89 |
| F | 1 | 2.026 | 28.116 | 45.881 | 81.237 | 112 | 13.74 | 3.56 |
| F | 1 | 2.015 | 27.298 | 45.766 | 81.188 | 111 | 13.52 | 3.51 |
| F | 1 | 2.011 | 27.396 | 45.832 | 81.224 | 112 | 13.64 | 3.55 |
| F | 1 | 1.992 | 26.939 | 46.401 | 81.594 | 124 | 14.74 | 3.91 |
| F | 1 | 2.012 | 27.132 | 46.674 | 81.753 | 129 | 15.27 | 4.06 |
| F | 1 | 2.035 | 27.605 | 46.791 | 81.811 | 131 | 15.50 | 4.11 |
| F | 1 | 2.012 | 27.324 | 46.744 | 81.791 | 131 | 15.41 | 4.10 |
| Mg | 1 | 1.898 | 31.557 | 47.864 | 82.321 | 187 | 13.89 | 3.64 |
| Mg | 1 | 1.899 | 31.688 | 47.922 | 82.352 | 188 | 13.98 | 3.67 |
| Mg | 1 | 1.896 | 31.647 | 47.911 | 82.348 | 188 | 13.96 | 3.66 |
| Mg | 1 | 1.895 | 31.545 | 47.856 | 82.319 | 187 | 13.88 | 3.64 |
| Sc | 1 | 1.995 | 29.899 | 47.533 | 82.168 | 335 | 7.37 | 1.94 |
| Sc | 1 | 1.992 | 29.858 | 47.518 | 82.160 | 334 | 7.36 | 1.94 |
| Sc | 1 | 1.992 | 29.832 | 47.507 | 82.154 | 334 | 7.35 | 1.94 |
| Sc | 1 | 1.979 | 29.596 | 47.499 | 82.161 | 335 | 7.34 | 1.94 |
| In | 1 | 2.042 | 17.865 | 42.638 | 79.566 | 371 | 1.29 | 0.34 |
| In | 1 | 2.030 | 17.640 | 42.613 | 79.557 | 370 | 1.28 | 0.33 |
| In | 1 | 2.031 | 17.621 | 42.604 | 79.552 | 369 | 1.28 | 0.33 |
| In | 1 | 2.028 | 17.597 | 42.598 | 79.549 | 369 | 1.28 | 0.33 |
| Sm | 1 | 2.194 | 13.725 | 40.975 | 78.683 | 271 | 0.56 | 0.14 |
| Sm | 1 | 2.195 | 13.814 | 40.993 | 78.692 | 273 | 0.57 | 0.15 |
| Sm | 1 | 2.191 | 13.690 | 40.976 | 78.684 | 271 | 0.56 | 0.14 |
| Sm | 1 | 2.186 | 13.845 | 41.000 | 78.696 | 274 | 0.57 | 0.15 |

### Ordering F3-15

The phonons are the learned potential's, from a supercell of 3420 atoms and a mesh of 6×8×6 wave vectors. Distances are those of its static structure, with no thermal expansion.

#### Near contacts

Each row is a set of contacts that symmetry makes equal, in the first shell of its two elements. Two elements are listed if their shortest distance is within 1.25 times the larger of their nearest-neighbour distances. A shell ends at the widest gap in their distances that begins within 1.35 times the shortest. σ² is in Å². The last column is the share of the two atoms' separate motion at 300 K that their moving together removes.

| Pair | Length (Å) | In the primitive cell | σ² at 20 K | σ² at 100 K | σ² at 200 K | σ² at 300 K | σ² at 450 K | σ² at 600 K | Correlation |
| --- | --- | --- | --- | --- | --- | --- | --- | --- | --- |
| Mg–F | 1.895 | 1 | 0.0031 | 0.0031 | 0.0034 | 0.0039 | 0.0050 | 0.0062 | 76% |
| Mg–F | 1.897 | 1 | 0.0031 | 0.0031 | 0.0034 | 0.0039 | 0.0050 | 0.0062 | 76% |
| Mg–F | 1.898 | 1 | 0.0031 | 0.0032 | 0.0034 | 0.0040 | 0.0050 | 0.0063 | 75% |
| Mg–F | 1.899 | 1 | 0.0031 | 0.0032 | 0.0034 | 0.0040 | 0.0051 | 0.0063 | 75% |
| Mg–F | 1.966 | 1 | 0.0037 | 0.0038 | 0.0043 | 0.0052 | 0.0069 | 0.0087 | 62% |
| Mg–F | 1.969 | 1 | 0.0037 | 0.0039 | 0.0044 | 0.0053 | 0.0070 | 0.0089 | 63% |
| Mg–F | 1.969 | 1 | 0.0037 | 0.0038 | 0.0044 | 0.0053 | 0.0070 | 0.0089 | 63% |
| Mg–F | 1.972 | 1 | 0.0038 | 0.0039 | 0.0044 | 0.0054 | 0.0071 | 0.0090 | 61% |
| Mg–F | 2.012 | 1 | 0.0042 | 0.0044 | 0.0052 | 0.0064 | 0.0087 | 0.0111 | 54% |
| Mg–F | 2.014 | 1 | 0.0043 | 0.0044 | 0.0052 | 0.0065 | 0.0088 | 0.0113 | 54% |
| Mg–F | 2.014 | 1 | 0.0043 | 0.0044 | 0.0052 | 0.0065 | 0.0087 | 0.0112 | 54% |
| Mg–F | 2.015 | 1 | 0.0043 | 0.0044 | 0.0053 | 0.0065 | 0.0089 | 0.0113 | 54% |
| Mg–F | 2.020 | 1 | 0.0044 | 0.0046 | 0.0056 | 0.0071 | 0.0097 | 0.0125 | 54% |
| Mg–F | 2.022 | 1 | 0.0044 | 0.0046 | 0.0056 | 0.0071 | 0.0097 | 0.0124 | 53% |
| Mg–F | 2.025 | 1 | 0.0045 | 0.0047 | 0.0058 | 0.0073 | 0.0100 | 0.0128 | 52% |
| Mg–F | 2.026 | 1 | 0.0045 | 0.0048 | 0.0058 | 0.0074 | 0.0101 | 0.0130 | 56% |
| Mg–F | 2.026 | 1 | 0.0044 | 0.0047 | 0.0057 | 0.0072 | 0.0098 | 0.0126 | 54% |
| Mg–F | 2.026 | 1 | 0.0045 | 0.0048 | 0.0058 | 0.0074 | 0.0102 | 0.0131 | 57% |
| Mg–F | 2.035 | 1 | 0.0047 | 0.0049 | 0.0061 | 0.0078 | 0.0107 | 0.0138 | 55% |
| Mg–F | 2.037 | 1 | 0.0047 | 0.0049 | 0.0061 | 0.0078 | 0.0108 | 0.0139 | 54% |
| Mg–F | 2.047 | 1 | 0.0047 | 0.0049 | 0.0060 | 0.0077 | 0.0106 | 0.0137 | 48% |
| Mg–F | 2.051 | 1 | 0.0047 | 0.0050 | 0.0062 | 0.0079 | 0.0109 | 0.0140 | 48% |
| Mg–F | 2.052 | 1 | 0.0047 | 0.0050 | 0.0062 | 0.0079 | 0.0109 | 0.0141 | 48% |
| Mg–F | 2.057 | 1 | 0.0048 | 0.0051 | 0.0063 | 0.0081 | 0.0112 | 0.0144 | 47% |
| Sc–F | 1.980 | 1 | 0.0025 | 0.0025 | 0.0027 | 0.0032 | 0.0040 | 0.0050 | 79% |
| Sc–F | 1.980 | 1 | 0.0025 | 0.0025 | 0.0028 | 0.0032 | 0.0040 | 0.0050 | 79% |
| Sc–F | 1.988 | 1 | 0.0026 | 0.0026 | 0.0029 | 0.0034 | 0.0043 | 0.0054 | 77% |
| Sc–F | 1.991 | 1 | 0.0026 | 0.0026 | 0.0029 | 0.0034 | 0.0044 | 0.0055 | 76% |
| Sc–F | 1.994 | 1 | 0.0026 | 0.0026 | 0.0029 | 0.0034 | 0.0043 | 0.0054 | 77% |
| Sc–F | 1.995 | 1 | 0.0026 | 0.0027 | 0.0029 | 0.0034 | 0.0044 | 0.0054 | 77% |
| Sc–F | 2.006 | 1 | 0.0027 | 0.0027 | 0.0030 | 0.0036 | 0.0046 | 0.0058 | 79% |
| Sc–F | 2.009 | 1 | 0.0027 | 0.0027 | 0.0030 | 0.0036 | 0.0046 | 0.0058 | 79% |
| Sc–F | 2.009 | 1 | 0.0028 | 0.0028 | 0.0031 | 0.0037 | 0.0048 | 0.0060 | 76% |
| Sc–F | 2.012 | 1 | 0.0027 | 0.0027 | 0.0030 | 0.0036 | 0.0046 | 0.0058 | 78% |
| Sc–F | 2.012 | 1 | 0.0028 | 0.0029 | 0.0032 | 0.0037 | 0.0048 | 0.0061 | 75% |
| Sc–F | 2.012 | 1 | 0.0026 | 0.0027 | 0.0030 | 0.0035 | 0.0046 | 0.0057 | 78% |
| Sc–F | 2.016 | 1 | 0.0027 | 0.0028 | 0.0031 | 0.0036 | 0.0047 | 0.0059 | 76% |
| Sc–F | 2.016 | 1 | 0.0027 | 0.0028 | 0.0031 | 0.0037 | 0.0047 | 0.0060 | 76% |
| Sc–F | 2.019 | 1 | 0.0027 | 0.0028 | 0.0031 | 0.0037 | 0.0048 | 0.0060 | 75% |
| Sc–F | 2.019 | 1 | 0.0027 | 0.0028 | 0.0031 | 0.0037 | 0.0048 | 0.0060 | 76% |
| Sc–F | 2.022 | 1 | 0.0027 | 0.0028 | 0.0031 | 0.0037 | 0.0048 | 0.0060 | 76% |
| Sc–F | 2.022 | 1 | 0.0027 | 0.0028 | 0.0031 | 0.0037 | 0.0048 | 0.0060 | 75% |
| Sc–F | 2.022 | 1 | 0.0027 | 0.0028 | 0.0031 | 0.0037 | 0.0048 | 0.0060 | 75% |
| Sc–F | 2.024 | 1 | 0.0028 | 0.0028 | 0.0032 | 0.0037 | 0.0049 | 0.0061 | 75% |
| Sc–F | 2.035 | 1 | 0.0028 | 0.0029 | 0.0033 | 0.0039 | 0.0052 | 0.0065 | 75% |
| Sc–F | 2.036 | 1 | 0.0028 | 0.0029 | 0.0033 | 0.0040 | 0.0052 | 0.0066 | 74% |
| Sc–F | 2.092 | 1 | 0.0033 | 0.0034 | 0.0041 | 0.0050 | 0.0068 | 0.0087 | 65% |
| Sc–F | 2.096 | 1 | 0.0033 | 0.0035 | 0.0041 | 0.0051 | 0.0069 | 0.0088 | 64% |
| In–F | 2.026 | 1 | 0.0021 | 0.0021 | 0.0023 | 0.0027 | 0.0035 | 0.0044 | 82% |
| In–F | 2.027 | 1 | 0.0021 | 0.0021 | 0.0023 | 0.0027 | 0.0035 | 0.0044 | 82% |
| In–F | 2.041 | 1 | 0.0022 | 0.0022 | 0.0025 | 0.0029 | 0.0038 | 0.0048 | 80% |
| In–F | 2.044 | 1 | 0.0022 | 0.0022 | 0.0025 | 0.0030 | 0.0038 | 0.0048 | 80% |
| In–F | 2.044 | 1 | 0.0022 | 0.0023 | 0.0025 | 0.0030 | 0.0038 | 0.0048 | 79% |
| In–F | 2.047 | 1 | 0.0022 | 0.0023 | 0.0025 | 0.0030 | 0.0039 | 0.0049 | 79% |
| In–F | 2.052 | 1 | 0.0023 | 0.0023 | 0.0026 | 0.0031 | 0.0041 | 0.0051 | 82% |
| In–F | 2.053 | 1 | 0.0022 | 0.0023 | 0.0026 | 0.0031 | 0.0040 | 0.0050 | 80% |
| In–F | 2.057 | 1 | 0.0023 | 0.0024 | 0.0027 | 0.0032 | 0.0042 | 0.0052 | 79% |
| In–F | 2.057 | 1 | 0.0023 | 0.0023 | 0.0026 | 0.0031 | 0.0041 | 0.0051 | 80% |
| In–F | 2.058 | 1 | 0.0023 | 0.0023 | 0.0026 | 0.0032 | 0.0041 | 0.0052 | 81% |
| In–F | 2.058 | 1 | 0.0023 | 0.0023 | 0.0026 | 0.0031 | 0.0041 | 0.0052 | 80% |
| In–F | 2.058 | 1 | 0.0023 | 0.0023 | 0.0026 | 0.0032 | 0.0042 | 0.0052 | 81% |
| In–F | 2.059 | 1 | 0.0023 | 0.0024 | 0.0027 | 0.0032 | 0.0042 | 0.0053 | 80% |
| In–F | 2.059 | 1 | 0.0023 | 0.0023 | 0.0026 | 0.0032 | 0.0041 | 0.0052 | 79% |
| In–F | 2.059 | 1 | 0.0022 | 0.0023 | 0.0026 | 0.0031 | 0.0041 | 0.0052 | 81% |
| In–F | 2.063 | 1 | 0.0023 | 0.0024 | 0.0027 | 0.0032 | 0.0042 | 0.0053 | 79% |
| In–F | 2.067 | 1 | 0.0023 | 0.0024 | 0.0027 | 0.0033 | 0.0043 | 0.0054 | 79% |
| In–F | 2.071 | 1 | 0.0024 | 0.0024 | 0.0028 | 0.0033 | 0.0044 | 0.0055 | 78% |
| In–F | 2.071 | 1 | 0.0024 | 0.0024 | 0.0028 | 0.0033 | 0.0044 | 0.0055 | 78% |
| In–F | 2.081 | 1 | 0.0024 | 0.0025 | 0.0029 | 0.0035 | 0.0047 | 0.0059 | 77% |
| In–F | 2.083 | 1 | 0.0024 | 0.0025 | 0.0029 | 0.0036 | 0.0047 | 0.0060 | 77% |
| In–F | 2.123 | 1 | 0.0027 | 0.0029 | 0.0034 | 0.0043 | 0.0058 | 0.0075 | 69% |
| In–F | 2.127 | 1 | 0.0028 | 0.0029 | 0.0035 | 0.0044 | 0.0059 | 0.0076 | 69% |
| Sm–F | 2.187 | 1 | 0.0023 | 0.0024 | 0.0028 | 0.0034 | 0.0045 | 0.0057 | 76% |
| Sm–F | 2.188 | 1 | 0.0023 | 0.0024 | 0.0028 | 0.0034 | 0.0045 | 0.0058 | 77% |
| Sm–F | 2.194 | 1 | 0.0023 | 0.0024 | 0.0029 | 0.0035 | 0.0047 | 0.0060 | 76% |
| Sm–F | 2.195 | 1 | 0.0024 | 0.0025 | 0.0029 | 0.0035 | 0.0047 | 0.0060 | 76% |
| Sm–F | 2.270 | 1 | 0.0028 | 0.0029 | 0.0037 | 0.0047 | 0.0064 | 0.0082 | 70% |
| Sm–F | 2.275 | 1 | 0.0028 | 0.0030 | 0.0037 | 0.0048 | 0.0065 | 0.0084 | 70% |
| Sm–F | 2.276 | 1 | 0.0029 | 0.0030 | 0.0038 | 0.0048 | 0.0066 | 0.0085 | 69% |
| Sm–F | 2.280 | 1 | 0.0029 | 0.0031 | 0.0038 | 0.0049 | 0.0067 | 0.0087 | 68% |
| Sm–F | 2.280 | 1 | 0.0027 | 0.0028 | 0.0034 | 0.0043 | 0.0058 | 0.0074 | 65% |
| Sm–F | 2.282 | 1 | 0.0027 | 0.0028 | 0.0034 | 0.0043 | 0.0059 | 0.0075 | 66% |
| Sm–F | 2.286 | 1 | 0.0027 | 0.0029 | 0.0035 | 0.0044 | 0.0060 | 0.0076 | 65% |
| Sm–F | 2.287 | 1 | 0.0027 | 0.0029 | 0.0035 | 0.0044 | 0.0060 | 0.0077 | 64% |
| Sm–F | 2.289 | 1 | 0.0029 | 0.0030 | 0.0037 | 0.0047 | 0.0064 | 0.0083 | 63% |
| Sm–F | 2.290 | 1 | 0.0029 | 0.0030 | 0.0037 | 0.0047 | 0.0065 | 0.0083 | 64% |
| Sm–F | 2.291 | 1 | 0.0029 | 0.0031 | 0.0038 | 0.0048 | 0.0065 | 0.0084 | 64% |
| Sm–F | 2.292 | 1 | 0.0029 | 0.0031 | 0.0038 | 0.0048 | 0.0065 | 0.0084 | 63% |
| Sm–F | 2.341 | 1 | 0.0032 | 0.0034 | 0.0043 | 0.0055 | 0.0077 | 0.0100 | 62% |
| Sm–F | 2.345 | 1 | 0.0032 | 0.0034 | 0.0044 | 0.0057 | 0.0079 | 0.0102 | 62% |
| Sm–F | 2.347 | 1 | 0.0032 | 0.0034 | 0.0044 | 0.0057 | 0.0079 | 0.0102 | 62% |
| Sm–F | 2.351 | 1 | 0.0033 | 0.0035 | 0.0044 | 0.0058 | 0.0080 | 0.0104 | 60% |
| Sm–F | 2.380 | 1 | 0.0034 | 0.0037 | 0.0048 | 0.0064 | 0.0089 | 0.0116 | 54% |
| Sm–F | 2.381 | 1 | 0.0035 | 0.0037 | 0.0049 | 0.0064 | 0.0090 | 0.0117 | 54% |
| Sm–F | 2.389 | 1 | 0.0035 | 0.0038 | 0.0050 | 0.0066 | 0.0092 | 0.0120 | 53% |
| Sm–F | 2.391 | 1 | 0.0035 | 0.0038 | 0.0051 | 0.0067 | 0.0094 | 0.0123 | 53% |
| Sm–F | 2.418 | 1 | 0.0039 | 0.0044 | 0.0060 | 0.0081 | 0.0115 | 0.0150 | 44% |
| Sm–F | 2.422 | 1 | 0.0040 | 0.0044 | 0.0061 | 0.0082 | 0.0117 | 0.0153 | 43% |
| Sm–F | 2.424 | 1 | 0.0040 | 0.0044 | 0.0061 | 0.0082 | 0.0117 | 0.0153 | 43% |
| Sm–F | 2.429 | 1 | 0.0040 | 0.0045 | 0.0062 | 0.0084 | 0.0120 | 0.0157 | 43% |
| Sm–F | 2.549 | 1 | 0.0044 | 0.0055 | 0.0082 | 0.0113 | 0.0164 | 0.0215 | 33% |
| Sm–F | 2.564 | 1 | 0.0045 | 0.0057 | 0.0086 | 0.0120 | 0.0174 | 0.0229 | 31% |
| Sm–F | 2.577 | 1 | 0.0047 | 0.0061 | 0.0093 | 0.0131 | 0.0190 | 0.0250 | 27% |
| Sm–F | 2.594 | 1 | 0.0049 | 0.0064 | 0.0099 | 0.0140 | 0.0203 | 0.0268 | 24% |

Where a shell is narrow, a measurement sees its thermal σ² and the static variance of its lengths added together. By kind, and split at any gap of over 0.2 Å, these are:

| Pair | Contacts in the primitive cell | Mean length (Å) | Static variance (Å²) | Thermal σ² at 20 K (Å²) | At 300 K | Range of lengths (Å) | Range of σ² at 300 K |
| --- | --- | --- | --- | --- | --- | --- | --- |
| Mg–F | 24 | 1.998 | 0.0027 | 0.0041 | 0.0064 | 1.895 to 2.057 | 0.0039 to 0.0081 |
| Sc–F | 24 | 2.017 | 0.0008 | 0.0027 | 0.0037 | 1.980 to 2.096 | 0.0032 to 0.0051 |
| In–F | 24 | 2.062 | 0.0005 | 0.0023 | 0.0032 | 2.026 to 2.127 | 0.0027 to 0.0044 |
| Sm–F | 32 | 2.346 | 0.0118 | 0.0033 | 0.0063 | 2.187 to 2.594 | 0.0034 to 0.0140 |

#### Pair distribution

Every pair within 13.5 Å adds a Gaussian of variance σ² at its distance. With ρᵢⱼ(r) the pairs of two elements per Å and per atom, each counted from both of its atoms, ρ the atoms per Å³ and w an element's weight, G(r) = Σ wᵢ·wⱼ·ρᵢⱼ(r)/(⟨w⟩²·r) − 4πr·ρ. Here ρ = 1/13.680. For X-rays w is taken as the atomic number, and for neutrons it is the natural element's scattering length in pymatgen's table. At 300 K, in 1/Å²:

| r (Å) | X-rays | neutrons |
| --- | --- | --- |
| 1.20 | −1.10 | −1.10 |
| 1.30 | −1.19 | −1.19 |
| 1.40 | −1.29 | −1.29 |
| 1.50 | −1.38 | −1.38 |
| 1.60 | −1.47 | −1.47 |
| 1.70 | −1.56 | −1.56 |
| 1.80 | −1.56 | −1.44 |
| 1.90 | −0.81 | 0.48 |
| 2.00 | 3.32 | 6.14 |
| 2.10 | 2.78 | 2.45 |
| 2.20 | 0.56 | −1.41 |
| 2.30 | 1.29 | −1.85 |
| 2.40 | 0.03 | −1.84 |
| 2.50 | −1.03 | −1.27 |
| 2.60 | −1.30 | −0.32 |
| 2.70 | −1.25 | 0.88 |
| 2.80 | −1.11 | 2.02 |
| 2.90 | −1.19 | 2.09 |
| 3.00 | −1.52 | 1.24 |
| 3.10 | −1.93 | 0.09 |
| 3.20 | −2.31 | −0.96 |
| 3.30 | −2.52 | −1.65 |
| 3.40 | −2.13 | −1.89 |
| 3.50 | −0.90 | −1.66 |
| 3.60 | −0.64 | −1.00 |
| 3.70 | −0.35 | −0.25 |
| 3.80 | 3.03 | 0.70 |
| 3.90 | 5.36 | 1.19 |
| 4.00 | 2.28 | 0.68 |
| 4.10 | 2.89 | 0.38 |
| 4.20 | 1.68 | −0.41 |
| 4.30 | −0.02 | −0.87 |
| 4.40 | −0.80 | −0.52 |
| 4.50 | −0.79 | 0.17 |
| 4.60 | −0.61 | 0.50 |
| 4.70 | −0.48 | 0.48 |
| 4.80 | −0.23 | 0.23 |
| 4.90 | 0.22 | 0.00 |
| 5.00 | 0.40 | 0.11 |
| 5.10 | 0.30 | 0.52 |
| 5.20 | 0.82 | 0.95 |
| 5.30 | 0.98 | 1.08 |
| 5.40 | 0.49 | 0.89 |
| 5.50 | 0.12 | 0.72 |
| 5.60 | −0.45 | 0.83 |
| 5.70 | −0.37 | 0.95 |
| 5.80 | 0.00 | 0.58 |
| 5.90 | −0.53 | −0.29 |
| 6.00 | −1.07 | −1.23 |
| 6.10 | −0.61 | −1.54 |
| 6.20 | 0.17 | −1.33 |
| 6.30 | −0.22 | −0.95 |
| 6.40 | −0.88 | −0.50 |
| 6.50 | −1.04 | −0.29 |
| 6.60 | −1.16 | −0.67 |
| 6.70 | −0.06 | −1.11 |
| 6.80 | 1.18 | −1.13 |
| 6.90 | 0.75 | −0.89 |
| 7.00 | −0.16 | −0.59 |
| 7.10 | −0.89 | −0.20 |
| 7.20 | −1.01 | 0.27 |
| 7.30 | −0.65 | 0.64 |
| 7.40 | −0.16 | 0.88 |
| 7.50 | 0.11 | 1.15 |
| 7.60 | 0.32 | 1.43 |
| 7.70 | 1.12 | 1.44 |
| 7.80 | 0.94 | 1.11 |
| 7.90 | 0.62 | 0.78 |
| 8.00 | 0.48 | 0.55 |

#### Kinetic energies and isotopes

An atom's kinetic energy K is half of its share of every mode's energy, and its mean force constant is its mass times its mean square angular frequency. K exceeds the classical 3kT/2 by an amount that, when hot, goes as the force constant over the mass, so among one element's sites the stiffest draws the heavy isotopes most. Modes too soft to count elsewhere are given their classical energy here. For a nominal isotope one unit heavier than the element's mean mass m, whether or not it has one, ln β = (K/kT − 3/2)/(m + 1), to first order in the mass. For the first site below at 300 K that is (46.185/25.852 − 1.5)/(19.00 + 1) = 14.33×10⁻³. Between two phases at equilibrium the difference of their 1000 ln β is the vibrational part of the fractionation, per thousand. In the heaviest elements the nucleus's size matters more.

| Element | Atoms | Nearest neighbour (Å) | K at 20 K (meV) | K at 300 K | K at 600 K | Force constant (N/m) | 1000 ln β at 300 K | At 600 K |
| --- | --- | --- | --- | --- | --- | --- | --- | --- |
| F | 1 | 2.016 | 26.503 | 46.185 | 81.476 | 121 | 14.33 | 3.79 |
| F | 1 | 2.019 | 26.476 | 46.157 | 81.459 | 120 | 14.27 | 3.77 |
| F | 1 | 2.016 | 26.816 | 46.290 | 81.528 | 122 | 14.53 | 3.84 |
| F | 1 | 2.019 | 27.248 | 46.541 | 81.665 | 126 | 15.01 | 3.97 |
| F | 1 | 1.898 | 27.481 | 46.864 | 81.864 | 133 | 15.64 | 4.17 |
| F | 1 | 2.020 | 25.908 | 45.188 | 80.889 | 102 | 12.40 | 3.22 |
| F | 1 | 1.899 | 27.418 | 46.832 | 81.846 | 132 | 15.58 | 4.15 |
| F | 1 | 2.025 | 25.951 | 45.172 | 80.878 | 101 | 12.37 | 3.21 |
| F | 1 | 1.995 | 26.132 | 46.212 | 81.501 | 121 | 14.38 | 3.82 |
| F | 1 | 1.994 | 26.178 | 46.255 | 81.526 | 122 | 14.46 | 3.84 |
| F | 1 | 2.057 | 25.400 | 45.537 | 81.110 | 109 | 13.07 | 3.44 |
| F | 1 | 2.059 | 25.258 | 45.462 | 81.068 | 108 | 12.93 | 3.40 |
| F | 1 | 1.972 | 28.327 | 46.331 | 81.498 | 121 | 14.61 | 3.81 |
| F | 1 | 2.035 | 28.165 | 45.893 | 81.243 | 112 | 13.76 | 3.57 |
| F | 1 | 1.969 | 28.529 | 46.432 | 81.553 | 122 | 14.81 | 3.87 |
| F | 1 | 2.026 | 28.160 | 45.895 | 81.244 | 112 | 13.77 | 3.57 |
| F | 1 | 2.012 | 27.398 | 45.838 | 81.227 | 112 | 13.65 | 3.55 |
| F | 1 | 2.014 | 27.250 | 45.760 | 81.185 | 111 | 13.50 | 3.51 |
| F | 1 | 1.988 | 27.568 | 46.749 | 81.790 | 130 | 15.42 | 4.09 |
| F | 1 | 2.006 | 26.868 | 46.493 | 81.652 | 126 | 14.92 | 3.96 |
| F | 1 | 1.991 | 27.441 | 46.694 | 81.759 | 129 | 15.31 | 4.06 |
| F | 1 | 2.009 | 27.232 | 46.758 | 81.803 | 131 | 15.43 | 4.11 |
| F | 1 | 2.057 | 27.960 | 47.060 | 81.964 | 136 | 16.02 | 4.26 |
| F | 1 | 2.053 | 27.972 | 47.087 | 81.981 | 136 | 16.07 | 4.28 |
| F | 1 | 2.067 | 27.844 | 46.878 | 81.851 | 132 | 15.67 | 4.15 |
| F | 1 | 2.022 | 27.452 | 46.679 | 81.744 | 129 | 15.28 | 4.05 |
| F | 1 | 1.897 | 28.282 | 47.344 | 82.130 | 141 | 16.57 | 4.42 |
| F | 1 | 2.026 | 26.709 | 45.549 | 81.082 | 108 | 13.10 | 3.41 |
| F | 1 | 1.895 | 28.322 | 47.363 | 82.141 | 142 | 16.61 | 4.43 |
| F | 1 | 2.022 | 26.665 | 45.559 | 81.089 | 108 | 13.12 | 3.42 |
| F | 1 | 2.041 | 26.735 | 46.712 | 81.788 | 131 | 15.35 | 4.09 |
| F | 1 | 2.044 | 26.682 | 46.654 | 81.754 | 129 | 15.23 | 4.06 |
| F | 1 | 2.012 | 24.521 | 45.018 | 80.823 | 100 | 12.07 | 3.16 |
| F | 1 | 2.009 | 24.699 | 45.109 | 80.873 | 102 | 12.25 | 3.21 |
| F | 1 | 1.966 | 28.695 | 46.537 | 81.610 | 124 | 15.01 | 3.92 |
| F | 1 | 2.026 | 28.047 | 45.843 | 81.216 | 112 | 13.66 | 3.54 |
| F | 1 | 1.969 | 28.508 | 46.440 | 81.558 | 122 | 14.82 | 3.87 |
| F | 1 | 2.037 | 28.024 | 45.825 | 81.206 | 111 | 13.63 | 3.53 |
| F | 1 | 2.015 | 27.223 | 45.736 | 81.172 | 110 | 13.46 | 3.50 |
| F | 1 | 2.014 | 27.342 | 45.799 | 81.206 | 111 | 13.58 | 3.53 |
| F | 1 | 2.035 | 27.559 | 46.767 | 81.797 | 131 | 15.45 | 4.10 |
| F | 1 | 2.058 | 27.905 | 47.099 | 81.989 | 137 | 16.09 | 4.29 |
| F | 1 | 2.036 | 27.696 | 46.830 | 81.832 | 132 | 15.57 | 4.14 |
| F | 1 | 2.012 | 27.568 | 46.891 | 81.874 | 133 | 15.69 | 4.18 |
| Mg | 1 | 1.897 | 31.840 | 48.013 | 82.403 | 190 | 14.12 | 3.70 |
| Mg | 1 | 1.895 | 31.699 | 47.942 | 82.365 | 189 | 14.01 | 3.68 |
| Mg | 1 | 1.898 | 31.482 | 47.825 | 82.300 | 186 | 13.83 | 3.63 |
| Mg | 1 | 1.899 | 31.621 | 47.894 | 82.338 | 187 | 13.94 | 3.65 |
| Sc | 1 | 1.980 | 29.567 | 47.480 | 82.150 | 334 | 7.32 | 1.93 |
| Sc | 1 | 1.980 | 29.568 | 47.478 | 82.149 | 334 | 7.32 | 1.93 |
| Sc | 1 | 1.995 | 29.896 | 47.548 | 82.177 | 336 | 7.38 | 1.94 |
| Sc | 1 | 1.994 | 29.892 | 47.537 | 82.171 | 335 | 7.37 | 1.94 |
| In | 1 | 2.041 | 17.863 | 42.637 | 79.566 | 371 | 1.29 | 0.34 |
| In | 1 | 2.044 | 17.856 | 42.643 | 79.569 | 372 | 1.29 | 0.34 |
| In | 1 | 2.026 | 17.588 | 42.592 | 79.546 | 368 | 1.27 | 0.33 |
| In | 1 | 2.027 | 17.602 | 42.600 | 79.550 | 369 | 1.28 | 0.33 |
| Sm | 1 | 2.195 | 13.712 | 40.974 | 78.683 | 271 | 0.56 | 0.14 |
| Sm | 1 | 2.194 | 13.768 | 40.990 | 78.691 | 273 | 0.57 | 0.15 |
| Sm | 1 | 2.187 | 13.827 | 40.997 | 78.695 | 274 | 0.57 | 0.15 |
| Sm | 1 | 2.188 | 13.771 | 40.981 | 78.686 | 272 | 0.56 | 0.14 |

### Ordering F3-1

The phonons are the learned potential's, from a supercell of 3000 atoms and a mesh of 12×8×6 wave vectors. Distances are those of its static structure, with no thermal expansion.

#### Near contacts

Each row is a set of contacts that symmetry makes equal, in the first shell of its two elements. Two elements are listed if their shortest distance is within 1.25 times the larger of their nearest-neighbour distances. A shell ends at the widest gap in their distances that begins within 1.35 times the shortest. σ² is in Å². The last column is the share of the two atoms' separate motion at 300 K that their moving together removes.

| Pair | Length (Å) | In the primitive cell | σ² at 20 K | σ² at 100 K | σ² at 200 K | σ² at 300 K | σ² at 450 K | σ² at 600 K | Correlation |
| --- | --- | --- | --- | --- | --- | --- | --- | --- | --- |
| Mg–F | 1.896 | 2 | 0.0031 | 0.0031 | 0.0034 | 0.0039 | 0.0050 | 0.0062 | 76% |
| Mg–F | 1.970 | 2 | 0.0038 | 0.0039 | 0.0044 | 0.0053 | 0.0071 | 0.0089 | 62% |
| Mg–F | 2.016 | 2 | 0.0043 | 0.0044 | 0.0053 | 0.0066 | 0.0089 | 0.0114 | 53% |
| Mg–F | 2.029 | 2 | 0.0046 | 0.0048 | 0.0059 | 0.0075 | 0.0103 | 0.0133 | 56% |
| Mg–F | 2.031 | 2 | 0.0045 | 0.0047 | 0.0058 | 0.0074 | 0.0101 | 0.0130 | 52% |
| Mg–F | 2.053 | 2 | 0.0047 | 0.0050 | 0.0062 | 0.0080 | 0.0110 | 0.0142 | 47% |
| Sc–F | 1.992 | 2 | 0.0026 | 0.0026 | 0.0029 | 0.0034 | 0.0043 | 0.0054 | 76% |
| Sc–F | 2.010 | 2 | 0.0028 | 0.0028 | 0.0031 | 0.0037 | 0.0048 | 0.0060 | 76% |
| Sc–F | 2.014 | 2 | 0.0027 | 0.0028 | 0.0031 | 0.0037 | 0.0048 | 0.0060 | 77% |
| Sc–F | 2.017 | 2 | 0.0027 | 0.0028 | 0.0031 | 0.0037 | 0.0048 | 0.0060 | 77% |
| Sc–F | 2.019 | 2 | 0.0027 | 0.0028 | 0.0031 | 0.0036 | 0.0047 | 0.0059 | 75% |
| Sc–F | 2.029 | 2 | 0.0028 | 0.0029 | 0.0032 | 0.0039 | 0.0051 | 0.0064 | 75% |
| In–F | 2.031 | 2 | 0.0021 | 0.0022 | 0.0024 | 0.0028 | 0.0035 | 0.0044 | 82% |
| In–F | 2.046 | 2 | 0.0022 | 0.0023 | 0.0025 | 0.0030 | 0.0039 | 0.0049 | 78% |
| In–F | 2.059 | 2 | 0.0023 | 0.0023 | 0.0026 | 0.0032 | 0.0041 | 0.0052 | 79% |
| In–F | 2.059 | 2 | 0.0023 | 0.0023 | 0.0026 | 0.0032 | 0.0041 | 0.0052 | 79% |
| In–F | 2.066 | 2 | 0.0023 | 0.0024 | 0.0027 | 0.0032 | 0.0042 | 0.0054 | 79% |
| In–F | 2.126 | 2 | 0.0028 | 0.0029 | 0.0035 | 0.0043 | 0.0059 | 0.0075 | 68% |
| Sm–F | 2.192 | 2 | 0.0023 | 0.0024 | 0.0028 | 0.0035 | 0.0046 | 0.0059 | 75% |
| Sm–F | 2.276 | 2 | 0.0029 | 0.0030 | 0.0038 | 0.0048 | 0.0066 | 0.0085 | 68% |
| Sm–F | 2.284 | 2 | 0.0027 | 0.0029 | 0.0035 | 0.0044 | 0.0059 | 0.0076 | 64% |
| Sm–F | 2.292 | 2 | 0.0029 | 0.0031 | 0.0037 | 0.0048 | 0.0065 | 0.0084 | 63% |
| Sm–F | 2.347 | 2 | 0.0032 | 0.0034 | 0.0044 | 0.0057 | 0.0079 | 0.0102 | 61% |
| Sm–F | 2.385 | 2 | 0.0035 | 0.0038 | 0.0049 | 0.0065 | 0.0091 | 0.0119 | 53% |
| Sm–F | 2.421 | 2 | 0.0040 | 0.0044 | 0.0060 | 0.0082 | 0.0116 | 0.0152 | 43% |
| Sm–F | 2.555 | 2 | 0.0044 | 0.0055 | 0.0083 | 0.0116 | 0.0168 | 0.0220 | 31% |

Where a shell is narrow, a measurement sees its thermal σ² and the static variance of its lengths added together. By kind, and split at any gap of over 0.2 Å, these are:

| Pair | Contacts in the primitive cell | Mean length (Å) | Static variance (Å²) | Thermal σ² at 20 K (Å²) | At 300 K | Range of lengths (Å) | Range of σ² at 300 K |
| --- | --- | --- | --- | --- | --- | --- | --- |
| Mg–F | 12 | 1.999 | 0.0028 | 0.0042 | 0.0065 | 1.896 to 2.053 | 0.0039 to 0.0080 |
| Sc–F | 12 | 2.014 | 0.0001 | 0.0027 | 0.0036 | 1.992 to 2.029 | 0.0034 to 0.0039 |
| In–F | 12 | 2.064 | 0.0009 | 0.0023 | 0.0033 | 2.031 to 2.126 | 0.0028 to 0.0043 |
| Sm–F | 16 | 2.344 | 0.0108 | 0.0032 | 0.0062 | 2.192 to 2.555 | 0.0035 to 0.0116 |

#### Pair distribution

Every pair within 13.5 Å adds a Gaussian of variance σ² at its distance. With ρᵢⱼ(r) the pairs of two elements per Å and per atom, each counted from both of its atoms, ρ the atoms per Å³ and w an element's weight, G(r) = Σ wᵢ·wⱼ·ρᵢⱼ(r)/(⟨w⟩²·r) − 4πr·ρ. Here ρ = 1/13.689. For X-rays w is taken as the atomic number, and for neutrons it is the natural element's scattering length in pymatgen's table. At 300 K, in 1/Å²:

| r (Å) | X-rays | neutrons |
| --- | --- | --- |
| 1.20 | −1.10 | −1.10 |
| 1.30 | −1.19 | −1.19 |
| 1.40 | −1.29 | −1.29 |
| 1.50 | −1.38 | −1.38 |
| 1.60 | −1.47 | −1.47 |
| 1.70 | −1.56 | −1.56 |
| 1.80 | −1.56 | −1.44 |
| 1.90 | −0.83 | 0.42 |
| 2.00 | 3.37 | 6.38 |
| 2.10 | 2.65 | 2.34 |
| 2.20 | 0.62 | −1.47 |
| 2.30 | 1.31 | −1.85 |
| 2.40 | 0.09 | −1.83 |
| 2.50 | −0.99 | −1.26 |
| 2.60 | −1.31 | −0.35 |
| 2.70 | −1.29 | 0.88 |
| 2.80 | −1.10 | 2.11 |
| 2.90 | −1.17 | 2.16 |
| 3.00 | −1.53 | 1.21 |
| 3.10 | −1.95 | 0.03 |
| 3.20 | −2.31 | −1.01 |
| 3.30 | −2.52 | −1.72 |
| 3.40 | −2.14 | −2.00 |
| 3.50 | −0.86 | −1.81 |
| 3.60 | −0.48 | −1.29 |
| 3.70 | −0.13 | −0.61 |
| 3.80 | 3.14 | 0.48 |
| 3.90 | 5.28 | 1.34 |
| 4.00 | 2.01 | 1.03 |
| 4.10 | 1.94 | 0.60 |
| 4.20 | 1.27 | −0.36 |
| 4.30 | 0.44 | −0.92 |
| 4.40 | −0.50 | −0.65 |
| 4.50 | −0.62 | 0.05 |
| 4.60 | −0.46 | 0.48 |
| 4.70 | −0.33 | 0.42 |
| 4.80 | −0.12 | 0.02 |
| 4.90 | 0.32 | −0.22 |
| 5.00 | 0.64 | 0.01 |
| 5.10 | 0.44 | 0.55 |
| 5.20 | 0.90 | 1.13 |
| 5.30 | 0.94 | 1.36 |
| 5.40 | −0.03 | 1.10 |
| 5.50 | −0.66 | 0.78 |
| 5.60 | −0.98 | 0.83 |
| 5.70 | −0.79 | 1.00 |
| 5.80 | −0.54 | 0.66 |
| 5.90 | −0.75 | −0.27 |
| 6.00 | −0.84 | −1.26 |
| 6.10 | −0.49 | −1.66 |
| 6.20 | 0.29 | −1.49 |
| 6.30 | 0.18 | −0.99 |
| 6.40 | −0.43 | −0.36 |
| 6.50 | −0.77 | −0.13 |
| 6.60 | −0.97 | −0.60 |
| 6.70 | 0.36 | −1.08 |
| 6.80 | 1.82 | −1.07 |
| 6.90 | 1.27 | −0.86 |
| 7.00 | 0.28 | −0.62 |
| 7.10 | −0.65 | −0.19 |
| 7.20 | −0.87 | 0.44 |
| 7.30 | −0.71 | 0.87 |
| 7.40 | −0.56 | 1.05 |
| 7.50 | −0.25 | 1.39 |
| 7.60 | 0.18 | 1.84 |
| 7.70 | 1.17 | 1.92 |
| 7.80 | 1.10 | 1.38 |
| 7.90 | 1.00 | 0.72 |
| 8.00 | 1.03 | 0.34 |

#### Kinetic energies and isotopes

An atom's kinetic energy K is half of its share of every mode's energy, and its mean force constant is its mass times its mean square angular frequency. K exceeds the classical 3kT/2 by an amount that, when hot, goes as the force constant over the mass, so among one element's sites the stiffest draws the heavy isotopes most. Modes too soft to count elsewhere are given their classical energy here. For a nominal isotope one unit heavier than the element's mean mass m, whether or not it has one, ln β = (K/kT − 3/2)/(m + 1), to first order in the mass. For the first site below at 300 K that is (46.571/25.852 − 1.5)/(19.00 + 1) = 15.07×10⁻³. Between two phases at equilibrium the difference of their 1000 ln β is the vibrational part of the fractionation, per thousand. In the heaviest elements the nucleus's size matters more.

| Element | Atoms | Nearest neighbour (Å) | K at 20 K (meV) | K at 300 K | K at 600 K | Force constant (N/m) | 1000 ln β at 300 K | At 600 K |
| --- | --- | --- | --- | --- | --- | --- | --- | --- |
| F | 2 | 2.019 | 27.108 | 46.571 | 81.693 | 127 | 15.07 | 4.00 |
| F | 2 | 2.059 | 28.100 | 47.083 | 81.969 | 136 | 16.06 | 4.27 |
| F | 2 | 1.896 | 28.136 | 47.254 | 82.079 | 140 | 16.39 | 4.37 |
| F | 2 | 2.031 | 26.598 | 45.501 | 81.056 | 107 | 13.00 | 3.39 |
| F | 2 | 1.992 | 26.173 | 46.273 | 81.538 | 123 | 14.50 | 3.85 |
| F | 2 | 2.010 | 24.612 | 45.080 | 80.858 | 101 | 12.19 | 3.19 |
| F | 2 | 1.970 | 28.435 | 46.402 | 81.537 | 122 | 14.75 | 3.85 |
| F | 2 | 2.029 | 28.156 | 45.890 | 81.241 | 112 | 13.76 | 3.56 |
| F | 2 | 2.016 | 27.263 | 45.757 | 81.183 | 111 | 13.50 | 3.51 |
| F | 2 | 2.029 | 27.645 | 46.854 | 81.849 | 132 | 15.62 | 4.15 |
| F | 2 | 2.014 | 26.632 | 46.310 | 81.547 | 123 | 14.57 | 3.86 |
| Mg | 2 | 1.896 | 31.562 | 47.858 | 82.318 | 187 | 13.88 | 3.64 |
| Sc | 2 | 1.992 | 29.850 | 47.506 | 82.153 | 334 | 7.35 | 1.93 |
| In | 2 | 2.031 | 17.641 | 42.613 | 79.557 | 370 | 1.28 | 0.33 |
| Sm | 2 | 2.192 | 13.768 | 40.987 | 78.689 | 273 | 0.56 | 0.14 |

### Limits

As a test, six supercells were drawn from the harmonic phonons' own distribution of displacements, with zero-point motion. This is the rms force that the harmonic constants miss in them, as a share of the whole, at the first of 100, 300 and 600 K where it passes 40%. The test's supercell is smaller than the phonons', and has harmonic constants of its own. A large share need not shift an element's mean frequency much.

| T (K) | All atoms of ordering F3-4 | F | Mg | Sc | In | Sm |
| --- | --- | --- | --- | --- | --- | --- |
| 600 | 36% | 35% | 44% | 32% | 36% | 35% |

| T (K) | All atoms of ordering F3-15 | F | Mg | Sc | In | Sm |
| --- | --- | --- | --- | --- | --- | --- |
| 600 | 36% | 34% | 41% | 36% | 38% | 37% |

| T (K) | All atoms of ordering F3-1 | F | Mg | Sc | In | Sm |
| --- | --- | --- | --- | --- | --- | --- |
| 600 | 35% | 34% | 42% | 34% | 34% | 37% |

The motion is harmonic, so the peaks are symmetric. These values have no error bar of their own. With the force constants interpolated between the supercell's own wave vectors, ordering F3-15 has imaginary modes down to 0.61i THz, which are left out of any sum that meets them. At q = (−1/6, 1/6, 0) in the conventional cell's reciprocal axes, interpolation gives 0.61i THz, and a supercell that holds that wave vector gives 0.47 THz. So that mode is an artefact of the interpolation. False softness tends to overstate the atoms' thermal motion, and makes other values that hang on the lowest modes less sure. For Mg in ordering F3-4 44% of the rms force isn't harmonic at 600 K, so that element's motion is rough from there. For Mg in ordering F3-15 41% of the rms force isn't harmonic at 600 K, so that element's motion is rough from there. For Mg in ordering F3-1 42% of the rms force isn't harmonic at 600 K, so that element's motion is rough from there. No separate long-range electric term is added to the phonons, so the splitting of longitudinal from transverse optical modes is missing at Γ and rough near it. Neutrons are strongly absorbed by natural In and Sm, and that absorption is left out.

## Optical properties of SmMgScInF11 in polymorph F3

Values are weighted means over 2 orderings of this polymorph, ordering F3-4 (P1) (53%) and ordering F3-15 (P1) (35%), which together stand for 88% of its weight at 300 K. Each one's share includes the orderings that it stands for, which have no DFT of their own.

### Ordering F3-4 (P1)

#### Set-up

The cell has 60 atoms, and these vectors in Å, which fix the axes x, y and z and all fractional coordinates: a₁ = (9.2677, -0.0001, 0.0439); a₂ = (-3.3723, 8.6478, -0.0430); a₃ = (-3.5587, -3.8969, 10.0535). The 4f electrons of Sm are kept in the core, so their levels, moments and transitions are left out. The ground state is that of r²SCAN+rVV10 in VASP, at 600 eV on a 2×2×2 mesh, with 456 valence electrons.

```
       N       E                     dE             d eps       ncg     rms          rms(c)
DAV:   1    -0.631120560382E+03   -0.63112E+03   -0.97542E+00  8760   0.225E+01    0.401E+00
DAV:   2    -0.630985487373E+03    0.13507E+00   -0.10837E+00  8736   0.107E+01    0.194E+00
DAV:   3    -0.630975461784E+03    0.10026E-01   -0.25781E-01  9088   0.381E+00    0.134E+00
DAV:   4    -0.630979196051E+03   -0.37343E-02   -0.47040E-02  9032   0.249E+00    0.133E+00
DAV:   5    -0.630981709241E+03   -0.25132E-02   -0.12315E-02  9088   0.113E+00    0.505E-01
DAV:   6    -0.630979503781E+03    0.22055E-02   -0.10065E-02  9056   0.115E+00    0.141E-01
DAV:   7    -0.630979691635E+03   -0.18785E-03   -0.30254E-03  9088   0.475E-01    0.721E-02
DAV:   8    -0.630979736629E+03   -0.44994E-04   -0.47265E-04  7744   0.237E-01    0.607E-02
DAV:   9    -0.630979723435E+03    0.13194E-04   -0.79811E-05  5040   0.115E-01
   1 F= -.63097972E+03 E0= -.63097972E+03  d E =-.581401E-15
```

Its density was then held while many empty bands were found on other meshes. ε₂ is the sum of the squared dipoles of all the vertical transitions at each energy, broadened by Gaussians of 0.1 eV, since tetrahedra need too much memory in so large a cell. This treats electrons and holes as independent, so it has no excitons, no local fields and no transitions that need a phonon. These are the optical run's main settings.

```
ENCUT = 600
NBANDS = 458
ISMEAR = 0
SIGMA = 0.1
METAGGA = R2SCAN
LUSE_VDW = True
BPARAM = 11.95
CPARAM = 0.0093
ICHARG = 11
LOPTICS = True
OMEGAMAX = 120
NEDOS = 12001
CSHIFT = 1e-06
```

#### Convergence

On the 2×2×2 mesh VASP's real part begins with the static tensor:

```
  frequency dependent      REAL DIELECTRIC FUNCTION (independent particle, no local field effects) density-density
     E(ev)        X           Y           Z
    0.000000    2.155655    2.160921    2.145452
```

On the 3×3×3 mesh VASP's real part begins with the static tensor:

```
  frequency dependent      REAL DIELECTRIC FUNCTION (independent particle, no local field effects) density-density
     E(ev)        X           Y           Z
    0.000000    2.155612    2.160880    2.145420
```

| Mesh | Distinct points | Bands | Complete to (eV) | Least direct gap (eV) | ε₁(0) along x | Along y | Along z | Mean |
| --- | --- | --- | --- | --- | --- | --- | --- | --- |
| 2×2×2 | 8 | 464 | 28.79 | 6.425 | 2.156 | 2.161 | 2.145 | 2.154 |
| 3×3×3 | 14 | 464 | 28.83 | 6.425 | 2.156 | 2.161 | 2.145 | 2.154 |

A run is complete up to its top band's lowest level, measured from the valence top. VASP rounds the number of bands up to suit its processors, so two meshes can have unlike numbers. The finer mesh is the one used from here on. As a check, the static limit was also summed directly from the dipoles at the mesh's points, as ε = 1 + (8π e²/V) Σ w r²/ΔE, where r² is the squared dipole as a mean over x, y and z, with e² = 14.400 eV Å, V = 806.11 Å³ and w each point's weight with its spins. That gives 2.154, against 2.154 from VASP. Up to 26 eV, where both runs are complete, this sum is 2.039 on the coarser mesh and 2.040 on the finer. The table shows how this sum and the oscillator strengths build up with the transitions' energy.

| Up to (eV) | ε₁(0) so far | Electrons' worth of strength |
| --- | --- | --- |
| 7 | 1.010 | 0.28 |
| 8 | 1.066 | 2.18 |
| 9 | 1.174 | 6.67 |
| 10 | 1.257 | 11.10 |
| 11 | 1.392 | 19.82 |
| 12 | 1.527 | 30.22 |
| 13 | 1.612 | 37.99 |
| 14 | 1.666 | 43.69 |
| 16 | 1.736 | 52.87 |
| 18 | 1.802 | 64.02 |
| 20 | 1.874 | 79.25 |
| 22 | 1.936 | 95.17 |
| 24 | 1.983 | 109.66 |
| 26 | 2.040 | 130.47 |
| 28 | 2.091 | 152.25 |
| 30 | 2.113 | 162.96 |
| all | 2.154 | 192.00 |

A complete set of bands would give about the cell's 456 electrons, so 264 are missing, all in transitions above 28.83 eV. One electron's strength at the energy ΔE adds (4π e² ħ²/mV)/ΔE² = 1.71 eV²/ΔE² to the static permittivity. So the permittivity here is too low, by at most 264 × 1.71/28.83² = 0.54, and by less as far as those transitions lie higher.

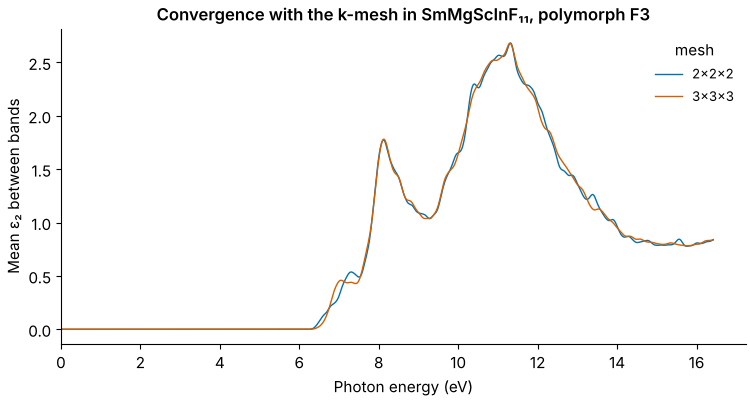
Ordering F3-4 (P1). The mean ε₂ of transitions between bands on each k-mesh, as calculated, with no shift and no further smoothing.

#### The gap

The band edges were sought on the finer mesh and in a further run at the held density, at Γ and at the band edges' own points. These are VASP's levels in eV round the gap, where the edges and the least direct gap lie.

```
 k-point     1 :       0.0000    0.0000    0.0000
  band No.  band energies     occupation
    227      -1.7009      2.00000
    228      -1.6692      2.00000
    229       4.7561      0.00000
    230       5.8636      0.00000
```

So r²SCAN+rVV10 has the valence top at Γ and the conduction bottom at Γ, and its gap is 4.7561 − (-1.6692) = 6.425 eV. The least direct gap is 6.425 eV, at Γ.

A semilocal functional tends to make gaps too narrow, so the levels were calculated again in the hybrid HSE06. A gap needs fewer k-points than a spectrum does. It was run at 500 eV on a 2×2×2 mesh, with the band edges' own points added at no weight where the mesh lacks them. r²SCAN was run first with the same settings and no rVV10, to give the starting orbitals and a gap to compare with.

```
 k-point     7 :       0.0000    0.5000    0.5000
  band No.  band energies     occupation
    227      -1.7134      2.00000
    228      -1.6613      2.00000
    229       5.3102      0.00000
    230       5.3601      0.00000
 k-point     1 :       0.0000    0.0000    0.0000
  band No.  band energies     occupation
    227      -1.6933      2.00000
    228      -1.6620      2.00000
    229       4.8097      0.00000
    230       5.8740      0.00000
```

Its gap is 4.8097 − (-1.6613) = 6.471 eV, and its least direct gap among these few points 6.472 eV. The hybrid then took these settings and cycles.

```
ENCUT = 500
NBANDS = 256
GGA = PE
LHFCALC = True
HFSCREEN = 0.20787
PRECFOCK = Fast
```

```
       N       E                     dE             d eps       ncg     rms          rms(c)
DAV:   1    -0.442846566719E+03   -0.44285E+03   -0.51850E+00  7616   0.140E+01    0.181E+00
DAV:   2    -0.442919484879E+03   -0.72918E-01   -0.53855E-01  8144   0.668E+00    0.138E+00
DAV:   3    -0.442917002617E+03    0.24823E-02   -0.86700E-02  8184   0.285E+00    0.112E+00
DAV:   4    -0.442913763729E+03    0.32389E-02   -0.23657E-02  6800   0.149E+00    0.831E-01
DAV:   5    -0.442911679660E+03    0.20841E-02   -0.45391E-03  3888   0.948E-01    0.645E-01
DAV:   6    -0.442910544889E+03    0.11348E-02   -0.19819E-03  2920   0.614E-01    0.479E-01
DAV:   7    -0.442909973575E+03    0.57131E-03   -0.13309E-03  2816   0.596E-01
   1 F= -.44290997E+03 E0= -.44290997E+03  d E =-.492114E-43
```

These are its levels at every point that was run.

```
 k-point     1 :       0.0000    0.0000    0.0000
  band No.  band energies     occupation
    227      -2.7667      2.00000
    228      -2.7448      2.00000
    229       5.1871      0.00000
    230       6.4543      0.00000
 k-point     2 :       0.5000    0.0000    0.0000
  band No.  band energies     occupation
    227      -2.7889      2.00000
    228      -2.7710      2.00000
    229       5.5395      0.00000
    230       6.1207      0.00000
 k-point     3 :       0.0000    0.5000    0.0000
  band No.  band energies     occupation
    227      -2.7838      2.00000
    228      -2.7629      2.00000
    229       5.6840      0.00000
    230       5.8087      0.00000
 k-point     4 :       0.5000    0.5000    0.0000
  band No.  band energies     occupation
    227      -2.7624      2.00000
    228      -2.7524      2.00000
    229       5.6832      0.00000
    230       5.8989      0.00000
 k-point     5 :       0.0000    0.0000    0.5000
  band No.  band energies     occupation
    227      -2.7920      2.00000
    228      -2.7682      2.00000
    229       5.3365      0.00000
    230       6.3932      0.00000
 k-point     6 :       0.5000    0.0000    0.5000
  band No.  band energies     occupation
    227      -2.7849      2.00000
    228      -2.7752      2.00000
    229       5.5303      0.00000
    230       6.1510      0.00000
 k-point     7 :       0.0000    0.5000    0.5000
  band No.  band energies     occupation
    227      -2.7981      2.00000
    228      -2.7405      2.00000
    229       5.7310      0.00000
    230       5.7714      0.00000
 k-point     8 :       0.5000    0.5000    0.5000
  band No.  band energies     occupation
    227      -2.7797      2.00000
    228      -2.7508      2.00000
    229       5.7916      0.00000
    230       5.9380      0.00000
```

The valence top lies at (0, 0.5, 0.5) and the conduction bottom at Γ, so the gap is 5.1871 − (-2.7405) = 7.928 eV. Among these points the least direct gap is 7.932 eV, at Γ. At the same settings the hybrid thus changes the gap by +1.457 eV. Those settings, with no rVV10, a lower cutoff and fewer points, take the gap from r²SCAN+rVV10's 6.425 to 6.471 eV, which no error bar here covers. Against the gap of the spectrum's own bands, HSE06's lies 7.9276 − 6.4253 = 1.5023 eV higher. Moving all their empty levels up by that puts their least direct gap at 6.425 + 1.502 = 7.93 eV.

For an error bar both were run again on a 2×1×1 mesh. First r²SCAN, then HSE06:

```
 k-point     1 :       0.0000    0.0000    0.0000
  band No.  band energies     occupation
    227      -1.6924      2.00000
    228      -1.6613      2.00000
    229       4.8096      0.00000
    230       5.8737      0.00000
```

```
 k-point     1 :       0.0000    0.0000    0.0000
  band No.  band energies     occupation
    227      -2.7679      2.00000
    228      -2.7457      2.00000
    229       5.1899      0.00000
    230       6.4555      0.00000
```

Here the gaps are 4.8096 − (-1.6613) = 6.471 eV and 5.1899 − (-2.7457) = 7.936 eV, so the hybrid's change is +1.465 eV. HSE06's gaps on the two meshes differ by |7.9276 − 7.9356| = 0.0080 eV.

Spin–orbit coupling was left out, since no p, d or f shell of arsenic or a heavier element makes up 5% of either band edge.

#### Which transitions are allowed

A transition's oscillator strength along an axis is f = ΔE |r|² / (ħ²/2m), with r the dipole between its two states, read from VASP's file WAVEDER. It is added up over degenerate levels, for one spin. ħ²/2m is 3.810 eV Å². Here and below, physical constants are CODATA's. V1 is the highest filled band and C1 the lowest empty one. Here a transition counts as allowed if f reaches 0.05 along some axis, as forbidden if it stays under 0.001, and as weak in between. These are the lowest at the points of the further run, among those from at most the 11 highest filled bands to at most the 7 lowest empty ones, with r²SCAN+rVV10's own energies.

At Γ:

| ΔE (eV) | From | To | r² along x, y, z (Å²) | f along x | f along y | f along z | Kind |
| --- | --- | --- | --- | --- | --- | --- | --- |
| 6.425 | V1 (F p 98%) | C1 (In s 63%, F p 17% and F s 13%) | 0.0041, 0.0043, 0.0001 | 0.0070 | 0.0073 | 0.0002 | weak |
| 6.457 | V2 (F p 98%) | C1 (In s 63%, F p 17% and F s 13%) | 0.0076, 0.0070, 0.0266 | 0.0130 | 0.0119 | 0.0451 | weak |
| 6.496 | V3 (F p 98%) | C1 (In s 63%, F p 17% and F s 13%) | 0.0056, 0.0053, 0.0393 | 0.0095 | 0.0090 | 0.0670 | allowed |
| 6.502 | V4 (F p 99%) | C1 (In s 63%, F p 17% and F s 13%) | 0.0007, 0.0153, 0.0003 | 0.0012 | 0.0262 | 0.0005 | weak |
| 6.526 | V5 (F p 99%) | C1 (In s 63%, F p 17% and F s 13%) | 0.0000, 0.0047, 0.0002 | 0.0000 | 0.0080 | 0.0003 | weak |
| 6.538 | V6 (F p 98%) | C1 (In s 63%, F p 17% and F s 13%) | 0.0106, 0.0036, 0.0053 | 0.0183 | 0.0062 | 0.0092 | weak |
| 6.548 | V7 (F p 98%) | C1 (In s 63%, F p 17% and F s 13%) | 0.0000, 0.0035, 0.0011 | 0.0000 | 0.0060 | 0.0020 | weak |
| 6.573 | V8 (F p 98%) | C1 (In s 63%, F p 17% and F s 13%) | 0.0001, 0.0020, 0.0045 | 0.0002 | 0.0035 | 0.0078 | weak |
| 6.588 | V9 (F p 99%) | C1 (In s 63%, F p 17% and F s 13%) | 0.0373, 0.0066, 0.0088 | 0.0644 | 0.0115 | 0.0152 | allowed |
| 6.594 | V10 (F p 98%) | C1 (In s 63%, F p 17% and F s 13%) | 0.0190, 0.0105, 0.0194 | 0.0328 | 0.0181 | 0.0336 | weak |
| 6.610 | V11 (F p 98%) | C1 (In s 63%, F p 17% and F s 13%) | 0.0014, 0.0007, 0.0002 | 0.0024 | 0.0012 | 0.0003 | weak |
| 7.533 | V1 (F p 98%) | C2 (Sc d 76% and In s 12%) | 0.0000, 0.0002, 0.0000 | 0.0000 | 0.0004 | 0.0001 | forbidden |

The lowest transition, at Γ, goes from F p 98% to In s 63%, F p 17% and F s 13%. It is weak, with f = 0.007 along y. The lowest allowed one at the points listed lies 0.071 eV higher, at Γ.

#### The spectrum

These are rows of VASP's imaginary part, every 0.1 eV and then every 0.5, on the 3×3×3 mesh, from just under the gap, before any shift.

```
  frequency dependent IMAGINARY DIELECTRIC FUNCTION (independent particle, no local field effects) density-density
     E(ev)      X         Y         Z
    6.200000    0.000011    0.000012    0.000013
    6.300000    0.000503    0.000569    0.000938
    6.400000    0.004809    0.005903    0.011133
    6.500000    0.022796    0.022265    0.030024
    6.600000    0.071269    0.066452    0.054227
    6.700000    0.157503    0.151182    0.122997
    6.800000    0.284618    0.249295    0.250805
    6.900000    0.418493    0.372828    0.342268
    7.000000    0.453702    0.483798    0.405843
    7.100000    0.464509    0.454549    0.446840
    7.200000    0.430065    0.408523    0.473018
    7.300000    0.434607    0.438899    0.446193
    7.400000    0.403373    0.445484    0.445166
    7.500000    0.404671    0.481244    0.486010
    7.600000    0.502658    0.598968    0.634939
    7.700000    0.718266    0.709927    0.806943
    7.800000    0.931147    0.945728    0.945904
    7.900000    1.253753    1.374826    1.150198
    8.000000    1.653006    1.701741    1.420953
    8.100000    1.898846    1.779299    1.646255
    8.200000    1.778455    1.668632    1.731959
    8.300000    1.537481    1.495281    1.678659
    8.400000    1.377622    1.411007    1.628970
    8.500000    1.279840    1.414664    1.581828
    8.600000    1.203856    1.326512    1.382002
    8.700000    1.155188    1.223921    1.274364
    8.800000    1.108077    1.216582    1.279521
    8.900000    1.066392    1.127871    1.242286
    9.000000    1.061991    1.051216    1.170070
    9.100000    0.992854    1.064017    1.086961
    9.200000    0.969414    1.064013    1.078742
    9.300000    0.980790    1.046846    1.100730
    9.400000    0.976673    1.059092    1.200818
    9.500000    1.043674    1.120382    1.318296
    9.600000    1.281120    1.272807    1.400055
    9.700000    1.467933    1.347979    1.493894
    9.800000    1.486888    1.396852    1.588466
    9.900000    1.484974    1.471937    1.652659
   10.000000    1.542607    1.585949    1.792955
   10.100000    1.660834    1.717487    1.955971
   10.200000    1.786059    1.883741    2.094705
   10.300000    1.913992    2.067902    2.304522
   10.400000    2.064842    2.155327    2.446023
   10.500000    2.143995    2.207547    2.525769
   10.600000    2.257565    2.328403    2.506547
   10.700000    2.336600    2.510938    2.479669
   10.800000    2.407821    2.639018    2.447171
   10.900000    2.474587    2.644003    2.447419
   11.000000    2.500336    2.656258    2.409540
   11.100000    2.624500    2.726682    2.309837
   11.200000    2.793283    2.694067    2.321564
   11.300000    2.996605    2.694903    2.342606
   11.400000    2.895622    2.587938    2.290287
   11.500000    2.631770    2.473761    2.246776
   11.600000    2.497491    2.408608    2.197912
   11.700000    2.423278    2.326432    2.125248
   11.800000    2.384843    2.279173    2.044195
   11.900000    2.314379    2.228987    2.010296
   12.000000    2.200094    2.183789    1.862203
   12.100000    2.059297    2.069230    1.715446
   12.200000    2.059163    1.957113    1.607645
   12.300000    2.109108    1.914032    1.517680
   12.400000    1.986781    1.846256    1.442417
   12.500000    1.822172    1.753509    1.380121
   12.600000    1.732170    1.700189    1.317537
   12.700000    1.671428    1.647956    1.271445
   12.800000    1.595850    1.577038    1.247435
   12.900000    1.526954    1.504155    1.217595
   13.000000    1.427852    1.446921    1.196094
   13.100000    1.350314    1.406169    1.209910
   13.200000    1.250783    1.334933    1.187350
   13.300000    1.150147    1.234825    1.127671
   13.400000    1.107062    1.178575    1.087943
   13.500000    1.101239    1.165585    1.106784
   13.600000    1.094451    1.156665    1.088155
   13.700000    1.047282    1.130045    1.033872
   13.800000    1.007427    1.089945    0.988541
   13.900000    0.975074    1.046238    0.973000
   14.000000    0.935258    0.989032    0.928362
   14.100000    0.890734    0.934439    0.898864
   14.200000    0.871013    0.882738    0.874753
   14.300000    0.862268    0.896726    0.854525
   14.400000    0.862418    0.887209    0.827675
   14.500000    0.870458    0.850311    0.805083
   14.600000    0.883203    0.848201    0.804595
   14.700000    0.879213    0.810824    0.788536
   14.800000    0.860580    0.796648    0.787499
   14.900000    0.846951    0.800047    0.790125
   15.000000    0.821885    0.790233    0.794193
   15.100000    0.816450    0.790290    0.788852
   15.200000    0.804267    0.796448    0.788453
   15.300000    0.802566    0.798746    0.810337
   15.400000    0.799683    0.798409    0.822946
   15.500000    0.806468    0.782398    0.804599
   15.600000    0.804190    0.786434    0.773420
   15.700000    0.786030    0.786353    0.778614
   15.800000    0.778171    0.779007    0.789647
   15.900000    0.788697    0.781667    0.799664
   16.000000    0.797004    0.791565    0.800583
   16.100000    0.814847    0.805572    0.786769
   16.200000    0.840600    0.809981    0.821474
   16.300000    0.836958    0.808353    0.849788
   16.400000    0.833457    0.815831    0.854720
   16.500000    0.850588    0.822659    0.840453
   17.000000    0.897687    0.864780    0.877825
   17.500000    0.932497    0.918684    0.925055
   18.000000    0.974675    0.977582    0.965060
   18.500000    1.022677    1.061208    1.062839
   19.000000    1.079719    1.100324    1.115246
   19.500000    1.074925    1.079517    1.193618
   20.000000    1.082049    1.068833    1.149205
   20.500000    1.075539    1.087498    1.126158
   21.000000    1.036908    1.062739    1.066242
   21.500000    0.934952    0.922838    1.001491
   22.000000    0.873959    0.898325    0.898208
   22.500000    0.853607    0.847047    0.878331
   23.000000    0.822246    0.840813    0.844425
```

Every transition under 30 eV was moved up by the 1.502 eV that brings the gap to HSE06's, with its dipole kept, and ε₁ was found again. That takes the mean static permittivity from 2.15 to 2.04, with principal values from 2.03 to 2.05.

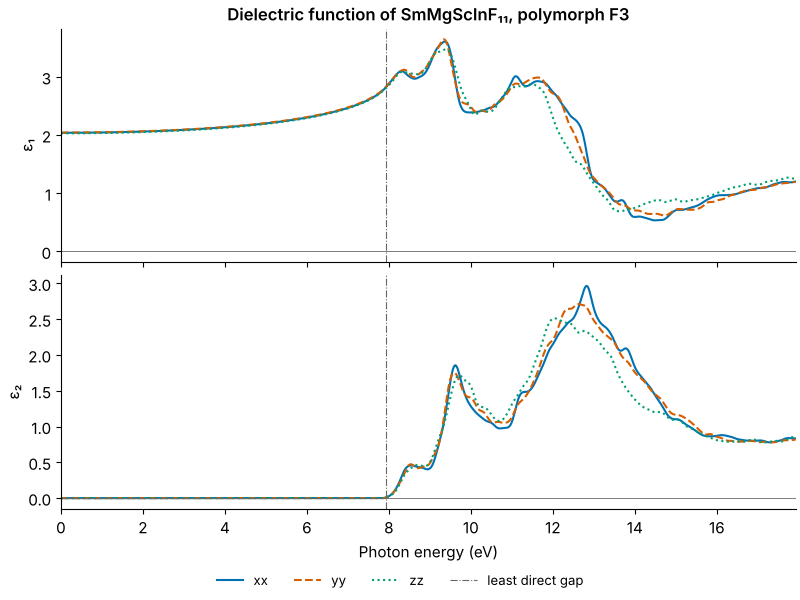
Ordering F3-4 (P1). The real (top) and imaginary (bottom) diagonal parts of the dielectric tensor from independent transitions in r²SCAN+rVV10, moved up by 1.50 eV to HSE06's gap, smoothed by 0.05 eV.

The table gives the tensor that results, in the axes above, each value as a mean over 0.02 eV. The complex index is n + ik = √ε, the absorption coefficient is α = 4πk/λ, and the reflectance face on is |(√ε − 1)/(√ε + 1)|². In the table n, k and α are those of the mean of the tensor's diagonal, and R is the mean over its three principal polarisations.

| Energy (eV) | ε₁ xx | ε₁ yy | ε₁ zz | ε₁ xy | ε₁ xz | ε₁ yz | ε₂ xx | ε₂ yy | ε₂ zz | ε₂ xy | ε₂ xz | ε₂ yz | n | k | α (1/µm) | R (%) |
| --- | --- | --- | --- | --- | --- | --- | --- | --- | --- | --- | --- | --- | --- | --- | --- | --- |
| 0.0 | 2.04 | 2.04 | 2.03 | 0.01 | 0.00 | 0.00 | 0.00 | 0.00 | 0.00 | 0.00 | 0.00 | 0.00 | 1.427 | 0.000 | 0.00 | 3.1 |
| 0.5 | 2.04 | 2.04 | 2.03 | 0.01 | 0.00 | 0.00 | 0.00 | 0.00 | 0.00 | 0.00 | 0.00 | 0.00 | 1.428 | 0.000 | 0.00 | 3.1 |
| 1.0 | 2.04 | 2.05 | 2.03 | 0.01 | 0.00 | 0.00 | 0.00 | 0.00 | 0.00 | 0.00 | 0.00 | 0.00 | 1.429 | 0.000 | 0.00 | 3.1 |
| 1.5 | 2.05 | 2.06 | 2.04 | 0.01 | 0.00 | 0.00 | 0.00 | 0.00 | 0.00 | 0.00 | 0.00 | 0.00 | 1.431 | 0.000 | 0.00 | 3.1 |
| 2.0 | 2.06 | 2.06 | 2.05 | 0.01 | 0.00 | 0.00 | 0.00 | 0.00 | 0.00 | 0.00 | 0.00 | 0.00 | 1.435 | 0.000 | 0.00 | 3.2 |
| 2.5 | 2.07 | 2.08 | 2.06 | 0.01 | 0.00 | 0.00 | 0.00 | 0.00 | 0.00 | 0.00 | 0.00 | 0.00 | 1.439 | 0.000 | 0.00 | 3.2 |
| 3.0 | 2.09 | 2.09 | 2.08 | 0.01 | 0.00 | 0.00 | 0.00 | 0.00 | 0.00 | 0.00 | 0.00 | 0.00 | 1.445 | 0.000 | 0.00 | 3.3 |
| 3.5 | 2.11 | 2.11 | 2.10 | 0.01 | 0.00 | 0.00 | 0.00 | 0.00 | 0.00 | 0.00 | 0.00 | 0.00 | 1.452 | 0.000 | 0.00 | 3.4 |
| 4.0 | 2.13 | 2.14 | 2.12 | 0.01 | 0.00 | 0.00 | 0.00 | 0.00 | 0.00 | 0.00 | 0.00 | 0.00 | 1.460 | 0.000 | 0.00 | 3.5 |
| 4.5 | 2.16 | 2.17 | 2.15 | 0.01 | 0.00 | 0.00 | 0.00 | 0.00 | 0.00 | 0.00 | 0.00 | 0.00 | 1.471 | 0.000 | 0.00 | 3.6 |
| 5.0 | 2.20 | 2.21 | 2.19 | 0.01 | 0.00 | 0.00 | 0.00 | 0.00 | 0.00 | 0.00 | 0.00 | 0.00 | 1.483 | 0.000 | 0.00 | 3.8 |
| 5.5 | 2.25 | 2.25 | 2.24 | 0.01 | 0.00 | 0.00 | 0.00 | 0.00 | 0.00 | 0.00 | 0.00 | 0.00 | 1.498 | 0.000 | 0.00 | 4.0 |
| 6.0 | 2.30 | 2.31 | 2.29 | 0.01 | 0.00 | 0.00 | 0.00 | 0.00 | 0.00 | 0.00 | 0.00 | 0.00 | 1.517 | 0.000 | 0.00 | 4.2 |
| 6.5 | 2.37 | 2.38 | 2.36 | 0.01 | 0.00 | 0.00 | 0.00 | 0.00 | 0.00 | 0.00 | 0.00 | 0.00 | 1.540 | 0.000 | 0.00 | 4.5 |
| 7.0 | 2.47 | 2.48 | 2.46 | 0.01 | 0.00 | 0.00 | 0.00 | 0.00 | 0.00 | 0.00 | 0.00 | 0.00 | 1.570 | 0.000 | 0.00 | 4.9 |
| 7.1 | 2.49 | 2.50 | 2.48 | 0.01 | 0.00 | 0.00 | 0.00 | 0.00 | 0.00 | 0.00 | 0.00 | 0.00 | 1.578 | 0.000 | 0.00 | 5.0 |
| 7.2 | 2.51 | 2.52 | 2.51 | 0.01 | 0.00 | 0.00 | 0.00 | 0.00 | 0.00 | 0.00 | 0.00 | 0.00 | 1.586 | 0.000 | 0.00 | 5.1 |
| 7.3 | 2.54 | 2.55 | 2.53 | 0.01 | 0.00 | 0.00 | 0.00 | 0.00 | 0.00 | 0.00 | 0.00 | 0.00 | 1.594 | 0.000 | 0.00 | 5.2 |
| 7.4 | 2.57 | 2.58 | 2.56 | 0.01 | 0.00 | 0.00 | 0.00 | 0.00 | 0.00 | 0.00 | 0.00 | 0.00 | 1.604 | 0.000 | 0.00 | 5.4 |
| 7.5 | 2.60 | 2.61 | 2.60 | 0.01 | 0.00 | 0.00 | 0.00 | 0.00 | 0.00 | 0.00 | 0.00 | 0.00 | 1.614 | 0.000 | 0.00 | 5.5 |
| 7.6 | 2.64 | 2.65 | 2.63 | 0.01 | 0.00 | 0.00 | 0.00 | 0.00 | 0.00 | 0.00 | 0.00 | 0.00 | 1.625 | 0.000 | 0.00 | 5.7 |
| 7.7 | 2.68 | 2.69 | 2.67 | 0.01 | 0.00 | 0.00 | 0.00 | 0.00 | 0.00 | 0.00 | 0.00 | 0.00 | 1.638 | 0.000 | 0.00 | 5.9 |
| 7.8 | 2.73 | 2.74 | 2.73 | 0.01 | 0.00 | 0.01 | 0.00 | 0.00 | 0.00 | 0.00 | 0.00 | 0.00 | 1.654 | 0.000 | 0.00 | 6.1 |
| 7.9 | 2.80 | 2.81 | 2.79 | 0.01 | 0.00 | 0.01 | 0.00 | 0.00 | 0.00 | 0.00 | 0.00 | 0.00 | 1.673 | 0.000 | 0.00 | 6.3 |
| 8.0 | 2.88 | 2.88 | 2.85 | 0.01 | 0.00 | 0.01 | 0.02 | 0.02 | 0.03 | 0.00 | -0.01 | 0.00 | 1.695 | 0.007 | 0.60 | 6.6 |
| 8.1 | 2.97 | 2.98 | 2.94 | 0.01 | 0.01 | 0.01 | 0.07 | 0.07 | 0.06 | 0.00 | -0.01 | 0.01 | 1.720 | 0.018 | 1.52 | 7.0 |
| 8.2 | 3.06 | 3.05 | 3.03 | -0.01 | 0.00 | 0.01 | 0.15 | 0.15 | 0.12 | -0.01 | -0.01 | 0.02 | 1.746 | 0.040 | 3.32 | 7.4 |
| 8.3 | 3.11 | 3.11 | 3.09 | 0.01 | 0.01 | 0.01 | 0.28 | 0.24 | 0.25 | -0.05 | -0.03 | 0.03 | 1.763 | 0.073 | 6.15 | 7.7 |
| 8.4 | 3.07 | 3.13 | 3.08 | 0.05 | 0.06 | -0.02 | 0.42 | 0.37 | 0.34 | -0.05 | -0.02 | 0.05 | 1.762 | 0.107 | 9.15 | 7.8 |
| 8.5 | 3.00 | 3.06 | 3.06 | 0.06 | 0.06 | -0.06 | 0.45 | 0.49 | 0.41 | -0.03 | 0.02 | 0.03 | 1.749 | 0.128 | 11.04 | 7.6 |
| 8.6 | 2.96 | 2.98 | 3.05 | 0.08 | 0.04 | -0.07 | 0.46 | 0.46 | 0.44 | -0.01 | 0.05 | -0.02 | 1.737 | 0.131 | 11.38 | 7.5 |
| 8.7 | 2.98 | 3.03 | 3.04 | 0.06 | 0.01 | -0.04 | 0.43 | 0.41 | 0.47 | 0.02 | 0.05 | -0.05 | 1.741 | 0.125 | 11.04 | 7.5 |
| 8.8 | 3.01 | 3.09 | 3.06 | 0.05 | -0.01 | -0.01 | 0.43 | 0.44 | 0.45 | 0.00 | 0.04 | -0.06 | 1.752 | 0.126 | 11.21 | 7.7 |
| 8.9 | 3.07 | 3.14 | 3.14 | 0.08 | -0.01 | 0.02 | 0.40 | 0.44 | 0.44 | 0.00 | 0.01 | -0.05 | 1.770 | 0.121 | 10.94 | 7.9 |
| 9.0 | 3.21 | 3.28 | 3.27 | 0.09 | 0.02 | 0.03 | 0.40 | 0.48 | 0.48 | 0.03 | 0.00 | -0.03 | 1.807 | 0.126 | 11.46 | 8.5 |
| 9.1 | 3.40 | 3.38 | 3.39 | 0.08 | 0.04 | 0.02 | 0.50 | 0.60 | 0.63 | 0.06 | 0.04 | -0.01 | 1.848 | 0.156 | 14.37 | 9.1 |
| 9.2 | 3.52 | 3.49 | 3.43 | 0.08 | 0.00 | 0.02 | 0.72 | 0.71 | 0.81 | 0.05 | 0.06 | -0.01 | 1.875 | 0.198 | 18.51 | 9.7 |
| 9.3 | 3.58 | 3.65 | 3.45 | 0.10 | 0.02 | 0.02 | 0.93 | 0.94 | 0.94 | 0.09 | 0.02 | 0.00 | 1.902 | 0.246 | 23.21 | 10.3 |
| 9.4 | 3.63 | 3.64 | 3.49 | 0.06 | 0.04 | -0.02 | 1.24 | 1.37 | 1.14 | 0.17 | 0.08 | -0.01 | 1.921 | 0.326 | 31.06 | 11.1 |
| 9.5 | 3.46 | 3.33 | 3.42 | -0.07 | -0.02 | 0.02 | 1.64 | 1.70 | 1.41 | 0.15 | 0.13 | -0.06 | 1.892 | 0.419 | 40.32 | 11.4 |
| 9.6 | 3.03 | 2.96 | 3.22 | -0.10 | -0.10 | 0.08 | 1.90 | 1.77 | 1.64 | 0.03 | 0.11 | -0.03 | 1.819 | 0.487 | 47.36 | 11.1 |
| 9.7 | 2.59 | 2.67 | 2.95 | -0.02 | -0.15 | 0.07 | 1.78 | 1.67 | 1.73 | -0.02 | 0.05 | 0.03 | 1.728 | 0.501 | 49.22 | 10.2 |
| 9.8 | 2.42 | 2.55 | 2.71 | 0.05 | -0.14 | 0.05 | 1.54 | 1.50 | 1.68 | 0.00 | -0.05 | 0.03 | 1.668 | 0.472 | 46.87 | 9.1 |
| 9.9 | 2.39 | 2.54 | 2.60 | 0.07 | -0.06 | 0.04 | 1.38 | 1.41 | 1.62 | 0.06 | -0.08 | 0.06 | 1.646 | 0.446 | 44.79 | 8.6 |
| 10.0 | 2.39 | 2.49 | 2.43 | 0.03 | -0.01 | 0.01 | 1.28 | 1.42 | 1.59 | 0.12 | -0.03 | 0.07 | 1.622 | 0.440 | 44.61 | 8.2 |
| 10.1 | 2.39 | 2.39 | 2.33 | -0.03 | -0.05 | -0.03 | 1.21 | 1.33 | 1.39 | 0.11 | 0.00 | 0.07 | 1.593 | 0.411 | 42.04 | 7.6 |
| 10.2 | 2.41 | 2.42 | 2.40 | -0.05 | -0.07 | -0.05 | 1.16 | 1.22 | 1.28 | 0.08 | -0.04 | 0.02 | 1.598 | 0.381 | 39.37 | 7.3 |
| 10.3 | 2.42 | 2.42 | 2.43 | -0.05 | -0.05 | -0.01 | 1.11 | 1.22 | 1.28 | 0.06 | -0.08 | 0.00 | 1.601 | 0.375 | 39.17 | 7.3 |
| 10.4 | 2.45 | 2.39 | 2.40 | -0.06 | -0.01 | -0.01 | 1.07 | 1.14 | 1.25 | 0.04 | -0.07 | 0.03 | 1.595 | 0.360 | 37.98 | 7.1 |
| 10.5 | 2.48 | 2.47 | 2.40 | -0.05 | 0.00 | -0.03 | 1.06 | 1.05 | 1.17 | 0.01 | -0.07 | 0.04 | 1.601 | 0.342 | 36.40 | 7.0 |
| 10.6 | 2.50 | 2.54 | 2.47 | -0.02 | 0.01 | -0.06 | 1.00 | 1.06 | 1.09 | 0.01 | -0.07 | 0.03 | 1.615 | 0.325 | 34.91 | 7.0 |
| 10.7 | 2.59 | 2.57 | 2.58 | -0.01 | 0.02 | -0.07 | 0.97 | 1.07 | 1.08 | 0.03 | -0.07 | -0.01 | 1.638 | 0.317 | 34.35 | 7.2 |
| 10.8 | 2.67 | 2.63 | 2.69 | -0.03 | 0.04 | -0.05 | 0.98 | 1.05 | 1.10 | 0.04 | -0.05 | -0.04 | 1.662 | 0.314 | 34.34 | 7.5 |
| 10.9 | 2.76 | 2.73 | 2.80 | -0.04 | 0.03 | -0.03 | 0.98 | 1.06 | 1.20 | 0.03 | -0.05 | -0.05 | 1.692 | 0.319 | 35.21 | 7.9 |
| 11.0 | 2.94 | 2.84 | 2.82 | -0.05 | 0.06 | -0.01 | 1.04 | 1.12 | 1.32 | 0.01 | -0.08 | -0.05 | 1.726 | 0.336 | 37.46 | 8.5 |
| 11.1 | 3.04 | 2.90 | 2.83 | -0.05 | 0.11 | 0.00 | 1.27 | 1.27 | 1.40 | -0.04 | -0.04 | -0.04 | 1.750 | 0.375 | 42.21 | 9.1 |
| 11.2 | 2.93 | 2.86 | 2.85 | 0.05 | 0.12 | 0.00 | 1.46 | 1.35 | 1.49 | -0.06 | 0.00 | -0.03 | 1.747 | 0.411 | 46.63 | 9.4 |
| 11.3 | 2.84 | 2.89 | 2.83 | 0.08 | 0.11 | -0.01 | 1.49 | 1.39 | 1.58 | 0.04 | 0.04 | -0.03 | 1.742 | 0.427 | 48.90 | 9.5 |
| 11.4 | 2.84 | 2.94 | 2.85 | 0.03 | 0.10 | -0.01 | 1.49 | 1.47 | 1.65 | 0.06 | 0.07 | -0.05 | 1.752 | 0.438 | 50.61 | 9.8 |
| 11.5 | 2.89 | 2.97 | 2.89 | 0.02 | 0.07 | 0.02 | 1.54 | 1.59 | 1.79 | 0.06 | 0.08 | -0.04 | 1.770 | 0.463 | 53.93 | 10.2 |
| 11.6 | 2.93 | 2.99 | 2.84 | 0.02 | 0.06 | -0.01 | 1.66 | 1.72 | 1.96 | 0.06 | 0.09 | -0.04 | 1.781 | 0.499 | 58.67 | 10.8 |
| 11.7 | 2.92 | 2.99 | 2.80 | 0.04 | 0.05 | 0.00 | 1.78 | 1.88 | 2.09 | 0.08 | 0.11 | -0.09 | 1.786 | 0.536 | 63.55 | 11.3 |
| 11.8 | 2.91 | 2.91 | 2.72 | 0.01 | 0.03 | 0.06 | 1.91 | 2.06 | 2.30 | 0.12 | 0.14 | -0.09 | 1.785 | 0.585 | 70.01 | 11.9 |
| 11.9 | 2.83 | 2.78 | 2.52 | -0.02 | -0.02 | 0.08 | 2.07 | 2.16 | 2.45 | 0.12 | 0.14 | -0.04 | 1.763 | 0.631 | 76.07 | 12.3 |
| 12.0 | 2.74 | 2.71 | 2.30 | -0.03 | -0.04 | 0.07 | 2.14 | 2.21 | 2.52 | 0.14 | 0.15 | -0.05 | 1.737 | 0.659 | 80.20 | 12.4 |
| 12.1 | 2.67 | 2.69 | 2.10 | -0.05 | -0.10 | 0.10 | 2.26 | 2.32 | 2.50 | 0.16 | 0.15 | -0.03 | 1.721 | 0.686 | 84.12 | 12.7 |
| 12.2 | 2.55 | 2.58 | 1.97 | -0.12 | -0.16 | 0.09 | 2.34 | 2.51 | 2.48 | 0.22 | 0.08 | -0.01 | 1.698 | 0.719 | 88.93 | 13.0 |
| 12.3 | 2.47 | 2.38 | 1.84 | -0.24 | -0.12 | 0.12 | 2.40 | 2.64 | 2.45 | 0.16 | 0.02 | -0.02 | 1.670 | 0.747 | 93.19 | 13.3 |
| 12.4 | 2.35 | 2.17 | 1.74 | -0.28 | -0.09 | 0.15 | 2.47 | 2.64 | 2.45 | 0.06 | 0.03 | 0.06 | 1.637 | 0.770 | 96.75 | 13.4 |
| 12.5 | 2.29 | 2.07 | 1.59 | -0.27 | -0.09 | 0.09 | 2.50 | 2.66 | 2.41 | -0.03 | 0.06 | 0.09 | 1.611 | 0.783 | 99.25 | 13.4 |
| 12.6 | 2.23 | 1.89 | 1.52 | -0.25 | -0.16 | 0.08 | 2.62 | 2.73 | 2.31 | -0.08 | 0.07 | 0.09 | 1.589 | 0.803 | 102.54 | 13.6 |
| 12.7 | 2.12 | 1.71 | 1.51 | -0.24 | -0.22 | 0.06 | 2.79 | 2.69 | 2.32 | -0.16 | 0.00 | 0.11 | 1.570 | 0.829 | 106.67 | 14.0 |
| 12.8 | 1.81 | 1.54 | 1.37 | -0.15 | -0.21 | 0.02 | 3.00 | 2.70 | 2.34 | -0.25 | -0.09 | 0.14 | 1.530 | 0.876 | 113.58 | 14.6 |
| 12.9 | 1.38 | 1.35 | 1.27 | -0.01 | -0.17 | -0.04 | 2.90 | 2.59 | 2.29 | -0.25 | -0.16 | 0.12 | 1.457 | 0.890 | 116.42 | 14.6 |
| 13.0 | 1.21 | 1.27 | 1.17 | 0.08 | -0.09 | -0.06 | 2.63 | 2.48 | 2.25 | -0.14 | -0.19 | 0.06 | 1.405 | 0.872 | 114.92 | 14.1 |
| 13.1 | 1.17 | 1.18 | 1.07 | 0.04 | -0.02 | -0.03 | 2.50 | 2.41 | 2.20 | -0.06 | -0.19 | 0.01 | 1.374 | 0.863 | 114.53 | 13.8 |
| 13.2 | 1.13 | 1.12 | 0.97 | 0.00 | 0.03 | 0.02 | 2.42 | 2.32 | 2.13 | -0.06 | -0.14 | 0.01 | 1.342 | 0.853 | 114.17 | 13.6 |
| 13.3 | 1.05 | 1.07 | 0.91 | 0.00 | 0.03 | 0.04 | 2.39 | 2.28 | 2.04 | -0.05 | -0.10 | 0.05 | 1.316 | 0.850 | 114.58 | 13.5 |
| 13.4 | 0.95 | 0.99 | 0.82 | -0.01 | 0.01 | 0.02 | 2.31 | 2.23 | 2.01 | -0.04 | -0.09 | 0.09 | 1.283 | 0.851 | 115.63 | 13.6 |
| 13.5 | 0.85 | 0.90 | 0.69 | -0.04 | 0.01 | -0.02 | 2.20 | 2.18 | 1.87 | -0.05 | -0.12 | 0.11 | 1.235 | 0.843 | 115.41 | 13.4 |
| 13.6 | 0.86 | 0.81 | 0.69 | -0.03 | 0.06 | -0.06 | 2.06 | 2.07 | 1.72 | -0.09 | -0.13 | 0.09 | 1.202 | 0.811 | 111.73 | 12.6 |
| 13.7 | 0.90 | 0.80 | 0.69 | -0.02 | 0.11 | -0.08 | 2.06 | 1.96 | 1.61 | -0.09 | -0.09 | 0.07 | 1.191 | 0.788 | 109.47 | 12.1 |
| 13.8 | 0.78 | 0.78 | 0.71 | -0.01 | 0.10 | -0.08 | 2.11 | 1.92 | 1.52 | -0.12 | -0.02 | 0.03 | 1.175 | 0.788 | 110.28 | 12.2 |
| 13.9 | 0.62 | 0.72 | 0.73 | 0.03 | 0.05 | -0.07 | 1.99 | 1.85 | 1.45 | -0.15 | -0.01 | 0.00 | 1.135 | 0.776 | 109.36 | 12.0 |
| 14.0 | 0.59 | 0.70 | 0.75 | 0.09 | 0.05 | -0.04 | 1.82 | 1.75 | 1.38 | -0.13 | -0.04 | 0.00 | 1.110 | 0.743 | 105.48 | 11.3 |
| 14.1 | 0.60 | 0.70 | 0.77 | 0.13 | 0.05 | -0.04 | 1.73 | 1.70 | 1.32 | -0.09 | -0.03 | 0.01 | 1.101 | 0.720 | 102.84 | 10.7 |
| 14.2 | 0.59 | 0.68 | 0.81 | 0.13 | 0.05 | -0.04 | 1.67 | 1.65 | 1.27 | -0.03 | -0.04 | 0.00 | 1.089 | 0.703 | 101.23 | 10.4 |
| 14.3 | 0.57 | 0.64 | 0.84 | 0.11 | 0.08 | -0.04 | 1.60 | 1.58 | 1.25 | 0.00 | -0.03 | 0.00 | 1.075 | 0.686 | 99.43 | 10.1 |
| 14.4 | 0.54 | 0.64 | 0.85 | 0.10 | 0.08 | -0.04 | 1.53 | 1.50 | 1.22 | 0.00 | -0.01 | -0.02 | 1.061 | 0.668 | 97.46 | 9.7 |
| 14.5 | 0.53 | 0.65 | 0.88 | 0.10 | 0.09 | -0.01 | 1.43 | 1.45 | 1.20 | 0.03 | -0.01 | -0.01 | 1.051 | 0.645 | 94.85 | 9.3 |
| 14.6 | 0.54 | 0.64 | 0.89 | 0.07 | 0.10 | -0.01 | 1.35 | 1.41 | 1.21 | 0.05 | 0.02 | 0.01 | 1.044 | 0.633 | 93.69 | 9.0 |
| 14.7 | 0.54 | 0.61 | 0.85 | 0.05 | 0.07 | -0.03 | 1.25 | 1.34 | 1.19 | 0.06 | 0.05 | 0.02 | 1.023 | 0.615 | 91.69 | 8.6 |
| 14.8 | 0.59 | 0.63 | 0.85 | 0.02 | 0.05 | -0.05 | 1.15 | 1.24 | 1.13 | 0.06 | 0.05 | 0.02 | 1.013 | 0.580 | 86.95 | 7.8 |
| 14.9 | 0.67 | 0.68 | 0.88 | 0.01 | 0.04 | -0.07 | 1.11 | 1.18 | 1.09 | 0.03 | 0.04 | -0.01 | 1.023 | 0.550 | 83.00 | 7.0 |
| 15.0 | 0.72 | 0.73 | 0.90 | 0.01 | 0.04 | -0.04 | 1.10 | 1.16 | 1.11 | 0.02 | 0.05 | -0.04 | 1.037 | 0.542 | 82.40 | 6.7 |
| 15.1 | 0.71 | 0.73 | 0.86 | 0.02 | 0.01 | -0.01 | 1.09 | 1.16 | 1.09 | 0.01 | 0.06 | -0.03 | 1.030 | 0.541 | 82.77 | 6.7 |
| 15.2 | 0.72 | 0.72 | 0.85 | 0.05 | 0.00 | -0.01 | 1.05 | 1.13 | 1.04 | 0.02 | 0.04 | -0.01 | 1.019 | 0.526 | 80.97 | 6.4 |
| 15.3 | 0.74 | 0.72 | 0.88 | 0.04 | -0.01 | -0.02 | 1.01 | 1.09 | 0.99 | 0.05 | 0.03 | -0.01 | 1.017 | 0.506 | 78.42 | 6.0 |
| 15.4 | 0.76 | 0.71 | 0.89 | 0.02 | -0.01 | -0.02 | 0.98 | 1.05 | 0.97 | 0.07 | 0.01 | -0.01 | 1.014 | 0.492 | 76.85 | 5.7 |
| 15.5 | 0.78 | 0.73 | 0.89 | -0.02 | 0.01 | -0.02 | 0.94 | 0.99 | 0.93 | 0.07 | 0.00 | -0.02 | 1.010 | 0.471 | 74.02 | 5.3 |
| 15.6 | 0.81 | 0.75 | 0.91 | -0.03 | 0.02 | 0.00 | 0.89 | 0.94 | 0.90 | 0.04 | 0.00 | -0.01 | 1.013 | 0.449 | 71.05 | 4.8 |
| 15.7 | 0.87 | 0.80 | 0.93 | -0.03 | 0.03 | -0.01 | 0.87 | 0.88 | 0.87 | 0.03 | 0.01 | 0.01 | 1.024 | 0.427 | 68.01 | 4.3 |
| 15.8 | 0.90 | 0.86 | 0.95 | -0.03 | 0.03 | -0.02 | 0.86 | 0.90 | 0.86 | 0.03 | 0.03 | 0.01 | 1.039 | 0.419 | 67.17 | 4.1 |
| 15.9 | 0.94 | 0.85 | 0.97 | -0.04 | 0.01 | -0.04 | 0.86 | 0.89 | 0.83 | 0.01 | 0.03 | 0.00 | 1.042 | 0.413 | 66.48 | 4.0 |
| 16.0 | 0.96 | 0.88 | 1.01 | -0.02 | 0.02 | -0.05 | 0.87 | 0.85 | 0.81 | 0.01 | 0.02 | -0.02 | 1.052 | 0.401 | 64.95 | 3.8 |
| 16.1 | 0.97 | 0.89 | 1.03 | -0.03 | 0.01 | -0.04 | 0.88 | 0.85 | 0.80 | 0.02 | 0.03 | -0.03 | 1.059 | 0.399 | 65.04 | 3.7 |
| 16.2 | 0.97 | 0.91 | 1.05 | -0.04 | 0.01 | -0.04 | 0.88 | 0.81 | 0.79 | -0.01 | 0.03 | -0.04 | 1.062 | 0.389 | 63.81 | 3.5 |
| 16.3 | 0.97 | 0.95 | 1.08 | -0.02 | 0.00 | -0.02 | 0.86 | 0.80 | 0.79 | -0.02 | 0.02 | -0.06 | 1.071 | 0.381 | 63.00 | 3.4 |
| 16.4 | 0.97 | 0.98 | 1.10 | -0.01 | 0.01 | 0.01 | 0.85 | 0.80 | 0.79 | -0.02 | 0.02 | -0.05 | 1.077 | 0.378 | 62.75 | 3.3 |
| 16.5 | 0.99 | 1.00 | 1.11 | 0.00 | 0.01 | 0.01 | 0.82 | 0.79 | 0.80 | -0.01 | 0.03 | -0.04 | 1.082 | 0.371 | 62.02 | 3.2 |
| 16.6 | 1.01 | 1.02 | 1.13 | 0.00 | 0.01 | 0.01 | 0.82 | 0.79 | 0.79 | -0.01 | 0.03 | -0.03 | 1.090 | 0.366 | 61.50 | 3.2 |
| 16.7 | 1.03 | 1.05 | 1.15 | 0.01 | 0.00 | 0.01 | 0.80 | 0.80 | 0.79 | 0.00 | 0.03 | -0.02 | 1.099 | 0.362 | 61.29 | 3.1 |
| 16.8 | 1.06 | 1.05 | 1.17 | 0.01 | 0.00 | 0.01 | 0.80 | 0.80 | 0.81 | 0.01 | 0.02 | -0.02 | 1.107 | 0.364 | 61.96 | 3.2 |
| 16.9 | 1.07 | 1.06 | 1.15 | 0.00 | 0.01 | 0.01 | 0.80 | 0.80 | 0.82 | 0.02 | 0.02 | -0.01 | 1.107 | 0.365 | 62.44 | 3.2 |
| 17.0 | 1.09 | 1.07 | 1.14 | -0.01 | 0.02 | 0.01 | 0.80 | 0.78 | 0.80 | 0.02 | 0.03 | -0.01 | 1.109 | 0.359 | 61.84 | 3.1 |
| 17.1 | 1.09 | 1.10 | 1.16 | -0.02 | 0.01 | 0.00 | 0.81 | 0.79 | 0.77 | 0.01 | 0.04 | -0.02 | 1.114 | 0.354 | 61.34 | 3.0 |
| 17.2 | 1.10 | 1.10 | 1.20 | -0.02 | -0.01 | 0.00 | 0.79 | 0.79 | 0.78 | 0.00 | 0.04 | -0.02 | 1.120 | 0.350 | 61.04 | 3.0 |
| 17.3 | 1.13 | 1.12 | 1.21 | -0.02 | 0.00 | 0.00 | 0.78 | 0.78 | 0.79 | 0.00 | 0.03 | -0.02 | 1.128 | 0.346 | 60.72 | 2.9 |
| 17.4 | 1.16 | 1.14 | 1.22 | -0.02 | 0.00 | 0.01 | 0.79 | 0.78 | 0.80 | -0.01 | 0.03 | -0.02 | 1.138 | 0.347 | 61.16 | 3.0 |
| 17.5 | 1.17 | 1.16 | 1.22 | -0.02 | 0.01 | 0.01 | 0.80 | 0.79 | 0.80 | -0.01 | 0.04 | -0.01 | 1.143 | 0.348 | 61.79 | 3.0 |
| 17.6 | 1.20 | 1.17 | 1.25 | -0.02 | 0.00 | 0.00 | 0.81 | 0.81 | 0.79 | -0.02 | 0.05 | -0.01 | 1.151 | 0.348 | 62.15 | 3.0 |
| 17.7 | 1.19 | 1.17 | 1.27 | -0.01 | -0.02 | -0.01 | 0.84 | 0.81 | 0.82 | -0.03 | 0.06 | -0.02 | 1.158 | 0.356 | 63.86 | 3.2 |
| 17.8 | 1.18 | 1.18 | 1.26 | 0.01 | -0.03 | 0.01 | 0.84 | 0.81 | 0.85 | -0.02 | 0.05 | -0.03 | 1.157 | 0.359 | 64.83 | 3.2 |
| 17.9 | 1.20 | 1.20 | 1.25 | 0.01 | -0.04 | 0.02 | 0.83 | 0.82 | 0.86 | -0.01 | 0.04 | -0.03 | 1.159 | 0.360 | 65.38 | 3.3 |
| 18.0 | 1.22 | 1.21 | 1.24 | 0.01 | -0.04 | 0.02 | 0.85 | 0.82 | 0.84 | -0.02 | 0.03 | -0.03 | 1.162 | 0.360 | 65.67 | 3.3 |
| 18.5 | 1.21 | 1.22 | 1.30 | 0.00 | -0.05 | 0.05 | 0.90 | 0.87 | 0.88 | -0.01 | 0.01 | 0.00 | 1.177 | 0.374 | 70.06 | 3.5 |
| 19.0 | 1.20 | 1.24 | 1.28 | 0.01 | -0.03 | 0.01 | 0.93 | 0.92 | 0.93 | 0.00 | -0.04 | 0.02 | 1.182 | 0.392 | 75.42 | 3.8 |
| 19.5 | 1.22 | 1.23 | 1.28 | 0.02 | -0.02 | 0.01 | 0.97 | 0.98 | 0.96 | 0.02 | -0.03 | 0.01 | 1.188 | 0.409 | 80.84 | 4.1 |
| 20.0 | 1.19 | 1.20 | 1.30 | 0.00 | -0.02 | 0.02 | 1.02 | 1.06 | 1.06 | 0.03 | -0.03 | 0.04 | 1.192 | 0.439 | 89.03 | 4.6 |
| 20.5 | 1.14 | 1.12 | 1.23 | -0.02 | -0.02 | -0.01 | 1.08 | 1.10 | 1.11 | 0.02 | -0.05 | 0.02 | 1.174 | 0.467 | 97.00 | 5.0 |
| 21.0 | 1.08 | 1.05 | 1.10 | -0.03 | 0.03 | -0.02 | 1.08 | 1.08 | 1.19 | -0.01 | -0.04 | 0.01 | 1.147 | 0.487 | 103.64 | 5.3 |
| 21.5 | 1.00 | 0.97 | 1.00 | -0.03 | 0.02 | -0.03 | 1.08 | 1.07 | 1.15 | -0.01 | -0.04 | 0.02 | 1.111 | 0.494 | 107.71 | 5.5 |
| 22.0 | 0.91 | 0.91 | 0.91 | 0.01 | 0.03 | -0.04 | 1.07 | 1.09 | 1.13 | -0.03 | -0.01 | 0.00 | 1.081 | 0.507 | 112.98 | 5.8 |
| 22.5 | 0.83 | 0.81 | 0.86 | 0.01 | 0.04 | -0.03 | 1.04 | 1.06 | 1.07 | 0.03 | 0.00 | -0.04 | 1.043 | 0.506 | 115.34 | 5.8 |
| 23.0 | 0.80 | 0.82 | 0.79 | -0.02 | 0.02 | -0.02 | 0.94 | 0.92 | 1.00 | -0.01 | 0.04 | -0.01 | 1.011 | 0.472 | 109.92 | 5.2 |
| 23.5 | 0.79 | 0.81 | 0.80 | 0.00 | 0.01 | -0.02 | 0.88 | 0.90 | 0.90 | -0.02 | 0.02 | -0.02 | 0.999 | 0.447 | 106.47 | 4.8 |
| 24.0 | 0.83 | 0.80 | 0.82 | 0.00 | 0.00 | -0.01 | 0.85 | 0.85 | 0.88 | 0.00 | 0.03 | -0.02 | 1.001 | 0.430 | 104.60 | 4.4 |
| 24.5 | 0.88 | 0.86 | 0.84 | -0.02 | 0.00 | 0.01 | 0.82 | 0.84 | 0.85 | 0.01 | -0.01 | -0.01 | 1.014 | 0.413 | 102.44 | 4.0 |
| 25.0 | 0.89 | 0.86 | 0.90 | 0.01 | 0.02 | 0.00 | 0.85 | 0.83 | 0.85 | 0.00 | -0.02 | 0.01 | 1.026 | 0.411 | 104.18 | 4.0 |

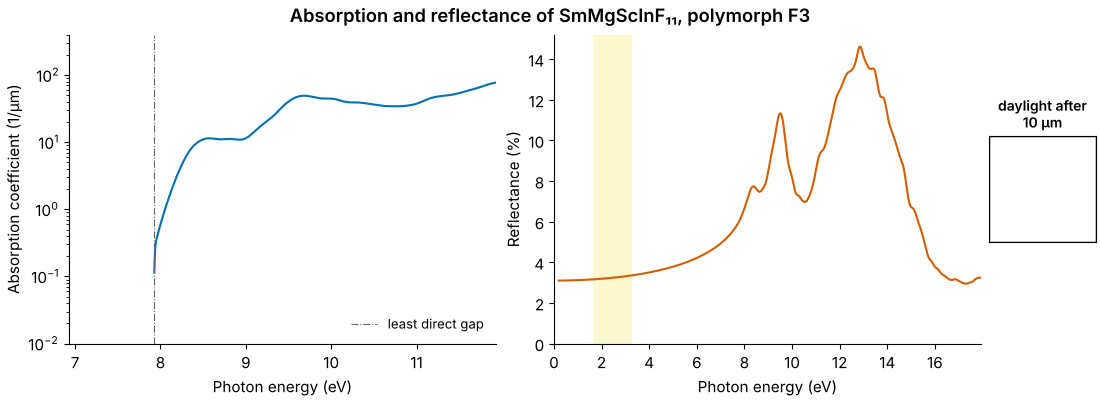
Ordering F3-4 (P1). The absorption coefficient of the mean permittivity (left), and the reflectance face on as a mean over polarisations, smoothed by 0.05 eV (middle), moved up by 1.50 eV to HSE06's gap. Yellow marks the visible range. The square is the colour of daylight after 10 µm of the crystal, with no loss to reflection.

Daylight that has passed 10 µm of the crystal has the CIELAB coordinates L* 100, a* 0, b* 0, which is colourless. With no shift it has L* 100, a* 0, b* 0, which is colourless. Daylight and the eye are the CIE's standards, D65 and the observer of 1931.

These are the most prominent peaks of the mean ε₂ between bands below 18 eV, after smoothing by 0.1 eV. The shares are those of the transitions within 0.25 eV of each, by the shells on which they start and end.

| Energy (eV) | ε₂ | Largest shares |
| --- | --- | --- |
| 9.66 | 1.69 | F p → Sc d 68%, F p → In s 13% and F p → F p 10% |
| 12.78 | 2.62 | F p → Sm d 43%, F p → Sc d 26% and F p → F p 12% |

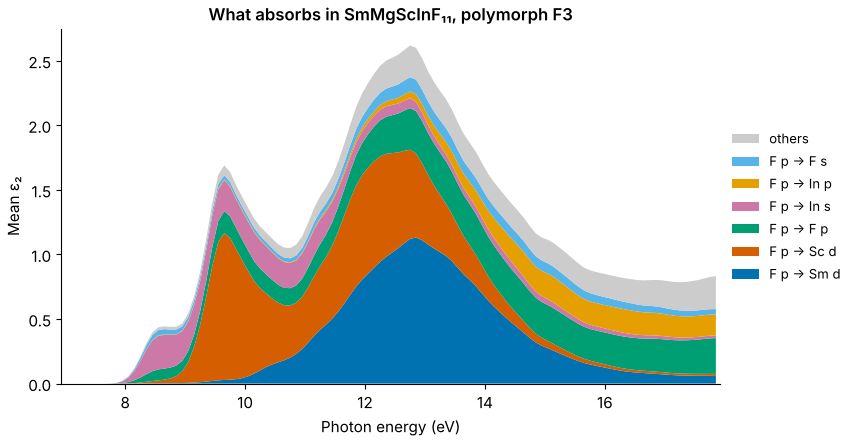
Ordering F3-4 (P1). The mean ε₂, moved up by 1.50 eV to HSE06's gap, smoothed by 0.1 eV and split by the shells on which its transitions start and end. The shares are those at the coarser mesh's points, by the states' weights in the atoms' spheres.

#### Energy loss and films

A fast electron loses energy in proportion to −Im(1/ε), which peaks at a plasmon, where ε₁ passes through zero. A peak at which ε₁ stays far from zero comes from transitions between bands, and the main plasmon can lie above the range shown. Local fields, which are left out, move such peaks, and transitions above 30 eV count here only by their static part.

A free-standing film of thickness d passes the share |(1 − r²) e^(iδ) / (1 − r² e^(2iδ))|² of the light, with r = (√ε − 1)/(√ε + 1) and δ = 2π √ε d/λ. The table gives it in %, for the mean permittivity.

| Wavelength (nm) | 50 nm | 200 nm | 1000 nm |
| --- | --- | --- | --- |
| 193 | 93.5 | 94.5 | 98.7 |
| 248 | 87.1 | 87.3 | 99.7 |
| 355 | 88.2 | 89.2 | 96.0 |
| 405 | 89.7 | 88.1 | 97.5 |
| 486 | 91.8 | 96.0 | 99.3 |
| 589 | 93.8 | 99.9 | 98.0 |
| 656 | 94.8 | 98.0 | 89.7 |
| 1064 | 97.8 | 88.4 | 91.6 |
| 1550 | 98.9 | 90.0 | 97.1 |
| 2500 | 99.6 | 94.6 | 97.6 |

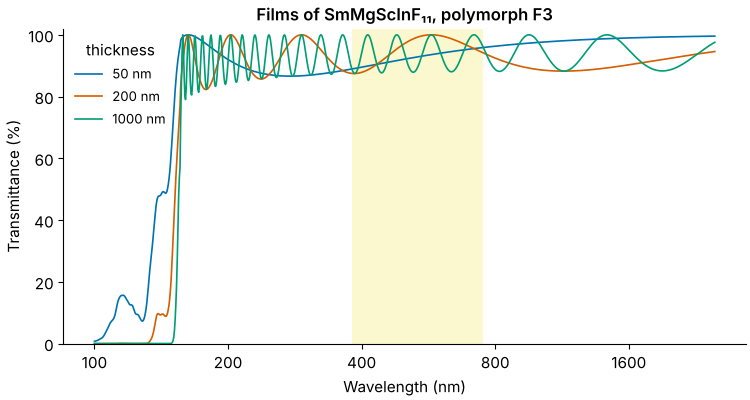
Ordering F3-4 (P1). The transmittance of free-standing films of fine grains, with their interference fringes, moved up by 1.50 eV to HSE06's gap. Yellow marks the visible range.

#### Refractive index

Under the gap the principal indices are the roots of the tensor's eigenvalues, and the birefringence is the greatest less the least. The lattice's part, which lowers the index in the infrared, is left out.

| Wavelength (nm) | Least | Middle | Greatest | Mean | Birefringence |
| --- | --- | --- | --- | --- | --- |
| 193 | 1.533 | 1.534 | 1.541 | 1.536 | 0.008 |
| 248 | 1.480 | 1.481 | 1.487 | 1.483 | 0.007 |
| 355 | 1.449 | 1.451 | 1.456 | 1.452 | 0.007 |
| 405 | 1.443 | 1.445 | 1.450 | 1.446 | 0.007 |
| 486 | 1.437 | 1.439 | 1.444 | 1.440 | 0.007 |
| 589 | 1.433 | 1.435 | 1.439 | 1.436 | 0.006 |
| 656 | 1.431 | 1.433 | 1.438 | 1.434 | 0.006 |
| 1064 | 1.427 | 1.429 | 1.433 | 1.430 | 0.006 |
| 1550 | 1.426 | 1.428 | 1.432 | 1.428 | 0.006 |
| 2500 | 1.425 | 1.427 | 1.431 | 1.428 | 0.006 |
| 5000 | 1.425 | 1.427 | 1.431 | 1.427 | 0.006 |

The Abbe number is (n₅₈₉ − 1)/(n₄₈₆ − n₆₅₆) = 0.4357/0.00579 = 75. Infrared phonons and excitons, which are missing, would both lower it.

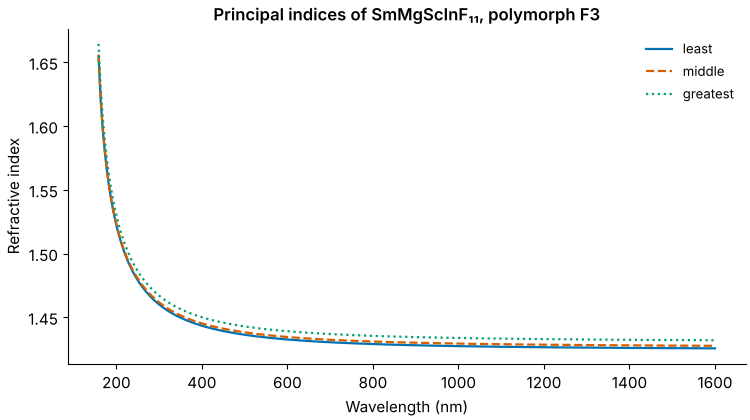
Ordering F3-4 (P1). The three principal refractive indices where the crystal doesn't absorb by direct transitions, moved up by 1.50 eV to HSE06's gap. The lattice's part is left out.

Up to 5.95 eV the mean permittivity fits Sellmeier's form n² = 1.3855 + 0.6518 λ²/(λ² − 0.01225), with λ in µm, and misses by 1.3e-04 as a root mean square. From it come the group index, n − λ dn/dλ, and the dispersion of the group velocity, λ³/(2πc²) d²n/dλ². The lattice's part, which turns the dispersion negative in the infrared, is left out.

| Wavelength (nm) | Index | Group index | Dispersion (fs²/mm) |
| --- | --- | --- | --- |
| 248 | 1.483 | 1.620 | 234 |
| 355 | 1.452 | 1.505 | 114 |
| 405 | 1.446 | 1.485 | 93 |
| 486 | 1.440 | 1.466 | 72 |
| 589 | 1.436 | 1.453 | 56 |
| 656 | 1.434 | 1.448 | 49 |
| 1064 | 1.430 | 1.435 | 29 |
| 1550 | 1.429 | 1.431 | 19 |
| 2500 | 1.428 | 1.429 | 12 |

#### Excitons

The band structure's run gave the edges' curvatures along x, y and z, as inverse masses in units of the free electron's: 0.063, 0.147, 0.168 for holes and 1.155, 1.218, 0.829 for electrons. Their means are 0.126 and 1.067, so the reduced mass is μ = 1/(0.126 + 1.067) = 0.838. With the electronic permittivity ε = 2.04, the hydrogen model binds an exciton by 13.606 eV × μ/ε² = 2747 meV, at a radius of 0.529 Å × ε/μ = 1.3 Å. That radius is under 8 Å, the least at which the model is trusted here, so the number only says that the exciton is tightly bound.

#### Error bars

Each value was found again from the coarser mesh's spectrum, and with the gap raised by its own error bar. Its error bar is the root of the sum of the two changes' squares. That covers the sampling of the Brillouin zone alone. The last column has each value with r²SCAN+rVV10's own gap, and so shows how much it hangs on the functional. Neither covers excitons, local fields or the lattice's motion.

|  | Finer mesh | Coarser mesh | Gap raised by its error bar | ± | With no shift |
| --- | --- | --- | --- | --- | --- |
| Mean electronic permittivity after the shift | 2.037 | 2.037 | 2.037 | 0.001 | 2.154 |
| Least principal permittivity | 2.029 | 2.029 | 2.029 | 0.001 | 2.145 |
| Greatest principal permittivity | 2.047 | 2.047 | 2.047 | 0.001 | 2.166 |
| Mean index at 589 nm | 1.4357 | 1.4357 | 1.4355 | 0.0002 | 1.4801 |
| Birefringence at 589 nm without local fields | 0.0065 | 0.0065 | 0.0065 | 0.0000 | 0.0072 |
| Abbe number | 75.3 | 75.2 | 75.4 | 0.1 | 55.2 |
| Energy at which absorption first reaches 1 per µm (eV) | 8.053 | 7.944 | 8.061 | 0.109 | 6.574 |
| Absorption 0.5 eV above the least direct gap (1/µm) | 9.78 | 6.35 | 9.79 | 3.43 | 7.98 |
| Absorption 1 eV above the least direct gap (1/µm) | 10.91 | 13.03 | 10.92 | 2.12 | 9.01 |
| Reflectance at 589 nm (%) | 3.20 | 3.20 | 3.20 | 0.00 | 3.75 |

The error bar of HSE06's gaps is the 0.0080 eV between its two meshes, and covers the mesh alone.

### Ordering F3-15 (P1)

#### Set-up

The cell has 60 atoms, and these vectors in Å, which fix the axes x, y and z and all fractional coordinates: a₁ = (9.2693, 0.0007, -0.0390); a₂ = (-3.3685, 8.6380, 0.0352); a₃ = (-2.3207, -4.7522, 10.0569). The 4f electrons of Sm are kept in the core, so their levels, moments and transitions are left out. The ground state is that of r²SCAN+rVV10 in VASP, at 600 eV on a 2×2×2 mesh, with 456 valence electrons.

```
       N       E                     dE             d eps       ncg     rms          rms(c)
DAV:   1    -0.631093303305E+03   -0.63109E+03   -0.97938E+00  8736   0.226E+01    0.406E+00
DAV:   2    -0.630954367426E+03    0.13894E+00   -0.10850E+00  8856   0.108E+01    0.197E+00
DAV:   3    -0.630944716687E+03    0.96507E-02   -0.26107E-01  9088   0.382E+00    0.134E+00
DAV:   4    -0.630948347009E+03   -0.36303E-02   -0.47555E-02  9016   0.256E+00    0.130E+00
DAV:   5    -0.630950841249E+03   -0.24942E-02   -0.12217E-02  9088   0.114E+00    0.506E-01
DAV:   6    -0.630948699760E+03    0.21415E-02   -0.95650E-03  9072   0.110E+00    0.109E-01
DAV:   7    -0.630948891669E+03   -0.19191E-03   -0.32073E-03  9088   0.468E-01    0.602E-02
DAV:   8    -0.630948913277E+03   -0.21608E-04   -0.43686E-04  7472   0.229E-01    0.474E-02
DAV:   9    -0.630948894274E+03    0.19004E-04   -0.28803E-04  7104   0.164E-01    0.224E-02
DAV:  10    -0.630948903133E+03   -0.88591E-05   -0.46815E-05  4200   0.134E-01
   1 F= -.63094890E+03 E0= -.63094890E+03  d E =-.631070E-22
```

Its density was then held while many empty bands were found on other meshes. ε₂ is the sum of the squared dipoles of all the vertical transitions at each energy, broadened by Gaussians of 0.1 eV, since tetrahedra need too much memory in so large a cell. This treats electrons and holes as independent, so it has no excitons, no local fields and no transitions that need a phonon. These are the optical run's main settings.

```
ENCUT = 600
NBANDS = 457
ISMEAR = 0
SIGMA = 0.1
METAGGA = R2SCAN
LUSE_VDW = True
BPARAM = 11.95
CPARAM = 0.0093
ICHARG = 11
LOPTICS = True
OMEGAMAX = 120
NEDOS = 12001
CSHIFT = 1e-06
```

#### Convergence

On the 2×2×2 mesh VASP's real part begins with the static tensor:

```
  frequency dependent      REAL DIELECTRIC FUNCTION (independent particle, no local field effects) density-density
     E(ev)        X           Y           Z
    0.000000    2.155327    2.161071    2.143961
```

On the 3×3×3 mesh VASP's real part begins with the static tensor:

```
  frequency dependent      REAL DIELECTRIC FUNCTION (independent particle, no local field effects) density-density
     E(ev)        X           Y           Z
    0.000000    2.155321    2.160909    2.143835
```

| Mesh | Distinct points | Bands | Complete to (eV) | Least direct gap (eV) | ε₁(0) along x | Along y | Along z | Mean |
| --- | --- | --- | --- | --- | --- | --- | --- | --- |
| 2×2×2 | 8 | 464 | 28.92 | 6.484 | 2.155 | 2.161 | 2.144 | 2.153 |
| 3×3×3 | 14 | 464 | 28.79 | 6.484 | 2.155 | 2.161 | 2.144 | 2.153 |

A run is complete up to its top band's lowest level, measured from the valence top. VASP rounds the number of bands up to suit its processors, so two meshes can have unlike numbers. The finer mesh is the one used from here on. As a check, the static limit was also summed directly from the dipoles at the mesh's points, as ε = 1 + (8π e²/V) Σ w r²/ΔE, where r² is the squared dipole as a mean over x, y and z, with e² = 14.400 eV Å, V = 805.41 Å³ and w each point's weight with its spins. That gives 2.153, against 2.153 from VASP. Up to 26 eV, where both runs are complete, this sum is 2.039 on the coarser mesh and 2.039 on the finer. The table shows how this sum and the oscillator strengths build up with the transitions' energy.

| Up to (eV) | ε₁(0) so far | Electrons' worth of strength |
| --- | --- | --- |
| 7 | 1.009 | 0.24 |
| 8 | 1.064 | 2.11 |
| 9 | 1.170 | 6.51 |
| 10 | 1.256 | 11.12 |
| 11 | 1.391 | 19.87 |
| 12 | 1.526 | 30.21 |
| 13 | 1.612 | 38.03 |
| 14 | 1.664 | 43.58 |
| 16 | 1.734 | 52.73 |
| 18 | 1.801 | 63.97 |
| 20 | 1.873 | 79.14 |
| 22 | 1.935 | 95.09 |
| 24 | 1.982 | 109.67 |
| 26 | 2.039 | 130.56 |
| 28 | 2.090 | 152.33 |
| 30 | 2.112 | 162.96 |
| all | 2.153 | 192.01 |

A complete set of bands would give about the cell's 456 electrons, so 264 are missing, all in transitions above 28.79 eV. One electron's strength at the energy ΔE adds (4π e² ħ²/mV)/ΔE² = 1.71 eV²/ΔE² to the static permittivity. So the permittivity here is too low, by at most 264 × 1.71/28.79² = 0.55, and by less as far as those transitions lie higher.

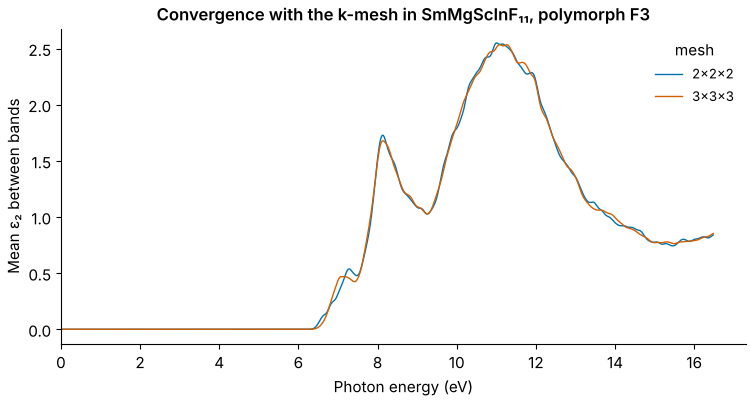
Ordering F3-15 (P1). The mean ε₂ of transitions between bands on each k-mesh, as calculated, with no shift and no further smoothing.

#### The gap

The band edges were sought on the finer mesh and in a further run at the held density, at Γ and at the band edges' own points. These are VASP's levels in eV round the gap, where the edges and the least direct gap lie.

```
 k-point     2 :       0.3333    0.3333    0.3333
  band No.  band energies     occupation
    227      -1.7075      2.00000
    228      -1.6832      2.00000
    229       5.2034      0.00000
    230       5.5163      0.00000
 k-point     1 :       0.0000    0.0000    0.0000
  band No.  band energies     occupation
    227      -1.7024      2.00000
    228      -1.6883      2.00000
    229       4.7958      0.00000
    230       5.7773      0.00000
```

So r²SCAN+rVV10 has the valence top at (0.333, 0.333, 0.333) and the conduction bottom at Γ, and its gap is 4.7958 − (-1.6832) = 6.479 eV. The least direct gap is 6.484 eV, at Γ.

A semilocal functional tends to make gaps too narrow, so the levels were calculated again in the hybrid HSE06. A gap needs fewer k-points than a spectrum does. It was run at 500 eV on a 2×2×2 mesh, with the band edges' own points added at no weight where the mesh lacks them. r²SCAN was run first with the same settings and no rVV10, to give the starting orbitals and a gap to compare with.

```
 k-point     6 :       0.5000    0.0000    0.5000
  band No.  band energies     occupation
    227      -1.7159      2.00000
    228      -1.6681      2.00000
    229       5.2766      0.00000
    230       5.4642      0.00000
 k-point     1 :       0.0000    0.0000    0.0000
  band No.  band energies     occupation
    227      -1.6933      2.00000
    228      -1.6799      2.00000
    229       4.8500      0.00000
    230       5.7882      0.00000
```

Its gap is 4.8500 − (-1.6681) = 6.518 eV, and its least direct gap among these few points 6.530 eV. The hybrid then took these settings and cycles.

```
ENCUT = 500
NBANDS = 256
GGA = PE
LHFCALC = True
HFSCREEN = 0.20787
PRECFOCK = Fast
```

```
       N       E                     dE             d eps       ncg     rms          rms(c)
DAV:   1    -0.442830773279E+03   -0.44283E+03   -0.53252E+00  8528   0.139E+01    0.185E+00
DAV:   2    -0.442893980925E+03   -0.63208E-01   -0.43556E-01  9200   0.449E+00    0.142E+00
DAV:   3    -0.442887764496E+03    0.62164E-02   -0.54552E-02  8832   0.165E+00    0.112E+00
DAV:   4    -0.442883344155E+03    0.44203E-02   -0.10793E-02  6880   0.766E-01    0.842E-01
DAV:   5    -0.442880983855E+03    0.23603E-02   -0.14921E-03  3232   0.497E-01    0.637E-01
DAV:   6    -0.442879842734E+03    0.11411E-02   -0.20049E-03  3568   0.480E-01    0.475E-01
DAV:   7    -0.442879302052E+03    0.54068E-03   -0.11976E-03  3216   0.505E-01
   1 F= -.44287930E+03 E0= -.44287930E+03  d E =-.373335E-21
```

These are its levels at every point that was run.

```
 k-point     1 :       0.0000    0.0000    0.0000
  band No.  band energies     occupation
    227      -2.7786      2.00000
    228      -2.7693      2.00000
    229       5.2279      0.00000
    230       6.4431      0.00000
 k-point     2 :       0.5000    0.0000    0.0000
  band No.  band energies     occupation
    227      -2.7834      2.00000
    228      -2.7788      2.00000
    229       5.6990      0.00000
    230       5.8696      0.00000
 k-point     3 :       0.0000    0.5000    0.0000
  band No.  band energies     occupation
    227      -2.7702      2.00000
    228      -2.7636      2.00000
    229       5.5071      0.00000
    230       6.3728      0.00000
 k-point     4 :       0.5000    0.5000    0.0000
  band No.  band energies     occupation
    227      -2.7635      2.00000
    228      -2.7599      2.00000
    229       5.7493      0.00000
    230       5.8499      0.00000
 k-point     5 :       0.0000    0.0000    0.5000
  band No.  band energies     occupation
    227      -2.7906      2.00000
    228      -2.7797      2.00000
    229       5.4070      0.00000
    230       6.2732      0.00000
 k-point     6 :       0.5000    0.0000    0.5000
  band No.  band energies     occupation
    227      -2.7968      2.00000
    228      -2.7508      2.00000
    229       5.6945      0.00000
    230       5.8917      0.00000
 k-point     7 :       0.0000    0.5000    0.5000
  band No.  band energies     occupation
    227      -2.7791      2.00000
    228      -2.7723      2.00000
    229       5.4946      0.00000
    230       6.3684      0.00000
 k-point     8 :       0.5000    0.5000    0.5000
  band No.  band energies     occupation
    227      -2.7620      2.00000
    228      -2.7569      2.00000
    229       5.8195      0.00000
    230       5.9351      0.00000
 k-point     9 :       0.3333    0.3333    0.3333
  band No.  band energies     occupation
    227      -2.7810      2.00000
    228      -2.7589      2.00000
    229       5.6530      0.00000
    230       6.0061      0.00000
```

The valence top lies at (0.5, 0, 0.5) and the conduction bottom at Γ, so the gap is 5.2279 − (-2.7508) = 7.979 eV. Among these points the least direct gap is 7.997 eV, at Γ. At the same settings the hybrid thus changes the gap by +1.461 eV. Those settings, with no rVV10, a lower cutoff and fewer points, take the gap from r²SCAN+rVV10's 6.479 to 6.518 eV, which no error bar here covers. Against the gap of the spectrum's own bands, HSE06's lies 7.9787 − 6.4790 = 1.4997 eV higher. Moving all their empty levels up by that puts their least direct gap at 6.484 + 1.500 = 7.98 eV.

For an error bar both were run again on a 1×2×1 mesh. First r²SCAN, then HSE06:

```
 k-point     3 :       0.3333    0.3333    0.3333
  band No.  band energies     occupation
    227      -1.6978      2.00000
    228      -1.6744      2.00000
    229       5.2441      0.00000
    230       5.5479      0.00000
 k-point     1 :       0.0000    0.0000    0.0000
  band No.  band energies     occupation
    227      -1.6928      2.00000
    228      -1.6790      2.00000
    229       4.8502      0.00000
    230       5.7884      0.00000
```

```
 k-point     3 :       0.3333    0.3333    0.3333
  band No.  band energies     occupation
    227      -2.7778      2.00000
    228      -2.7562      2.00000
    229       5.6524      0.00000
    230       6.0050      0.00000
 k-point     1 :       0.0000    0.0000    0.0000
  band No.  band energies     occupation
    227      -2.7800      2.00000
    228      -2.7701      2.00000
    229       5.2308      0.00000
    230       6.4447      0.00000
```

Here the gaps are 4.8502 − (-1.6744) = 6.525 eV and 5.2308 − (-2.7562) = 7.987 eV, so the hybrid's change is +1.462 eV. HSE06's gaps on the two meshes differ by |7.9787 − 7.9870| = 0.0083 eV.

Spin–orbit coupling was left out, since no p, d or f shell of arsenic or a heavier element makes up 5% of either band edge.

#### Which transitions are allowed

A transition's oscillator strength along an axis is f = ΔE |r|² / (ħ²/2m), with r the dipole between its two states, read from VASP's file WAVEDER. It is added up over degenerate levels, for one spin. ħ²/2m is 3.810 eV Å². Here and below, physical constants are CODATA's. V1 is the highest filled band and C1 the lowest empty one. Here a transition counts as allowed if f reaches 0.05 along some axis, as forbidden if it stays under 0.001, and as weak in between. These are the lowest at the points of the further run, among those from at most the 11 highest filled bands to at most the 7 lowest empty ones, with r²SCAN+rVV10's own energies.

At Γ:

| ΔE (eV) | From | To | r² along x, y, z (Å²) | f along x | f along y | f along z | Kind |
| --- | --- | --- | --- | --- | --- | --- | --- |
| 6.484 | V1 (F p 99%) | C1 (In s 63%, F p 17% and F s 12%) | 0.0037, 0.0144, 0.0002 | 0.0064 | 0.0246 | 0.0004 | weak |
| 6.498 | V2 (F p 99%) | C1 (In s 63%, F p 17% and F s 12%) | 0.0160, 0.0032, 0.0191 | 0.0273 | 0.0054 | 0.0325 | weak |
| 6.539 | V3 (F p 98%) | C1 (In s 63%, F p 17% and F s 12%) | 0.0003, 0.0081, 0.0146 | 0.0005 | 0.0138 | 0.0251 | weak |
| 6.550 | V4 (F p 98%) | C1 (In s 63%, F p 17% and F s 12%) | 0.0102, 0.0001, 0.0296 | 0.0175 | 0.0001 | 0.0509 | allowed |
| 6.572 | V5 (F p 98%) | C1 (In s 63%, F p 17% and F s 12%) | 0.0049, 0.0000, 0.0037 | 0.0085 | 0.0001 | 0.0065 | weak |
| 6.585 | V6 (F p 98%) | C1 (In s 63%, F p 17% and F s 12%) | 0.0040, 0.0001, 0.0234 | 0.0069 | 0.0001 | 0.0404 | weak |
| 6.603 | V7 (F p 98%) | C1 (In s 63%, F p 17% and F s 12%) | 0.0009, 0.0011, 0.0044 | 0.0016 | 0.0019 | 0.0077 | weak |
| 6.612 | V8 (F p 98%) | C1 (In s 63%, F p 17% and F s 12%) | 0.0000, 0.0020, 0.0007 | 0.0000 | 0.0034 | 0.0011 | weak |
| 6.629 | V9 (F p 99%) | C1 (In s 63%, F p 17% and F s 12%) | 0.0049, 0.0314, 0.0002 | 0.0086 | 0.0546 | 0.0004 | allowed |
| 6.640 | V10 (F p 98%) | C1 (In s 63%, F p 17% and F s 12%) | 0.0303, 0.0423, 0.0368 | 0.0528 | 0.0737 | 0.0641 | allowed |
| 6.648 | V11 (F p 98%) | C1 (In s 63%, F p 17% and F s 12%) | 0.0001, 0.0061, 0.0031 | 0.0001 | 0.0106 | 0.0054 | weak |
| 7.466 | V1 (F p 99%) | C2 (Sc d 75% and In s 13%) | 0.0000, 0.0000, 0.0001 | 0.0000 | 0.0000 | 0.0001 | forbidden |

At (0.333, 0.333, 0.333):

| ΔE (eV) | From | To | r² along x, y, z (Å²) | f along x | f along y | f along z | Kind |
| --- | --- | --- | --- | --- | --- | --- | --- |
| 6.887 | V1 (F p 98%) | C1 (In s 61% and F p 20%) | 0.0000, 0.0054, 0.0041 | 0.0001 | 0.0097 | 0.0075 | weak |
| 6.911 | V2 (F p 98%) | C1 (In s 61% and F p 20%) | 0.0055, 0.0030, 0.0014 | 0.0100 | 0.0054 | 0.0025 | weak |
| 6.931 | V3 (F p 98%) | C1 (In s 61% and F p 20%) | 0.0006, 0.0007, 0.0004 | 0.0011 | 0.0013 | 0.0007 | weak |
| 6.958 | V4 (F p 98%) | C1 (In s 61% and F p 20%) | 0.0036, 0.0013, 0.0043 | 0.0065 | 0.0024 | 0.0079 | weak |
| 6.977 | V5 (F p 98%) | C1 (In s 61% and F p 20%) | 0.0018, 0.0072, 0.0008 | 0.0032 | 0.0132 | 0.0015 | weak |
| 6.992 | V6 (F p 98%) | C1 (In s 61% and F p 20%) | 0.0088, 0.0001, 0.0002 | 0.0161 | 0.0002 | 0.0004 | weak |
| 7.006 | V7 (F p 98%) | C1 (In s 61% and F p 20%) | 0.0034, 0.0006, 0.0013 | 0.0063 | 0.0011 | 0.0024 | weak |
| 7.021 | V8 (F p 98%) | C1 (In s 61% and F p 20%) | 0.0030, 0.0008, 0.0010 | 0.0056 | 0.0014 | 0.0018 | weak |
| 7.032 | V9 (F p 98%) | C1 (In s 61% and F p 20%) | 0.0047, 0.0043, 0.0051 | 0.0087 | 0.0080 | 0.0094 | weak |
| 7.047 | V10 (F p 98%) | C1 (In s 61% and F p 20%) | 0.0033, 0.0037, 0.0005 | 0.0060 | 0.0069 | 0.0009 | weak |
| 7.064 | V11 (F p 98%) | C1 (In s 61% and F p 20%) | 0.0109, 0.0005, 0.0017 | 0.0202 | 0.0010 | 0.0032 | weak |
| 7.200 | V1 (F p 98%) | C2 (In s 53%, Sc d 18% and F p 17%) | 0.0001, 0.0006, 0.0001 | 0.0001 | 0.0011 | 0.0001 | weak |

The lowest transition, at Γ, goes from F p 99% to In s 63%, F p 17% and F s 12%. It is weak, with f = 0.025 along y. The lowest allowed one at the points listed lies 0.066 eV higher, at Γ.

#### The spectrum

These are rows of VASP's imaginary part, every 0.1 eV and then every 0.5, on the 3×3×3 mesh, from just under the gap, before any shift.

```
  frequency dependent IMAGINARY DIELECTRIC FUNCTION (independent particle, no local field effects) density-density
     E(ev)      X         Y         Z
    6.200000    0.000001    0.000002    0.000001
    6.300000    0.000138    0.000171    0.000148
    6.400000    0.002871    0.002965    0.004080
    6.500000    0.013995    0.013632    0.023712
    6.600000    0.049070    0.050849    0.051575
    6.700000    0.129987    0.120517    0.104929
    6.800000    0.249987    0.209452    0.222718
    6.900000    0.378982    0.297138    0.332666
    7.000000    0.483059    0.376090    0.442219
    7.100000    0.483418    0.424647    0.500445
    7.200000    0.471811    0.437703    0.486633
    7.300000    0.484442    0.437788    0.429879
    7.400000    0.439372    0.416829    0.418635
    7.500000    0.407055    0.503237    0.441238
    7.600000    0.482737    0.660532    0.543957
    7.700000    0.610292    0.820754    0.807708
    7.800000    0.813127    1.045717    0.999428
    7.900000    1.090937    1.339192    1.180211
    8.000000    1.429033    1.640450    1.402117
    8.100000    1.667231    1.783362    1.554782
    8.200000    1.734449    1.678727    1.581768
    8.300000    1.698047    1.559632    1.522035
    8.400000    1.509120    1.467451    1.429044
    8.500000    1.387281    1.357003    1.374438
    8.600000    1.315316    1.233284    1.286151
    8.700000    1.238687    1.165774    1.234662
    8.800000    1.171760    1.144983    1.261596
    8.900000    1.090526    1.107452    1.221809
    9.000000    1.065366    1.039225    1.170548
    9.100000    1.041362    1.025449    1.163479
    9.200000    0.952311    1.021850    1.139329
    9.300000    0.927144    1.030021    1.153157
    9.400000    0.999285    1.063322    1.250143
    9.500000    1.135656    1.154310    1.321541
    9.600000    1.252757    1.261464    1.435543
    9.700000    1.332597    1.355488    1.701929
    9.800000    1.427962    1.473395    1.896635
    9.900000    1.583288    1.599429    1.962489
   10.000000    1.701208    1.703956    2.068949
   10.100000    1.830440    1.813868    2.190753
   10.200000    1.910575    1.903233    2.331104
   10.300000    1.900534    1.976593    2.486445
   10.400000    1.990151    2.151141    2.456860
   10.500000    2.130581    2.272486    2.372884
   10.600000    2.193830    2.374569    2.340991
   10.700000    2.291903    2.515448    2.353373
   10.800000    2.421778    2.553503    2.386058
   10.900000    2.474347    2.505154    2.441258
   11.000000    2.492822    2.526017    2.493569
   11.100000    2.548846    2.567307    2.484737
   11.200000    2.678487    2.608449    2.288472
   11.300000    2.784885    2.688547    2.105010
   11.400000    2.762695    2.624754    2.014523
   11.500000    2.678222    2.530718    1.970610
   11.600000    2.643095    2.466234    2.002082
   11.700000    2.597631    2.466920    2.050028
   11.800000    2.510505    2.439286    2.025756
   11.900000    2.431704    2.362116    1.987572
   12.000000    2.342328    2.289921    1.926754
   12.100000    2.128197    2.111389    1.804283
   12.200000    2.014547    2.014680    1.704964
   12.300000    1.986760    1.933760    1.617635
   12.400000    1.921706    1.813382    1.483067
   12.500000    1.844549    1.704390    1.429394
   12.600000    1.752956    1.661181    1.354477
   12.700000    1.606671    1.646483    1.273917
   12.800000    1.505135    1.595580    1.246524
   12.900000    1.487257    1.545913    1.217007
   13.000000    1.431808    1.463536    1.171279
   13.100000    1.329017    1.351247    1.107850
   13.200000    1.223393    1.232867    1.074586
   13.300000    1.147197    1.149731    1.086966
   13.400000    1.094023    1.101008    1.063119
   13.500000    1.078403    1.083534    1.042505
   13.600000    1.068778    1.088469    1.022985
   13.700000    1.065728    1.102568    1.000719
   13.800000    1.051567    1.072801    0.986943
   13.900000    1.033127    1.042054    1.001893
   14.000000    1.000275    1.001072    0.987038
   14.100000    0.955768    0.965322    0.958779
   14.200000    0.927959    0.941127    0.918668
   14.300000    0.908015    0.911194    0.891831
   14.400000    0.899838    0.903173    0.882437
   14.500000    0.894385    0.902738    0.842734
   14.600000    0.882881    0.857401    0.821300
   14.700000    0.862782    0.837315    0.795679
   14.800000    0.839254    0.823773    0.764867
   14.900000    0.811721    0.773748    0.764626
   15.000000    0.788326    0.751363    0.774270
   15.100000    0.783334    0.758748    0.776122
   15.200000    0.789398    0.763533    0.762198
   15.300000    0.801389    0.776101    0.759349
   15.400000    0.790131    0.781611    0.738229
   15.500000    0.785649    0.767128    0.731829
   15.600000    0.774750    0.768741    0.772397
   15.700000    0.751349    0.784568    0.801986
   15.800000    0.756845    0.806543    0.784591
   15.900000    0.778553    0.813416    0.761096
   16.000000    0.784156    0.818133    0.770068
   16.100000    0.787152    0.811866    0.796170
   16.200000    0.801686    0.820049    0.817559
   16.300000    0.807833    0.831022    0.825742
   16.400000    0.820564    0.850974    0.834434
   16.500000    0.848119    0.877202    0.839452
   17.000000    0.873164    0.868245    0.893871
   17.500000    0.925908    0.921260    0.936948
   18.000000    0.991618    0.970233    0.937314
   18.500000    1.055395    1.028268    1.006754
   19.000000    1.068877    1.093542    1.089301
   19.500000    1.106713    1.107138    1.140994
   20.000000    1.104476    1.087340    1.189853
   20.500000    1.102061    1.069970    1.144563
   21.000000    1.007058    1.027619    1.067260
   21.500000    0.918153    0.932959    1.006199
   22.000000    0.909972    0.896941    0.907923
   22.500000    0.869896    0.871602    0.877602
   23.000000    0.857027    0.842338    0.855818
   23.500000    0.819699    0.825499    0.843677
```

Every transition under 30 eV was moved up by the 1.500 eV that brings the gap to HSE06's, with its dipole kept, and ε₁ was found again. That takes the mean static permittivity from 2.15 to 2.04, with principal values from 2.03 to 2.05.

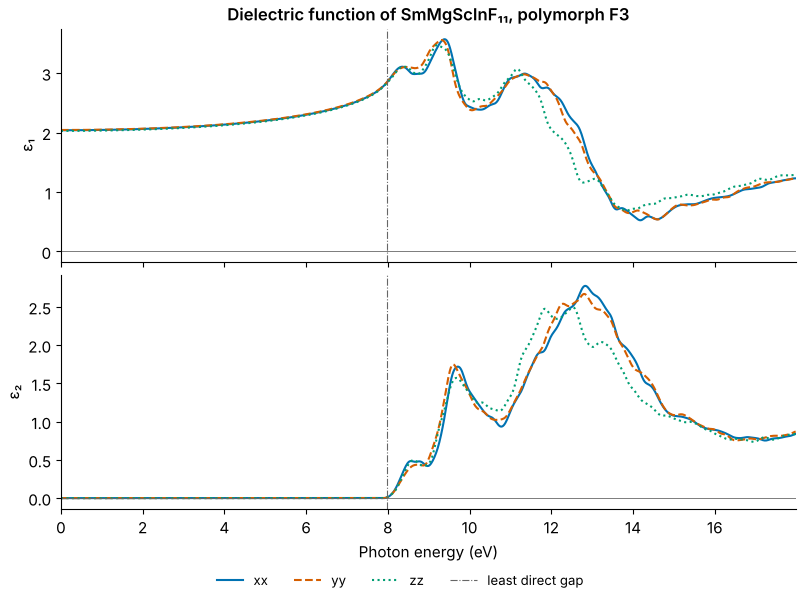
Ordering F3-15 (P1). The real (top) and imaginary (bottom) diagonal parts of the dielectric tensor from independent transitions in r²SCAN+rVV10, moved up by 1.50 eV to HSE06's gap, smoothed by 0.05 eV.

The table gives the tensor that results, in the axes above, each value as a mean over 0.02 eV. The complex index is n + ik = √ε, the absorption coefficient is α = 4πk/λ, and the reflectance face on is |(√ε − 1)/(√ε + 1)|². In the table n, k and α are those of the mean of the tensor's diagonal, and R is the mean over its three principal polarisations.

| Energy (eV) | ε₁ xx | ε₁ yy | ε₁ zz | ε₁ xy | ε₁ xz | ε₁ yz | ε₂ xx | ε₂ yy | ε₂ zz | ε₂ xy | ε₂ xz | ε₂ yz | n | k | α (1/µm) | R (%) |
| --- | --- | --- | --- | --- | --- | --- | --- | --- | --- | --- | --- | --- | --- | --- | --- | --- |
| 0.0 | 2.04 | 2.04 | 2.03 | 0.01 | 0.00 | 0.00 | 0.00 | 0.00 | 0.00 | 0.00 | 0.00 | 0.00 | 1.427 | 0.000 | 0.00 | 3.1 |
| 0.5 | 2.04 | 2.04 | 2.03 | 0.01 | 0.00 | 0.00 | 0.00 | 0.00 | 0.00 | 0.00 | 0.00 | 0.00 | 1.428 | 0.000 | 0.00 | 3.1 |
| 1.0 | 2.04 | 2.05 | 2.03 | 0.01 | 0.00 | 0.00 | 0.00 | 0.00 | 0.00 | 0.00 | 0.00 | 0.00 | 1.429 | 0.000 | 0.00 | 3.1 |
| 1.5 | 2.05 | 2.06 | 2.04 | 0.01 | 0.00 | 0.00 | 0.00 | 0.00 | 0.00 | 0.00 | 0.00 | 0.00 | 1.431 | 0.000 | 0.00 | 3.1 |
| 2.0 | 2.06 | 2.07 | 2.05 | 0.01 | 0.00 | 0.00 | 0.00 | 0.00 | 0.00 | 0.00 | 0.00 | 0.00 | 1.435 | 0.000 | 0.00 | 3.2 |
| 2.5 | 2.07 | 2.08 | 2.06 | 0.01 | 0.00 | 0.00 | 0.00 | 0.00 | 0.00 | 0.00 | 0.00 | 0.00 | 1.439 | 0.000 | 0.00 | 3.2 |
| 3.0 | 2.09 | 2.09 | 2.08 | 0.01 | 0.00 | 0.00 | 0.00 | 0.00 | 0.00 | 0.00 | 0.00 | 0.00 | 1.445 | 0.000 | 0.00 | 3.3 |
| 3.5 | 2.11 | 2.11 | 2.10 | 0.01 | 0.00 | 0.00 | 0.00 | 0.00 | 0.00 | 0.00 | 0.00 | 0.00 | 1.452 | 0.000 | 0.00 | 3.4 |
| 4.0 | 2.13 | 2.14 | 2.12 | 0.01 | 0.00 | 0.00 | 0.00 | 0.00 | 0.00 | 0.00 | 0.00 | 0.00 | 1.460 | 0.000 | 0.00 | 3.5 |
| 4.5 | 2.16 | 2.17 | 2.15 | 0.01 | 0.00 | 0.00 | 0.00 | 0.00 | 0.00 | 0.00 | 0.00 | 0.00 | 1.470 | 0.000 | 0.00 | 3.6 |
| 5.0 | 2.20 | 2.21 | 2.19 | 0.01 | 0.00 | 0.00 | 0.00 | 0.00 | 0.00 | 0.00 | 0.00 | 0.00 | 1.483 | 0.000 | 0.00 | 3.8 |
| 5.5 | 2.24 | 2.25 | 2.23 | 0.01 | 0.00 | 0.00 | 0.00 | 0.00 | 0.00 | 0.00 | 0.00 | 0.00 | 1.498 | 0.000 | 0.00 | 4.0 |
| 6.0 | 2.30 | 2.31 | 2.29 | 0.01 | 0.00 | 0.00 | 0.00 | 0.00 | 0.00 | 0.00 | 0.00 | 0.00 | 1.516 | 0.000 | 0.00 | 4.2 |
| 6.5 | 2.37 | 2.38 | 2.36 | 0.01 | 0.00 | 0.00 | 0.00 | 0.00 | 0.00 | 0.00 | 0.00 | 0.00 | 1.539 | 0.000 | 0.00 | 4.5 |
| 7.0 | 2.46 | 2.47 | 2.45 | 0.01 | 0.00 | 0.00 | 0.00 | 0.00 | 0.00 | 0.00 | 0.00 | 0.00 | 1.569 | 0.000 | 0.00 | 4.9 |
| 7.1 | 2.49 | 2.50 | 2.48 | 0.01 | 0.00 | 0.00 | 0.00 | 0.00 | 0.00 | 0.00 | 0.00 | 0.00 | 1.577 | 0.000 | 0.00 | 5.0 |
| 7.2 | 2.51 | 2.52 | 2.50 | 0.01 | 0.00 | 0.00 | 0.00 | 0.00 | 0.00 | 0.00 | 0.00 | 0.00 | 1.585 | 0.000 | 0.00 | 5.1 |
| 7.3 | 2.54 | 2.55 | 2.53 | 0.01 | 0.00 | 0.00 | 0.00 | 0.00 | 0.00 | 0.00 | 0.00 | 0.00 | 1.593 | 0.000 | 0.00 | 5.2 |
| 7.4 | 2.57 | 2.58 | 2.56 | 0.01 | 0.00 | 0.00 | 0.00 | 0.00 | 0.00 | 0.00 | 0.00 | 0.00 | 1.602 | 0.000 | 0.00 | 5.4 |
| 7.5 | 2.60 | 2.61 | 2.59 | 0.02 | 0.00 | 0.00 | 0.00 | 0.00 | 0.00 | 0.00 | 0.00 | 0.00 | 1.612 | 0.000 | 0.00 | 5.5 |
| 7.6 | 2.63 | 2.64 | 2.63 | 0.02 | 0.00 | 0.00 | 0.00 | 0.00 | 0.00 | 0.00 | 0.00 | 0.00 | 1.623 | 0.000 | 0.00 | 5.6 |
| 7.7 | 2.68 | 2.68 | 2.67 | 0.02 | 0.00 | 0.00 | 0.00 | 0.00 | 0.00 | 0.00 | 0.00 | 0.00 | 1.636 | 0.000 | 0.00 | 5.8 |
| 7.8 | 2.72 | 2.73 | 2.72 | 0.02 | 0.00 | 0.00 | 0.00 | 0.00 | 0.00 | 0.00 | 0.00 | 0.00 | 1.650 | 0.000 | 0.00 | 6.0 |
| 7.9 | 2.78 | 2.79 | 2.78 | 0.02 | 0.00 | 0.00 | 0.00 | 0.00 | 0.00 | 0.00 | 0.00 | 0.00 | 1.668 | 0.000 | 0.00 | 6.3 |
| 8.0 | 2.86 | 2.86 | 2.85 | 0.02 | 0.00 | 0.00 | 0.01 | 0.01 | 0.02 | 0.00 | 0.00 | 0.00 | 1.690 | 0.005 | 0.41 | 6.6 |
| 8.1 | 2.96 | 2.95 | 2.92 | 0.01 | 0.01 | 0.00 | 0.05 | 0.05 | 0.05 | 0.00 | 0.01 | 0.00 | 1.716 | 0.015 | 1.23 | 6.9 |
| 8.2 | 3.05 | 3.03 | 3.02 | 0.00 | 0.00 | 0.00 | 0.13 | 0.12 | 0.10 | 0.00 | 0.02 | 0.00 | 1.742 | 0.034 | 2.81 | 7.3 |
| 8.3 | 3.11 | 3.08 | 3.10 | 0.00 | 0.01 | 0.00 | 0.25 | 0.21 | 0.22 | -0.03 | 0.03 | -0.02 | 1.760 | 0.064 | 5.43 | 7.6 |
| 8.4 | 3.11 | 3.10 | 3.11 | 0.02 | -0.02 | 0.03 | 0.38 | 0.30 | 0.33 | -0.05 | 0.06 | -0.02 | 1.765 | 0.095 | 8.07 | 7.8 |
| 8.5 | 3.05 | 3.10 | 3.10 | 0.06 | -0.07 | 0.05 | 0.48 | 0.38 | 0.45 | -0.06 | 0.04 | 0.00 | 1.760 | 0.124 | 10.64 | 7.8 |
| 8.6 | 2.98 | 3.09 | 3.02 | 0.09 | -0.08 | 0.05 | 0.48 | 0.42 | 0.50 | -0.02 | -0.01 | 0.05 | 1.745 | 0.134 | 11.71 | 7.6 |
| 8.7 | 2.99 | 3.08 | 2.98 | 0.09 | -0.07 | 0.00 | 0.47 | 0.44 | 0.49 | 0.00 | -0.03 | 0.06 | 1.742 | 0.134 | 11.81 | 7.5 |
| 8.8 | 2.99 | 3.11 | 3.00 | 0.09 | -0.05 | -0.02 | 0.49 | 0.44 | 0.43 | 0.01 | -0.06 | 0.03 | 1.746 | 0.129 | 11.50 | 7.6 |
| 8.9 | 3.01 | 3.20 | 3.10 | 0.11 | -0.03 | -0.02 | 0.44 | 0.42 | 0.42 | 0.02 | -0.06 | 0.01 | 1.766 | 0.120 | 10.85 | 7.8 |
| 9.0 | 3.14 | 3.36 | 3.22 | 0.12 | -0.03 | -0.01 | 0.41 | 0.51 | 0.44 | 0.05 | -0.06 | -0.01 | 1.803 | 0.125 | 11.43 | 8.4 |
| 9.1 | 3.29 | 3.45 | 3.40 | 0.11 | -0.03 | 0.01 | 0.48 | 0.66 | 0.54 | 0.09 | -0.07 | -0.03 | 1.845 | 0.153 | 14.10 | 9.1 |
| 9.2 | 3.42 | 3.51 | 3.49 | 0.10 | -0.01 | 0.05 | 0.61 | 0.82 | 0.81 | 0.12 | -0.09 | 0.00 | 1.874 | 0.199 | 18.56 | 9.7 |
| 9.3 | 3.54 | 3.57 | 3.44 | 0.07 | 0.03 | 0.05 | 0.81 | 1.04 | 1.00 | 0.17 | -0.11 | 0.04 | 1.892 | 0.252 | 23.72 | 10.2 |
| 9.4 | 3.59 | 3.53 | 3.42 | -0.01 | 0.07 | 0.05 | 1.09 | 1.34 | 1.18 | 0.20 | -0.09 | 0.06 | 1.900 | 0.317 | 30.17 | 10.7 |
| 9.5 | 3.49 | 3.34 | 3.31 | -0.10 | 0.09 | 0.01 | 1.43 | 1.65 | 1.40 | 0.19 | -0.07 | 0.13 | 1.881 | 0.397 | 38.27 | 11.1 |
| 9.6 | 3.21 | 2.96 | 3.10 | -0.22 | 0.12 | -0.08 | 1.67 | 1.78 | 1.55 | 0.08 | -0.03 | 0.11 | 1.816 | 0.459 | 44.69 | 10.8 |
| 9.7 | 2.92 | 2.69 | 2.87 | -0.16 | 0.10 | -0.10 | 1.73 | 1.67 | 1.58 | -0.12 | 0.02 | 0.05 | 1.746 | 0.475 | 46.73 | 10.1 |
| 9.8 | 2.64 | 2.55 | 2.69 | 0.03 | 0.09 | -0.11 | 1.70 | 1.56 | 1.52 | -0.12 | 0.04 | 0.01 | 1.688 | 0.472 | 46.83 | 9.3 |
| 9.9 | 2.46 | 2.46 | 2.61 | 0.08 | 0.06 | -0.09 | 1.51 | 1.47 | 1.43 | -0.01 | 0.08 | -0.04 | 1.646 | 0.447 | 44.84 | 8.6 |
| 10.0 | 2.44 | 2.38 | 2.55 | 0.03 | 0.01 | -0.05 | 1.39 | 1.36 | 1.38 | 0.01 | 0.07 | -0.05 | 1.623 | 0.424 | 42.94 | 8.0 |
| 10.1 | 2.40 | 2.37 | 2.52 | 0.07 | -0.02 | -0.02 | 1.32 | 1.23 | 1.29 | 0.02 | 0.03 | -0.03 | 1.609 | 0.397 | 40.68 | 7.6 |
| 10.2 | 2.39 | 2.42 | 2.56 | 0.05 | 0.01 | -0.03 | 1.24 | 1.16 | 1.24 | 0.07 | 0.01 | -0.02 | 1.612 | 0.376 | 38.91 | 7.4 |
| 10.3 | 2.38 | 2.45 | 2.56 | 0.02 | 0.02 | -0.04 | 1.17 | 1.14 | 1.26 | 0.07 | 0.02 | -0.02 | 1.613 | 0.369 | 38.54 | 7.4 |
| 10.4 | 2.41 | 2.44 | 2.53 | 0.00 | 0.03 | -0.07 | 1.09 | 1.11 | 1.22 | 0.08 | 0.03 | -0.04 | 1.609 | 0.355 | 37.37 | 7.2 |
| 10.5 | 2.47 | 2.49 | 2.57 | -0.01 | 0.02 | -0.04 | 1.07 | 1.04 | 1.17 | 0.06 | 0.07 | -0.10 | 1.619 | 0.337 | 35.90 | 7.1 |
| 10.6 | 2.48 | 2.56 | 2.61 | -0.02 | -0.03 | 0.03 | 1.04 | 1.02 | 1.16 | 0.06 | 0.07 | -0.10 | 1.631 | 0.330 | 35.43 | 7.2 |
| 10.7 | 2.54 | 2.63 | 2.67 | -0.04 | -0.06 | 0.06 | 0.95 | 1.02 | 1.14 | 0.06 | 0.03 | -0.04 | 1.646 | 0.315 | 34.16 | 7.3 |
| 10.8 | 2.69 | 2.70 | 2.79 | -0.05 | -0.04 | 0.03 | 0.93 | 1.03 | 1.15 | 0.03 | -0.01 | -0.02 | 1.679 | 0.308 | 33.73 | 7.7 |
| 10.9 | 2.84 | 2.80 | 2.88 | -0.03 | -0.02 | 0.04 | 1.00 | 1.06 | 1.25 | 0.00 | -0.01 | -0.03 | 1.716 | 0.322 | 35.53 | 8.2 |
| 11.0 | 2.92 | 2.89 | 2.93 | -0.01 | -0.01 | 0.05 | 1.14 | 1.16 | 1.33 | -0.01 | -0.01 | -0.02 | 1.742 | 0.347 | 38.63 | 8.8 |
| 11.1 | 2.93 | 2.93 | 3.05 | 0.03 | 0.00 | 0.04 | 1.25 | 1.26 | 1.44 | 0.01 | 0.02 | -0.01 | 1.763 | 0.374 | 42.08 | 9.3 |
| 11.2 | 2.95 | 2.96 | 3.08 | 0.03 | -0.03 | 0.05 | 1.33 | 1.36 | 1.70 | 0.05 | 0.02 | -0.01 | 1.779 | 0.412 | 46.71 | 9.8 |
| 11.3 | 2.99 | 2.98 | 2.94 | 0.00 | -0.04 | 0.05 | 1.43 | 1.47 | 1.89 | 0.07 | 0.01 | 0.00 | 1.782 | 0.449 | 51.40 | 10.3 |
| 11.4 | 2.99 | 2.97 | 2.85 | -0.02 | -0.06 | 0.06 | 1.59 | 1.60 | 1.96 | 0.03 | 0.01 | 0.01 | 1.780 | 0.482 | 55.69 | 10.6 |
| 11.5 | 2.95 | 2.94 | 2.80 | 0.02 | -0.08 | 0.07 | 1.70 | 1.70 | 2.07 | 0.02 | -0.02 | 0.04 | 1.777 | 0.513 | 59.75 | 10.9 |
| 11.6 | 2.90 | 2.92 | 2.72 | 0.03 | -0.08 | 0.04 | 1.83 | 1.81 | 2.19 | 0.04 | -0.05 | 0.06 | 1.773 | 0.548 | 64.41 | 11.3 |
| 11.7 | 2.78 | 2.86 | 2.63 | 0.06 | -0.09 | 0.04 | 1.91 | 1.90 | 2.33 | 0.05 | -0.10 | 0.07 | 1.759 | 0.582 | 68.98 | 11.5 |
| 11.8 | 2.73 | 2.86 | 2.42 | 0.07 | -0.03 | 0.02 | 1.90 | 1.98 | 2.49 | 0.12 | -0.17 | 0.09 | 1.744 | 0.608 | 72.77 | 11.8 |
| 11.9 | 2.77 | 2.82 | 2.16 | 0.03 | 0.05 | -0.01 | 1.99 | 2.16 | 2.46 | 0.18 | -0.18 | 0.10 | 1.729 | 0.637 | 76.82 | 12.1 |
| 12.0 | 2.70 | 2.69 | 2.05 | -0.04 | 0.13 | -0.02 | 2.13 | 2.27 | 2.38 | 0.19 | -0.14 | 0.10 | 1.708 | 0.662 | 80.52 | 12.3 |
| 12.1 | 2.62 | 2.61 | 1.98 | -0.07 | 0.16 | -0.07 | 2.19 | 2.37 | 2.34 | 0.17 | -0.07 | 0.12 | 1.694 | 0.680 | 83.40 | 12.4 |
| 12.2 | 2.57 | 2.46 | 1.93 | -0.11 | 0.15 | -0.12 | 2.29 | 2.52 | 2.35 | 0.20 | -0.01 | 0.09 | 1.681 | 0.709 | 87.69 | 12.7 |
| 12.3 | 2.47 | 2.25 | 1.87 | -0.19 | 0.12 | -0.14 | 2.42 | 2.55 | 2.39 | 0.18 | 0.03 | 0.03 | 1.657 | 0.740 | 92.29 | 13.0 |
| 12.4 | 2.32 | 2.12 | 1.76 | -0.26 | 0.08 | -0.13 | 2.47 | 2.50 | 2.44 | 0.13 | 0.00 | 0.00 | 1.626 | 0.760 | 95.55 | 13.1 |
| 12.5 | 2.22 | 2.07 | 1.61 | -0.31 | 0.11 | -0.13 | 2.50 | 2.53 | 2.50 | 0.04 | 0.00 | -0.03 | 1.606 | 0.781 | 98.90 | 13.4 |
| 12.6 | 2.16 | 1.95 | 1.36 | -0.29 | 0.14 | -0.12 | 2.55 | 2.57 | 2.48 | -0.06 | 0.03 | -0.07 | 1.572 | 0.806 | 102.88 | 13.7 |
| 12.7 | 2.06 | 1.87 | 1.17 | -0.25 | 0.14 | -0.08 | 2.68 | 2.61 | 2.29 | -0.13 | 0.08 | -0.10 | 1.541 | 0.819 | 105.48 | 13.7 |
| 12.8 | 1.84 | 1.68 | 1.16 | -0.17 | 0.10 | -0.03 | 2.79 | 2.69 | 2.11 | -0.19 | 0.13 | -0.10 | 1.505 | 0.840 | 109.00 | 13.8 |
| 12.9 | 1.60 | 1.47 | 1.18 | -0.11 | 0.05 | -0.01 | 2.76 | 2.62 | 2.02 | -0.18 | 0.13 | -0.06 | 1.460 | 0.845 | 110.49 | 13.6 |
| 13.0 | 1.44 | 1.35 | 1.21 | -0.08 | 0.03 | -0.03 | 2.67 | 2.53 | 1.97 | -0.18 | 0.12 | -0.06 | 1.427 | 0.837 | 110.32 | 13.3 |
| 13.1 | 1.33 | 1.30 | 1.23 | -0.03 | 0.01 | -0.01 | 2.65 | 2.47 | 2.00 | -0.19 | 0.13 | -0.07 | 1.411 | 0.841 | 111.60 | 13.4 |
| 13.2 | 1.16 | 1.21 | 1.15 | 0.02 | -0.03 | -0.02 | 2.60 | 2.47 | 2.05 | -0.17 | 0.10 | -0.06 | 1.382 | 0.858 | 114.74 | 13.7 |
| 13.3 | 1.03 | 1.07 | 1.04 | 0.06 | -0.01 | -0.02 | 2.51 | 2.44 | 2.03 | -0.13 | 0.07 | -0.09 | 1.341 | 0.866 | 116.80 | 13.9 |
| 13.4 | 0.93 | 0.96 | 0.95 | 0.05 | 0.00 | 0.01 | 2.43 | 2.37 | 1.99 | -0.07 | 0.11 | -0.10 | 1.304 | 0.868 | 117.84 | 13.9 |
| 13.5 | 0.77 | 0.80 | 0.83 | 0.04 | -0.07 | 0.04 | 2.34 | 2.29 | 1.93 | -0.06 | 0.11 | -0.09 | 1.251 | 0.874 | 119.59 | 14.1 |
| 13.6 | 0.69 | 0.73 | 0.76 | 0.02 | -0.09 | 0.07 | 2.13 | 2.11 | 1.80 | -0.04 | 0.05 | -0.07 | 1.197 | 0.840 | 115.84 | 13.5 |
| 13.7 | 0.74 | 0.72 | 0.74 | -0.01 | -0.07 | 0.07 | 2.02 | 2.02 | 1.71 | -0.06 | 0.00 | -0.03 | 1.179 | 0.812 | 112.73 | 12.8 |
| 13.8 | 0.71 | 0.66 | 0.68 | 0.02 | -0.02 | 0.05 | 1.98 | 1.93 | 1.62 | -0.10 | 0.01 | 0.00 | 1.152 | 0.800 | 111.89 | 12.6 |
| 13.9 | 0.66 | 0.64 | 0.69 | 0.07 | -0.01 | 0.02 | 1.92 | 1.81 | 1.48 | -0.08 | 0.04 | -0.01 | 1.123 | 0.774 | 108.98 | 12.0 |
| 14.0 | 0.61 | 0.66 | 0.72 | 0.06 | -0.03 | 0.02 | 1.84 | 1.71 | 1.43 | -0.04 | 0.06 | -0.03 | 1.107 | 0.750 | 106.38 | 11.4 |
| 14.1 | 0.55 | 0.70 | 0.71 | 0.04 | -0.05 | 0.04 | 1.75 | 1.66 | 1.35 | -0.02 | 0.05 | -0.04 | 1.089 | 0.731 | 104.41 | 11.1 |
| 14.2 | 0.51 | 0.67 | 0.75 | 0.03 | -0.06 | 0.05 | 1.61 | 1.65 | 1.28 | -0.04 | 0.03 | -0.02 | 1.070 | 0.706 | 101.58 | 10.5 |
| 14.3 | 0.58 | 0.64 | 0.79 | 0.06 | -0.05 | 0.06 | 1.50 | 1.59 | 1.24 | -0.05 | 0.04 | 0.00 | 1.064 | 0.680 | 98.58 | 9.9 |
| 14.4 | 0.60 | 0.60 | 0.80 | 0.09 | -0.07 | 0.03 | 1.48 | 1.55 | 1.22 | -0.01 | 0.03 | 0.01 | 1.056 | 0.670 | 97.84 | 9.7 |
| 14.5 | 0.56 | 0.56 | 0.80 | 0.07 | -0.07 | 0.04 | 1.43 | 1.46 | 1.17 | 0.02 | 0.01 | -0.01 | 1.034 | 0.656 | 96.40 | 9.6 |
| 14.6 | 0.53 | 0.53 | 0.82 | 0.05 | -0.06 | 0.06 | 1.33 | 1.35 | 1.11 | 0.02 | -0.01 | 0.01 | 1.009 | 0.626 | 92.60 | 9.0 |
| 14.7 | 0.57 | 0.56 | 0.87 | 0.04 | -0.05 | 0.04 | 1.22 | 1.23 | 1.07 | 0.03 | 0.00 | 0.04 | 1.005 | 0.585 | 87.17 | 8.0 |
| 14.8 | 0.62 | 0.62 | 0.90 | 0.02 | -0.06 | 0.00 | 1.15 | 1.15 | 1.09 | 0.02 | -0.01 | 0.03 | 1.012 | 0.557 | 83.54 | 7.3 |
| 14.9 | 0.68 | 0.69 | 0.89 | 0.01 | -0.04 | -0.01 | 1.10 | 1.10 | 1.07 | 0.01 | -0.03 | 0.01 | 1.020 | 0.534 | 80.58 | 6.6 |
| 15.0 | 0.74 | 0.75 | 0.91 | 0.03 | -0.03 | 0.00 | 1.08 | 1.08 | 1.04 | -0.01 | -0.01 | -0.01 | 1.031 | 0.517 | 78.59 | 6.2 |
| 15.1 | 0.77 | 0.79 | 0.92 | 0.05 | -0.04 | 0.02 | 1.07 | 1.09 | 1.02 | 0.02 | -0.02 | -0.01 | 1.042 | 0.509 | 77.87 | 5.9 |
| 15.2 | 0.78 | 0.79 | 0.93 | 0.03 | -0.02 | 0.03 | 1.07 | 1.10 | 1.00 | 0.04 | -0.03 | -0.01 | 1.044 | 0.506 | 77.95 | 5.9 |
| 15.3 | 0.79 | 0.77 | 0.95 | 0.02 | 0.00 | 0.03 | 1.05 | 1.07 | 0.99 | 0.05 | -0.01 | 0.00 | 1.043 | 0.497 | 77.10 | 5.7 |
| 15.4 | 0.79 | 0.78 | 0.96 | -0.01 | -0.03 | 0.03 | 1.03 | 1.04 | 1.00 | 0.04 | 0.01 | 0.02 | 1.042 | 0.492 | 76.83 | 5.6 |
| 15.5 | 0.79 | 0.78 | 0.94 | -0.01 | -0.04 | 0.02 | 1.00 | 1.00 | 0.99 | 0.02 | -0.01 | 0.02 | 1.033 | 0.481 | 75.61 | 5.4 |
| 15.6 | 0.81 | 0.81 | 0.93 | 0.00 | -0.03 | 0.03 | 0.96 | 0.96 | 0.96 | 0.02 | -0.01 | 0.01 | 1.032 | 0.465 | 73.54 | 5.0 |
| 15.7 | 0.84 | 0.82 | 0.93 | 0.00 | -0.03 | 0.02 | 0.93 | 0.94 | 0.92 | 0.04 | -0.01 | 0.02 | 1.032 | 0.450 | 71.68 | 4.7 |
| 15.8 | 0.86 | 0.85 | 0.95 | -0.03 | -0.03 | 0.02 | 0.91 | 0.91 | 0.89 | 0.03 | -0.01 | 0.02 | 1.038 | 0.436 | 69.78 | 4.4 |
| 15.9 | 0.89 | 0.87 | 0.95 | -0.04 | -0.03 | 0.01 | 0.90 | 0.90 | 0.88 | 0.00 | 0.00 | 0.03 | 1.043 | 0.429 | 69.10 | 4.3 |
| 16.0 | 0.90 | 0.87 | 0.96 | -0.02 | -0.05 | 0.00 | 0.89 | 0.90 | 0.84 | 0.01 | -0.01 | 0.03 | 1.044 | 0.421 | 68.26 | 4.1 |
| 16.1 | 0.91 | 0.87 | 0.99 | -0.04 | -0.05 | -0.01 | 0.88 | 0.86 | 0.82 | 0.00 | -0.03 | 0.01 | 1.044 | 0.408 | 66.59 | 3.9 |
| 16.2 | 0.92 | 0.91 | 1.00 | -0.02 | -0.04 | 0.00 | 0.86 | 0.84 | 0.80 | -0.03 | -0.04 | 0.00 | 1.049 | 0.397 | 65.15 | 3.7 |
| 16.3 | 0.93 | 0.91 | 1.03 | 0.00 | -0.03 | 0.01 | 0.84 | 0.83 | 0.77 | -0.02 | -0.05 | -0.01 | 1.051 | 0.386 | 63.75 | 3.5 |
| 16.4 | 0.94 | 0.93 | 1.07 | -0.01 | -0.02 | 0.02 | 0.81 | 0.77 | 0.77 | -0.01 | -0.04 | 0.00 | 1.058 | 0.370 | 61.52 | 3.2 |
| 16.5 | 0.98 | 0.99 | 1.10 | -0.01 | -0.03 | 0.03 | 0.79 | 0.75 | 0.77 | -0.03 | -0.05 | 0.01 | 1.072 | 0.360 | 60.14 | 3.1 |
| 16.6 | 1.01 | 1.03 | 1.10 | 0.01 | -0.01 | 0.03 | 0.78 | 0.76 | 0.78 | -0.02 | -0.06 | 0.02 | 1.083 | 0.357 | 59.99 | 3.0 |
| 16.7 | 1.04 | 1.05 | 1.12 | 0.02 | 0.01 | 0.03 | 0.79 | 0.76 | 0.76 | -0.02 | -0.05 | 0.02 | 1.093 | 0.353 | 59.72 | 3.0 |
| 16.8 | 1.05 | 1.08 | 1.13 | 0.03 | 0.02 | 0.02 | 0.80 | 0.78 | 0.76 | 0.00 | -0.03 | 0.03 | 1.100 | 0.354 | 60.22 | 3.0 |
| 16.9 | 1.05 | 1.08 | 1.15 | 0.01 | 0.00 | 0.01 | 0.79 | 0.78 | 0.74 | 0.02 | -0.02 | 0.03 | 1.103 | 0.349 | 59.82 | 2.9 |
| 17.0 | 1.07 | 1.10 | 1.20 | 0.00 | -0.01 | 0.00 | 0.79 | 0.77 | 0.73 | 0.01 | -0.03 | 0.03 | 1.113 | 0.342 | 59.00 | 2.9 |
| 17.1 | 1.07 | 1.13 | 1.23 | 0.00 | 0.00 | -0.01 | 0.78 | 0.77 | 0.77 | 0.00 | -0.04 | 0.02 | 1.124 | 0.344 | 59.61 | 2.9 |
| 17.2 | 1.10 | 1.15 | 1.21 | 0.00 | 0.00 | 0.00 | 0.75 | 0.78 | 0.80 | 0.00 | -0.04 | 0.01 | 1.129 | 0.345 | 60.09 | 2.9 |
| 17.3 | 1.14 | 1.16 | 1.20 | 0.01 | 0.01 | 0.01 | 0.76 | 0.81 | 0.79 | 0.00 | -0.03 | 0.02 | 1.135 | 0.345 | 60.47 | 2.9 |
| 17.4 | 1.16 | 1.17 | 1.22 | 0.01 | 0.00 | 0.02 | 0.78 | 0.81 | 0.76 | 0.02 | -0.02 | 0.03 | 1.140 | 0.344 | 60.68 | 2.9 |
| 17.5 | 1.17 | 1.17 | 1.26 | -0.01 | -0.01 | 0.00 | 0.78 | 0.82 | 0.77 | 0.02 | -0.04 | 0.04 | 1.147 | 0.344 | 61.02 | 3.0 |
| 17.6 | 1.19 | 1.18 | 1.28 | -0.02 | 0.00 | 0.00 | 0.79 | 0.81 | 0.80 | 0.01 | -0.05 | 0.03 | 1.155 | 0.345 | 61.61 | 3.0 |
| 17.7 | 1.20 | 1.20 | 1.28 | -0.02 | 0.01 | 0.00 | 0.80 | 0.82 | 0.82 | -0.01 | -0.05 | 0.04 | 1.161 | 0.350 | 62.85 | 3.1 |
| 17.8 | 1.21 | 1.21 | 1.28 | -0.01 | 0.03 | -0.01 | 0.81 | 0.83 | 0.83 | -0.01 | -0.05 | 0.05 | 1.164 | 0.353 | 63.68 | 3.2 |
| 17.9 | 1.23 | 1.22 | 1.28 | 0.00 | 0.03 | -0.03 | 0.82 | 0.85 | 0.83 | -0.01 | -0.04 | 0.04 | 1.172 | 0.356 | 64.67 | 3.2 |
| 18.0 | 1.23 | 1.21 | 1.29 | 0.01 | 0.03 | -0.03 | 0.85 | 0.88 | 0.84 | 0.00 | -0.04 | 0.03 | 1.174 | 0.365 | 66.56 | 3.4 |
| 18.5 | 1.24 | 1.22 | 1.27 | 0.00 | 0.05 | -0.02 | 0.87 | 0.87 | 0.89 | 0.01 | -0.01 | 0.02 | 1.177 | 0.374 | 70.05 | 3.5 |
| 19.0 | 1.27 | 1.25 | 1.30 | -0.01 | 0.03 | -0.03 | 0.92 | 0.92 | 0.94 | 0.00 | 0.00 | -0.01 | 1.193 | 0.389 | 74.86 | 3.8 |
| 19.5 | 1.23 | 1.21 | 1.25 | 0.01 | 0.02 | -0.01 | 0.99 | 0.97 | 0.94 | 0.00 | 0.02 | 0.00 | 1.181 | 0.409 | 80.93 | 4.1 |
| 20.0 | 1.19 | 1.22 | 1.31 | 0.01 | 0.00 | -0.04 | 1.06 | 1.03 | 1.01 | 0.02 | 0.03 | 0.00 | 1.194 | 0.432 | 87.49 | 4.5 |
| 20.5 | 1.12 | 1.10 | 1.23 | 0.00 | 0.01 | 0.00 | 1.07 | 1.09 | 1.09 | 0.02 | 0.04 | -0.02 | 1.169 | 0.464 | 96.36 | 5.0 |
| 21.0 | 1.07 | 1.05 | 1.14 | -0.02 | -0.03 | 0.01 | 1.11 | 1.11 | 1.14 | 0.01 | 0.04 | -0.04 | 1.150 | 0.487 | 103.55 | 5.3 |
| 21.5 | 0.98 | 0.97 | 1.03 | -0.01 | -0.02 | 0.04 | 1.11 | 1.09 | 1.19 | 0.00 | 0.02 | -0.03 | 1.119 | 0.504 | 109.85 | 5.7 |
| 22.0 | 0.89 | 0.87 | 0.92 | 0.00 | -0.03 | 0.03 | 1.10 | 1.07 | 1.15 | 0.00 | 0.01 | -0.01 | 1.077 | 0.513 | 114.45 | 5.9 |
| 22.5 | 0.82 | 0.85 | 0.87 | -0.01 | -0.06 | 0.04 | 1.01 | 1.03 | 1.07 | 0.01 | 0.00 | 0.02 | 1.044 | 0.495 | 112.96 | 5.6 |
| 23.0 | 0.83 | 0.79 | 0.78 | -0.03 | -0.03 | 0.04 | 0.92 | 0.93 | 1.01 | 0.00 | -0.02 | 0.01 | 1.011 | 0.471 | 109.84 | 5.2 |
| 23.5 | 0.83 | 0.83 | 0.82 | -0.01 | -0.02 | 0.01 | 0.91 | 0.90 | 0.91 | -0.01 | -0.03 | 0.03 | 1.012 | 0.447 | 106.57 | 4.7 |
| 24.0 | 0.83 | 0.83 | 0.81 | -0.01 | 0.01 | 0.00 | 0.87 | 0.87 | 0.88 | -0.01 | -0.05 | 0.03 | 1.006 | 0.434 | 105.50 | 4.5 |
| 24.5 | 0.85 | 0.85 | 0.83 | -0.01 | 0.01 | -0.01 | 0.86 | 0.84 | 0.86 | -0.01 | -0.02 | 0.00 | 1.009 | 0.422 | 104.75 | 4.2 |
| 25.0 | 0.84 | 0.87 | 0.87 | 0.02 | 0.01 | 0.00 | 0.82 | 0.83 | 0.84 | -0.01 | 0.02 | -0.01 | 1.015 | 0.409 | 103.60 | 4.0 |

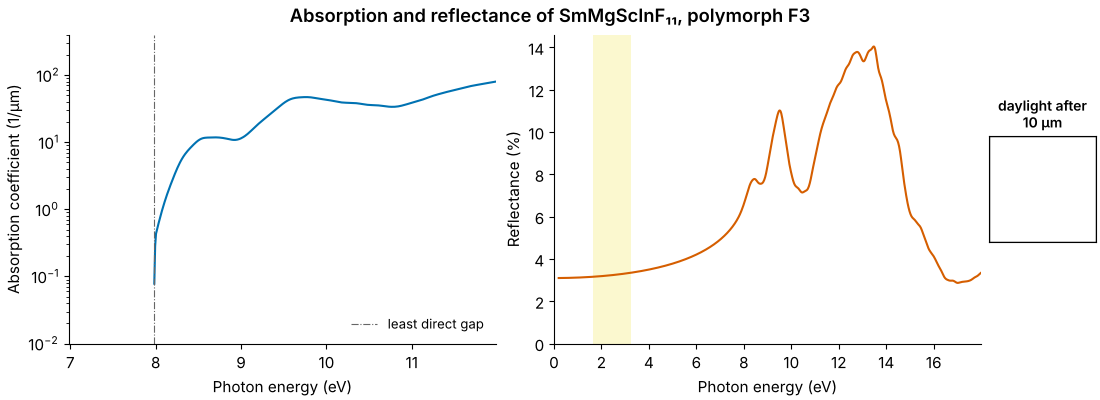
Ordering F3-15 (P1). The absorption coefficient of the mean permittivity (left), and the reflectance face on as a mean over polarisations, smoothed by 0.05 eV (middle), moved up by 1.50 eV to HSE06's gap. Yellow marks the visible range. The square is the colour of daylight after 10 µm of the crystal, with no loss to reflection.

Daylight that has passed 10 µm of the crystal has the CIELAB coordinates L* 100, a* 0, b* 0, which is colourless. With no shift it has L* 100, a* 0, b* 0, which is colourless. Daylight and the eye are the CIE's standards, D65 and the observer of 1931.

These are the most prominent peaks of the mean ε₂ between bands below 18 eV, after smoothing by 0.1 eV. The shares are those of the transitions within 0.25 eV of each, by the shells on which they start and end.

| Energy (eV) | ε₂ | Largest shares |
| --- | --- | --- |
| 9.68 | 1.63 | F p → Sc d 69%, F p → In s 13% and F p → F p 10% |
| 12.66 | 2.52 | F p → Sm d 43%, F p → Sc d 27% and F p → F p 12% |

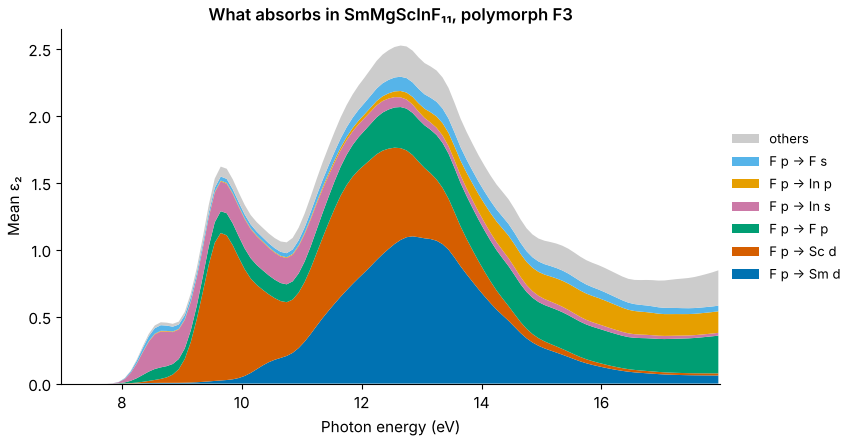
Ordering F3-15 (P1). The mean ε₂, moved up by 1.50 eV to HSE06's gap, smoothed by 0.1 eV and split by the shells on which its transitions start and end. The shares are those at the coarser mesh's points, by the states' weights in the atoms' spheres.

#### Energy loss and films

A fast electron loses energy in proportion to −Im(1/ε), which peaks at a plasmon, where ε₁ passes through zero. A peak at which ε₁ stays far from zero comes from transitions between bands, and the main plasmon can lie above the range shown. Local fields, which are left out, move such peaks, and transitions above 30 eV count here only by their static part.

A free-standing film of thickness d passes the share |(1 − r²) e^(iδ) / (1 − r² e^(2iδ))|² of the light, with r = (√ε − 1)/(√ε + 1) and δ = 2π √ε d/λ. The table gives it in %, for the mean permittivity.

| Wavelength (nm) | 50 nm | 200 nm | 1000 nm |
| --- | --- | --- | --- |
| 193 | 93.4 | 94.6 | 98.5 |
| 248 | 87.1 | 87.3 | 99.7 |
| 355 | 88.2 | 89.2 | 96.1 |
| 405 | 89.7 | 88.1 | 97.5 |
| 486 | 91.8 | 96.0 | 99.2 |
| 589 | 93.8 | 99.9 | 98.0 |
| 656 | 94.8 | 98.0 | 89.7 |
| 1064 | 97.8 | 88.4 | 91.6 |
| 1550 | 98.9 | 90.0 | 97.1 |
| 2500 | 99.6 | 94.6 | 97.6 |

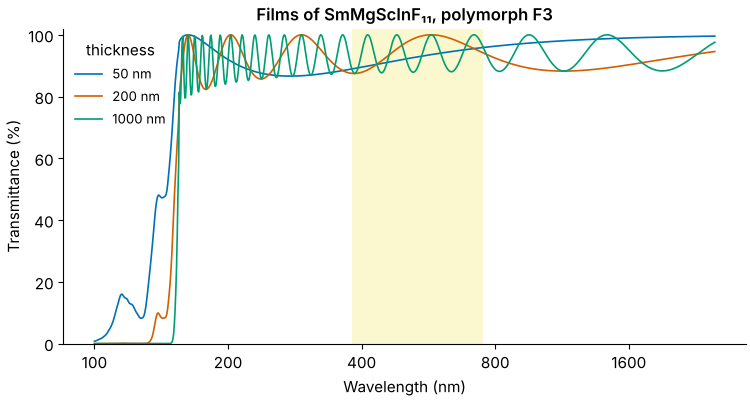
Ordering F3-15 (P1). The transmittance of free-standing films of fine grains, with their interference fringes, moved up by 1.50 eV to HSE06's gap. Yellow marks the visible range.

#### Refractive index

Under the gap the principal indices are the roots of the tensor's eigenvalues, and the birefringence is the greatest less the least. The lattice's part, which lowers the index in the infrared, is left out.

| Wavelength (nm) | Least | Middle | Greatest | Mean | Birefringence |
| --- | --- | --- | --- | --- | --- |
| 193 | 1.532 | 1.533 | 1.541 | 1.535 | 0.009 |
| 248 | 1.479 | 1.481 | 1.487 | 1.483 | 0.008 |
| 355 | 1.448 | 1.450 | 1.456 | 1.452 | 0.007 |
| 405 | 1.442 | 1.444 | 1.450 | 1.446 | 0.007 |
| 486 | 1.437 | 1.439 | 1.444 | 1.440 | 0.007 |
| 589 | 1.432 | 1.435 | 1.440 | 1.436 | 0.007 |
| 656 | 1.431 | 1.433 | 1.438 | 1.434 | 0.007 |
| 1064 | 1.427 | 1.429 | 1.434 | 1.430 | 0.007 |
| 1550 | 1.425 | 1.428 | 1.432 | 1.428 | 0.007 |
| 2500 | 1.425 | 1.427 | 1.431 | 1.428 | 0.007 |
| 5000 | 1.424 | 1.426 | 1.431 | 1.427 | 0.007 |

The Abbe number is (n₅₈₉ − 1)/(n₄₈₆ − n₆₅₆) = 0.4356/0.00577 = 75. Infrared phonons and excitons, which are missing, would both lower it.

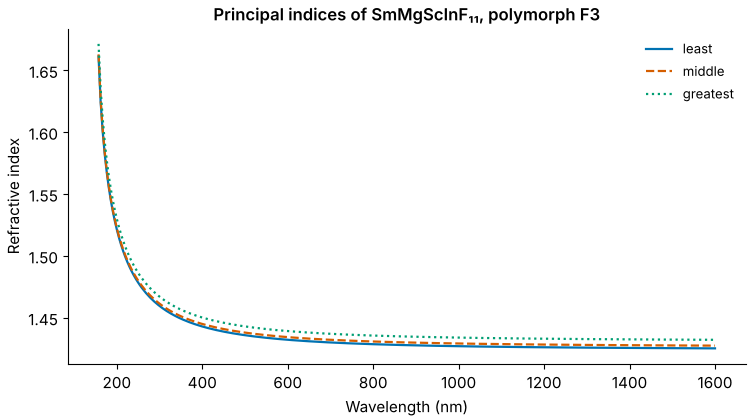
Ordering F3-15 (P1). The three principal refractive indices where the crystal doesn't absorb by direct transitions, moved up by 1.50 eV to HSE06's gap. The lattice's part is left out.

Up to 5.99 eV the mean permittivity fits Sellmeier's form n² = 1.3850 + 0.6520 λ²/(λ² − 0.01221), with λ in µm, and misses by 1.4e-04 as a root mean square. From it come the group index, n − λ dn/dλ, and the dispersion of the group velocity, λ³/(2πc²) d²n/dλ². The lattice's part, which turns the dispersion negative in the infrared, is left out.

| Wavelength (nm) | Index | Group index | Dispersion (fs²/mm) |
| --- | --- | --- | --- |
| 248 | 1.483 | 1.619 | 233 |
| 355 | 1.452 | 1.505 | 114 |
| 405 | 1.445 | 1.485 | 93 |
| 486 | 1.440 | 1.466 | 72 |
| 589 | 1.436 | 1.453 | 56 |
| 656 | 1.434 | 1.448 | 49 |
| 1064 | 1.430 | 1.435 | 29 |
| 1550 | 1.428 | 1.431 | 19 |
| 2500 | 1.428 | 1.429 | 12 |

#### Excitons

The gap is indirect, so this is the exciton between the two band edges, and not the one that light makes directly. The band structure's run gave the edges' curvatures along x, y and z, as inverse masses in units of the free electron's: 0.058, 0.016, 0.084 for holes and 1.249, 0.945, 0.945 for electrons. Their means are 0.053 and 1.046, so the reduced mass is μ = 1/(0.053 + 1.046) = 0.910. With the electronic permittivity ε = 2.04, the hydrogen model binds an exciton by 13.606 eV × μ/ε² = 2984 meV, at a radius of 0.529 Å × ε/μ = 1.2 Å. That radius is under 8 Å, the least at which the model is trusted here, so the number only says that the exciton is tightly bound.

#### Error bars

Each value was found again from the coarser mesh's spectrum, and with the gap raised by its own error bar. Its error bar is the root of the sum of the two changes' squares. That covers the sampling of the Brillouin zone alone. The last column has each value with r²SCAN+rVV10's own gap, and so shows how much it hangs on the functional. Neither covers excitons, local fields or the lattice's motion.

|  | Finer mesh | Coarser mesh | Gap raised by its error bar | ± | With no shift |
| --- | --- | --- | --- | --- | --- |
| Mean electronic permittivity after the shift | 2.037 | 2.037 | 2.036 | 0.001 | 2.153 |
| Least principal permittivity | 2.028 | 2.028 | 2.028 | 0.000 | 2.144 |
| Greatest principal permittivity | 2.048 | 2.048 | 2.047 | 0.001 | 2.166 |
| Mean index at 589 nm | 1.4356 | 1.4355 | 1.4354 | 0.0002 | 1.4798 |
| Birefringence at 589 nm without local fields | 0.0070 | 0.0070 | 0.0070 | 0.0000 | 0.0078 |
| Abbe number | 75.5 | 75.4 | 75.6 | 0.1 | 55.4 |
| Energy at which absorption first reaches 1 per µm (eV) | 8.078 | 7.996 | 8.086 | 0.083 | 6.601 |
| Absorption 0.5 eV above the least direct gap (1/µm) | 10.26 | 7.36 | 10.26 | 2.90 | 8.38 |
| Absorption 1 eV above the least direct gap (1/µm) | 11.20 | 12.20 | 11.23 | 1.00 | 9.27 |
| Reflectance at 589 nm (%) | 3.20 | 3.20 | 3.20 | 0.00 | 3.74 |

The error bar of HSE06's gaps is the 0.0083 eV between its two meshes, and covers the mesh alone.

### Means over the orderings

The weights are scaled to add to one: 0.598 and 0.402. The spread is the weighted standard deviation, and the error bar is the weighted mean of the orderings' own.

|  | F3-4 (P1) | F3-15 (P1) | Weighted mean | Spread |
| --- | --- | --- | --- | --- |
| Gap in r²SCAN+rVV10 (eV) | 6.43 | 6.48 | 6.45 | 0.03 |
| Least direct gap in r²SCAN+rVV10 (eV) | 6.43 | 6.48 | 6.45 | 0.03 |
| Gap in HSE06 (eV) | 7.93 | 7.98 | 7.95 ± 0.01 | 0.03 |
| Least direct gap after the shift (eV) | 7.93 | 7.98 | 7.95 ± 0.01 | 0.03 |
| Mean electronic permittivity after the shift | 2.04 | 2.04 | 2.04 ± 0.01 | 0.00 |
| Most that the missing bands could add to it, by the sum rule | 0.54 | 0.55 | 0.54 | 0.00 |
| Least principal permittivity | 2.03 | 2.03 | 2.03 ± 0.01 | 0.00 |
| Greatest principal permittivity | 2.05 | 2.05 | 2.05 ± 0.01 | 0.00 |
| Mean permittivity with no shift | 2.15 | 2.15 | 2.15 | 0.00 |
| Mean index at 589 nm | 1.436 | 1.436 | 1.436 ± 0.001 | 0.000 |
| Birefringence at 589 nm without local fields | 0.006 | 0.007 | 0.007 ± 0.001 | 0.000 |
| Abbe number | 75 | 75 | 75 ± 1 | 0 |
| Energy at which absorption first reaches 1 per µm (eV) | 8.05 | 8.08 | 8.06 ± 0.10 | 0.01 |
| Absorption 0.5 eV above the least direct gap (1/µm) | 9.8 | 10.3 | 10.0 ± 3.2 | 0.2 |
| Absorption 1 eV above the least direct gap (1/µm) | 10.9 | 11.2 | 11.0 ± 1.7 | 0.1 |
| Exciton's radius in the hydrogen model (Å) | 1.3 | 1.2 | 1.2 | 0.0 |
| Reflectance at 589 nm (%) | 3.2 | 3.2 | 3.2 ± 0.1 | 0.0 |

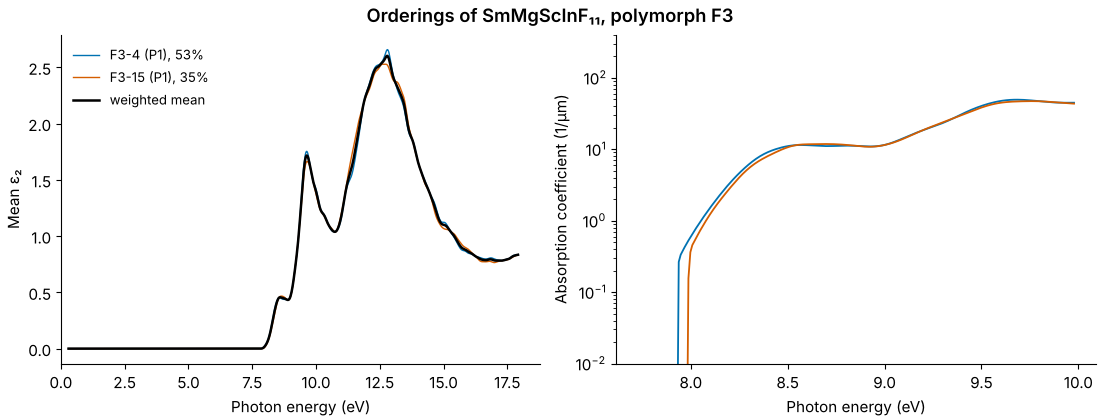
The mean ε₂ of each ordering, with the weight that it stands for at 300 K, and their weighted mean, smoothed by 0.05 eV (left), and each one's absorption near its edge (right). Any shift is each ordering's own.

### Limits

The shift rests on HSE06. Another hybrid can give another gap, which the error bars don't cover.

The exciton's radius is too small for the hydrogen model, so its binding is only a rough size.

Local fields differ between the axes, so they can change the birefringence by far more than its error bar here. A self-consistent response to a field includes them, and this spectrum doesn't.

Gaussians at a few k-points give the absorption just above the edge as separate bumps, and what they spill under the least direct gap is cut from ε₂ but kept in ε₁. So the onset and any thin film's efficiency are rough.



Further known sources of error: the limited number of empty bands.

## Carrier masses

The bands are VASP's, in r²SCAN, with a Hubbard U where the polymorph has one.

### Carrier masses of SmMgScInF11 (F3)

The values are means over the orderings F3-1 (8%), F3-4 (53%) and F3-15 (35%), by the shares that they stand for at 300 K. The other 4% of the polymorph is left out, and may differ. Each is treated as a perfect crystal, so the scattering by disorder among them is left out.

### Ordering F3-1

#### The bands

The cell, in Å, is the one relaxed in r²SCAN+rVV10, with 30 atoms. Tensors below are in its Cartesian frame, directions in square brackets are the nearest short multiples of its vectors, within 8°, and k-points are fractions of its reciprocal vectors.

```
    0.0000     5.2385     0.0000
   -0.5550     0.0000     7.6370
   10.0901     0.0000     0.0553
```

The density was found in r²SCAN without spin–orbit coupling, in VASP, with plane waves to 500 eV on a 5×4×3 mesh. rVV10, which serves the forces, is left out.

VASP printed these iterations, with the energy, its change and the residuals:

```
       N       E                     dE             d eps       ncg     rms          rms(c)
DAV:   1    -0.323338641544E+03   -0.32334E+03   -0.51999E+00 10828   0.193E+01    0.252E+00
DAV:   2    -0.323274025465E+03    0.64616E-01   -0.73420E-01 10940   0.891E+00    0.149E+00
DAV:   3    -0.323263391134E+03    0.10634E-01   -0.15141E-01 11764   0.385E+00    0.988E-01
DAV:   4    -0.323264563840E+03   -0.11727E-02   -0.34505E-02 11396   0.209E+00    0.755E-01
DAV:   5    -0.323264273622E+03    0.29022E-03   -0.61426E-03 11820   0.104E+00    0.160E-01
DAV:   6    -0.323264024211E+03    0.24941E-03   -0.32411E-03 10428   0.828E-01    0.125E-01
DAV:   7    -0.323263920775E+03    0.10344E-03   -0.11356E-03  9868   0.243E-01    0.377E-02
DAV:   8    -0.323263801254E+03    0.11952E-03   -0.70226E-05  4788   0.176E-01    0.133E-02
DAV:   9    -0.323263807825E+03   -0.65715E-05   -0.63981E-05  4780   0.174E-01    0.109E-02
DAV:  10    -0.323263825192E+03   -0.17367E-04   -0.53853E-05  4788   0.151E-01    0.237E-02
DAV:  11    -0.323263830266E+03   -0.50743E-05   -0.29195E-05  4772   0.144E-01
   1 F= -.32326383E+03 E0= -.32326383E+03  d E =-.347934E-18
```

Transport needs the bands' slopes within a few kT of each edge, which a uniform mesh smooths over where a valley is narrow. So the levels were found on an 8×6×4 mesh, and its spacing was then halved, up to three times, wherever a band bends sharply near an edge. That gave 139 distinct k-points, 70 of them on the uniform mesh. 34 valence and 3 conduction bands come within 1.2 eV of the edges, and BoltzTraP2 fitted each by a Fourier series that reaches 85 Å in real space. The density, the levels and the fit took 2409 s on 16 CPUs (AMD EPYC).

These are the levels in eV that VASP returned at those k-points, beginning with the nearest to either edge. V1 is the highest valence level and C1 the lowest conduction level.

| k | V3 | V2 | V1 | C1 | C2 | C3 |
| --- | --- | --- | --- | --- | --- | --- |
| (0, 0, 0) | −1.7379 | −1.7198 | −1.6542 | 4.7708 | 5.8796 | 5.9343 |
| (0.062, 0, 0) | −1.7398 | −1.7236 | −1.6564 | 4.7947 | 5.8790 | 5.9342 |
| (0, 0.083, 0) | −1.7383 | −1.7207 | −1.6570 | 4.7966 | 5.8900 | 5.9438 |
| (0, 0, 0.125) | −1.7382 | −1.7195 | −1.6589 | 4.7850 | 5.8802 | 5.9345 |
| (0.062, 0.083, 0) | −1.7392 | −1.7243 | −1.6593 | 4.8203 | 5.8892 | 5.9436 |
| (0, 0.083, −0.125) | −1.7406 | −1.7207 | −1.6603 | 4.8089 | 5.8907 | 5.9437 |
| (0.062, 0, 0.125) | −1.7398 | −1.7231 | −1.6609 | 4.8080 | 5.8795 | 5.9345 |
| (0.125, 0, 0) | −1.7453 | −1.7339 | −1.6623 | 4.8632 | 5.8774 | 5.9345 |
| (0.062, 0.083, −0.125) | −1.7422 | −1.7240 | −1.6626 | 4.8318 | 5.8899 | 5.9437 |
| (0, 0.083, 0.125) | −1.7366 | −1.7186 | −1.6628 | 4.8124 | 5.8901 | 5.9439 |
| (0.062, 0.083, 0.125) | −1.7372 | −1.7227 | −1.6647 | 4.8349 | 5.8894 | 5.9439 |
| (0.125, 0.083, 0) | −1.7444 | −1.7340 | −1.6652 | 4.8879 | 5.8876 | 5.9438 |
| (0, 0.167, 0) | −1.7402 | −1.7223 | −1.6654 | 4.8731 | 5.9200 | 5.9703 |
| (0.125, 0, 0.125) | −1.7449 | −1.7329 | −1.6664 | 4.8739 | 5.8776 | 5.9346 |
| (0, 0.167, −0.125) | −1.7443 | −1.7222 | −1.6665 | 4.8832 | 5.9209 | 5.9704 |
| (0.062, 0.167, 0) | −1.7392 | −1.7252 | −1.6676 | 4.8959 | 5.9194 | 5.9704 |
| (0.125, 0.083, −0.125) | −1.7450 | −1.7337 | −1.6690 | 4.8972 | 5.8879 | 5.9439 |
| (0.062, 0.167, −0.125) | −1.7431 | −1.7258 | −1.6693 | 4.9052 | 5.9200 | 5.9704 |
| (0.125, 0.083, 0.125) | −1.7439 | −1.7319 | −1.6695 | 4.8996 | 5.8877 | 5.9441 |
| (0, 0.083, −0.25) | −1.7415 | −1.7207 | −1.6712 | 4.8428 | 5.8917 | 5.9440 |
| (0.188, 0, 0) | −1.7563 | −1.7456 | −1.6714 | 4.9669 | 5.8750 | 5.9348 |
| (0, 0.167, 0.125) | −1.7369 | −1.7182 | −1.6717 | 4.8897 | 5.9202 | 5.9709 |
| (0, 0, 0.25) | −1.7363 | −1.7195 | −1.6720 | 4.8204 | 5.8814 | 5.9348 |
| (0.062, 0.083, −0.25) | −1.7434 | −1.7235 | −1.6734 | 4.8633 | 5.8908 | 5.9442 |
| (0.125, 0.167, 0) | −1.7441 | −1.7321 | −1.6736 | 4.9610 | 5.9176 | 5.9708 |
| (0.062, 0, 0.25) | −1.7388 | −1.7224 | −1.6736 | 4.8409 | 5.8805 | 5.9349 |
| (0.062, 0.167, 0.125) | −1.7371 | −1.7213 | −1.6736 | 4.9113 | 5.9195 | 5.9710 |
| (0.188, 0.083, 0) | −1.7563 | −1.7442 | −1.6744 | 4.9902 | 5.8850 | 5.9440 |
| (0, 0.167, −0.25) | −1.7478 | −1.7213 | −1.6747 | 4.9145 | 5.9221 | 5.9710 |
| (0.188, 0, 0.125) | −1.7574 | −1.7430 | −1.6750 | 4.9737 | 5.8746 | 5.9347 |
| (0, 0.25, −0.125) | −1.7493 | −1.7231 | −1.6765 | 5.0050 | 5.9696 | 6.0088 |
| (0, 0.25, 0) | −1.7433 | −1.7222 | −1.6767 | 4.9972 | 5.9690 | 6.0088 |
| (0, 0.083, 0.25) | −1.7325 | −1.7178 | −1.6768 | 4.8479 | 5.8913 | 5.9443 |
| (0.188, 0.083, 0.125) | −1.7589 | −1.7410 | −1.6770 | 4.9975 | 5.8847 | 5.9443 |
| (0.062, 0.167, −0.25) | −1.7464 | −1.7244 | −1.6773 | 4.9344 | 5.9211 | 5.9709 |
| (0.125, 0, 0.25) | −1.7470 | −1.7309 | −1.6777 | 4.9000 | 5.8780 | 5.9349 |
| (0.062, 0.083, 0.25) | −1.7345 | −1.7214 | −1.6784 | 4.8680 | 5.8904 | 5.9444 |
| (0.188, 0.083, −0.125) | −1.7560 | −1.7429 | −1.6786 | 4.9962 | 5.8848 | 5.9441 |
| (0.062, 0.25, 0) | −1.7414 | −1.7239 | −1.6790 | 5.0185 | 5.9683 | 6.0093 |
| (0.125, 0.083, −0.25) | −1.7481 | −1.7320 | −1.6790 | 4.9221 | 5.8882 | 5.9442 |
| (0.062, 0.25, −0.125) | −1.7431 | −1.7267 | −1.6793 | 5.0258 | 5.9689 | 6.0093 |
| (0.125, 0.083, 0.25) | −1.7454 | −1.7294 | −1.6811 | 4.9257 | 5.8878 | 5.9444 |
| (0, 0.25, −0.25) | −1.7548 | −1.7214 | −1.6819 | 5.0331 | 5.9708 | 6.0102 |
| (0, 0.25, 0.125) | −1.7396 | −1.7172 | −1.6830 | 5.0139 | 5.9691 | 6.0102 |
| (0.188, 0, 0.25) | −1.7624 | −1.7410 | −1.6836 | 4.9900 | 5.8742 | 5.9349 |
| (0.125, 0.167, −0.25) | −1.7482 | −1.7323 | −1.6843 | 4.9917 | 5.9181 | 5.9713 |
| (0.25, 0, 0) | −1.7693 | −1.7548 | −1.6848 | 5.0912 | 5.8714 | 5.9349 |
| (0.062, 0.25, −0.25) | −1.7478 | −1.7251 | −1.6849 | 5.0521 | 5.9694 | 6.0111 |
| (0.188, 0.083, 0.25) | −1.7641 | −1.7397 | −1.6850 | 5.0139 | 5.8840 | 5.9444 |
| (0.062, 0.25, 0.125) | −1.7405 | −1.7185 | −1.6851 | 5.0341 | 5.9681 | 6.0108 |
| (0, 0.167, 0.25) | −1.7316 | −1.7160 | −1.6857 | 4.9241 | 5.9212 | 5.9716 |
| (0.188, 0.083, −0.25) | −1.7607 | −1.7409 | −1.6866 | 5.0118 | 5.8842 | 5.9442 |
| (0.062, 0.167, 0.25) | −1.7330 | −1.7193 | −1.6872 | 4.9434 | 5.9204 | 5.9718 |
| (0, 0.083, −0.375) | −1.7349 | −1.7209 | −1.6874 | 4.8796 | 5.8930 | 5.9444 |
| (0, 0.167, −0.375) | −1.7424 | −1.7206 | −1.6875 | 4.9500 | 5.9234 | 5.9719 |
| (0.062, 0.083, −0.375) | −1.7397 | −1.7231 | −1.6884 | 4.8974 | 5.8919 | 5.9446 |
| (0, 0.333, 0) | −1.7491 | −1.7195 | −1.6889 | 5.1641 | 6.0207 | 6.0337 |
| (0.125, 0.167, 0.25) | −1.7446 | −1.7268 | −1.6890 | 4.9984 | 5.9177 | 5.9715 |
| (0.062, 0.167, −0.375) | −1.7440 | −1.7237 | −1.6894 | 4.9674 | 5.9219 | 5.9719 |
| (0.125, 0, 0.375) | −1.7498 | −1.7310 | −1.6901 | 4.9269 | 5.8783 | 5.9353 |
| (0.125, 0.083, −0.375) | −1.7508 | −1.7324 | −1.6901 | 4.9490 | 5.8885 | 5.9444 |
| (0.188, 0, 0.375) | −1.7689 | −1.7464 | −1.6904 | 5.0068 | 5.8736 | 5.9351 |
| (0, 0, 0.375) | −1.7278 | −1.7204 | −1.6906 | 4.8572 | 5.8826 | 5.9350 |
| (0.062, 0, 0.375) | −1.7352 | −1.7212 | −1.6906 | 4.8751 | 5.8814 | 5.9351 |
| (0, 0.25, −0.375) | −1.7512 | −1.7198 | −1.6914 | 5.0665 | 5.9719 | 6.0125 |
| (0.188, 0.083, 0.375) | −1.7696 | −1.7454 | −1.6916 | 5.0300 | 5.8835 | 5.9447 |
| (0, 0.333, −0.25) | −1.7561 | −1.7202 | −1.6918 | 5.1947 | 6.0344 | 6.0350 |
| (0.25, 0, 0.25) | −1.7805 | −1.7507 | −1.6920 | 5.0995 | 5.8695 | 5.9350 |
| (0.188, 0, 0.5) | −1.7720 | −1.7521 | −1.6922 | 5.0138 | 5.8734 | 5.9351 |
| (0.188, 0.083, −0.375) | −1.7676 | −1.7459 | −1.6923 | 5.0286 | 5.8837 | 5.9445 |
| (0.25, 0, 0.5) | −1.7941 | −1.7679 | −1.6933 | 5.1079 | 5.8676 | 5.9352 |
| (0.125, 0.083, 0.375) | −1.7481 | −1.7290 | −1.6935 | 4.9516 | 5.8883 | 5.9445 |
| (0.188, 0.083, 0.5) | −1.7715 | −1.7514 | −1.6938 | 5.0362 | 5.8833 | 5.9446 |
| (0.062, 0.25, −0.375) | −1.7488 | −1.7238 | −1.6940 | 5.0829 | 5.9699 | 6.0128 |
| (0.25, 0.167, 0.25) | −1.7850 | −1.7493 | −1.6947 | 5.1848 | 5.9082 | 5.9715 |
| (0.25, 0.167, 0) | −1.7689 | −1.7480 | −1.6948 | 5.1774 | 5.9110 | 5.9712 |
| (0, 0.25, 0.25) | −1.7353 | −1.7140 | −1.6950 | 5.0465 | 5.9702 | 6.0128 |
| (0.125, 0, 0.5) | −1.7502 | −1.7331 | −1.6954 | 4.9382 | 5.8783 | 5.9351 |
| (0.062, 0.083, 0.375) | −1.7311 | −1.7184 | −1.6965 | 4.9009 | 5.8917 | 5.9446 |
| (0.125, 0.083, 0.5) | −1.7500 | −1.7326 | −1.6967 | 4.9614 | 5.8885 | 5.9447 |
| (0, 0.083, 0.375) | −1.7220 | −1.7191 | −1.6968 | 4.8833 | 5.8926 | 5.9446 |
| (0.062, 0.25, 0.25) | −1.7367 | −1.7165 | −1.6971 | 5.0643 | 5.9687 | 6.0127 |
| (0.125, 0.333, 0) | −1.7518 | −1.7218 | −1.6972 | 5.2395 | 6.0161 | 6.0472 |
| (0.25, 0.167, 0.5) | −1.7931 | −1.7670 | −1.6986 | 5.1918 | 5.9054 | 5.9716 |
| (0.125, 0.167, 0.5) | −1.7492 | −1.7328 | −1.7003 | 5.0305 | 5.9180 | 5.9719 |
| (0.062, 0, 0.5) | −1.7319 | −1.7183 | −1.7019 | 4.8896 | 5.8818 | 5.9352 |
| (0, 0.333, 0.25) | −1.7454 | −1.7125 | −1.7020 | 5.2103 | 6.0344 | 6.0399 |
| (0.062, 0.083, 0.5) | −1.7321 | −1.7189 | −1.7021 | 4.9134 | 5.8921 | 5.9446 |
| (0, 0.167, 0.5) | −1.7273 | −1.7191 | −1.7028 | 4.9682 | 5.9234 | 5.9721 |
| (0.125, 0.333, −0.25) | −1.7446 | −1.7335 | −1.7030 | 5.2620 | 6.0134 | 6.0550 |
| (0.25, 0.167, −0.25) | −1.7755 | −1.7472 | −1.7044 | 5.1842 | 5.9084 | 5.9713 |
| (0, 0.333, 0.5) | −1.7544 | −1.7155 | −1.7048 | 5.2431 | 6.0359 | 6.0534 |
| (0, 0.083, 0.5) | −1.7205 | −1.7191 | −1.7048 | 4.8969 | 5.8932 | 5.9447 |
| (0.062, 0.167, 0.375) | −1.7285 | −1.7165 | −1.7048 | 4.9739 | 5.9215 | 5.9721 |
| (0.375, 0, 0.5) | −1.8148 | −1.7796 | −1.7049 | 5.3007 | 5.8567 | 5.9361 |
| (0, 0.167, 0.375) | −1.7207 | −1.7171 | −1.7049 | 4.9572 | 5.9226 | 5.9722 |
| (0.125, 0.333, 0.25) | −1.7524 | −1.7232 | −1.7057 | 5.2726 | 6.0155 | 6.0572 |
| (0.25, 0.333, 0.25) | −1.7849 | −1.7495 | −1.7067 | 5.4281 | 5.9967 | 6.0647 |
| (0, 0, 0.5) | −1.7209 | −1.7150 | −1.7071 | 4.8729 | 5.8830 | 5.9352 |
| (0.375, 0.167, 0.5) | −1.8149 | −1.7808 | −1.7072 | 5.3741 | 5.8933 | 5.9721 |
| (0, 0.5, 0.25) | −1.7573 | −1.7121 | −1.7073 | 5.6209 | 5.6373 | 6.1575 |
| (0, 0.5, 0) | −1.7602 | −1.7083 | −1.7083 | 5.5980 | 5.5980 | 6.1615 |
| (0.375, 0.167, 0.25) | −1.7925 | −1.7733 | −1.7094 | 5.3864 | 5.8977 | 5.9723 |
| (0.125, 0.333, 0.5) | −1.7579 | −1.7325 | −1.7102 | 5.2961 | 6.0128 | 6.0631 |
| (0, 0.5, 0.5) | −1.7802 | −1.7105 | −1.7105 | 5.6617 | 5.6619 | 6.1608 |
| (0.125, 0.5, 0.25) | −1.7551 | −1.7281 | −1.7111 | 5.6657 | 5.6849 | 6.1543 |
| (0.125, 0.5, 0) | −1.7723 | −1.7124 | −1.7124 | 5.6544 | 5.6545 | 6.1571 |
| (0.375, 0, 0.25) | −1.7970 | −1.7733 | −1.7125 | 5.3145 | 5.8601 | 5.9357 |
| (0.25, 0.333, 0.5) | −1.7846 | −1.7663 | −1.7128 | 5.4318 | 5.9866 | 6.0656 |
| (0.5, 0.167, 0.5) | −1.8171 | −1.7769 | −1.7142 | 5.4586 | 5.8880 | 5.9731 |
| (0.5, 0, 0.5) | −1.8184 | −1.7740 | −1.7144 | 5.3904 | 5.8522 | 5.9372 |
| (0.25, 0.333, 0) | −1.7692 | −1.7350 | −1.7159 | 5.4237 | 6.0048 | 6.0629 |
| (0.375, 0.333, 0.25) | −1.7835 | −1.7764 | −1.7173 | 5.5930 | 5.9831 | 6.0650 |
| (0.5, 0.167, 0.25) | −1.8052 | −1.7833 | −1.7173 | 5.4766 | 5.8929 | 5.9734 |
| (0.375, 0, 0) | −1.7821 | −1.7637 | −1.7214 | 5.3285 | 5.8634 | 5.9351 |
| (0.375, 0.333, 0.5) | −1.8005 | −1.7895 | −1.7214 | 5.5818 | 5.9717 | 6.0649 |
| (0.125, 0.5, 0.5) | −1.7820 | −1.7216 | −1.7216 | 5.6966 | 5.6966 | 6.1570 |
| (0.5, 0, 0.25) | −1.8138 | −1.7871 | −1.7219 | 5.4104 | 5.8554 | 5.9364 |
| (0.375, 0.167, −0.25) | −1.7945 | −1.7743 | −1.7220 | 5.3892 | 5.8979 | 5.9713 |
| (0.25, 0.5, 0.25) | −1.7673 | −1.7540 | −1.7228 | 5.7677 | 5.7964 | 6.1518 |
| (0.5, 0.333, 0.25) | −1.7967 | −1.7745 | −1.7244 | 5.6654 | 5.9782 | 6.0654 |
| (0.375, 0.167, 0) | −1.7797 | −1.7615 | −1.7264 | 5.4019 | 5.9019 | 5.9716 |
| (0.5, 0.167, −0.25) | −1.8141 | −1.7875 | −1.7270 | 5.4798 | 5.8921 | 5.9716 |
| (0.25, 0.5, 0) | −1.7870 | −1.7275 | −1.7275 | 5.7836 | 5.7838 | 6.1529 |
| (0.25, 0.333, −0.25) | −1.7655 | −1.7422 | −1.7278 | 5.4272 | 5.9940 | 6.0643 |
| (0.5, 0.333, 0.5) | −1.8040 | −1.7853 | −1.7280 | 5.6499 | 5.9673 | 6.0649 |
| (0.375, 0.333, 0) | −1.7769 | −1.7579 | −1.7367 | 5.6102 | 5.9916 | 6.0644 |
| (0.25, 0.5, 0.5) | −1.7955 | −1.7373 | −1.7373 | 5.7800 | 5.7801 | 6.1538 |
| (0.5, 0.167, 0) | −1.7915 | −1.7731 | −1.7378 | 5.4983 | 5.8966 | 5.9717 |
| (0.5, 0, 0) | −1.7864 | −1.7752 | −1.7382 | 5.4309 | 5.8589 | 5.9354 |
| (0.375, 0.333, −0.25) | −1.7870 | −1.7726 | −1.7394 | 5.5985 | 5.9803 | 6.0642 |
| (0.375, 0.5, 0.25) | −1.7871 | −1.7705 | −1.7402 | 5.8626 | 5.8889 | 6.1514 |
| (0.5, 0.333, 0) | −1.7966 | −1.7680 | −1.7426 | 5.6876 | 5.9850 | 6.0641 |
| (0.5, 0.333, −0.25) | −1.8019 | −1.7866 | −1.7431 | 5.6721 | 5.9740 | 6.0637 |
| (0.375, 0.5, 0) | −1.7929 | −1.7483 | −1.7483 | 5.8903 | 5.8905 | 6.1530 |
| (0.5, 0.5, 0.25) | −1.7855 | −1.7715 | −1.7528 | 5.9032 | 5.9144 | 6.1516 |
| (0.5, 0.5, 0) | −1.7977 | −1.7553 | −1.7553 | 5.9243 | 5.9249 | 6.1537 |
| (0.375, 0.5, 0.5) | −1.8003 | −1.7559 | −1.7559 | 5.8606 | 5.8610 | 6.1523 |
| (0.5, 0.5, 0.5) | −1.7942 | −1.7695 | −1.7695 | 5.8929 | 5.8929 | 6.1512 |

BoltzTraP2 returned −1.6542 eV for the valence band's top and 4.7708 eV for the conduction band's bottom. Their difference is a gap of 6.425 eV, against 6.377 eV in the run that relaxed the cell, which had rVV10 and other settings. The gap is left as it is, with no hybrid's correction.

A series can swing between its points, so 24 further k-points beside the edges were calculated and kept out of the fit:

| k | V1 calculated | V1 fitted | C1 calculated | C1 fitted |
| --- | --- | --- | --- | --- |
| (−0.009, −0.007, 0.007) | −1.6543 | −1.6543 | 4.7715 | 4.7715 |
| (−0.007, 0.019, −0.039) | −1.6547 | −1.6547 | 4.7737 | 4.7738 |
| (0.024, −0.047, −0.024) | −1.6556 | −1.6557 | 4.7833 | 4.7836 |
| (0.044, 0.038, −0.102) | −1.6586 | −1.6585 | 4.7968 | 4.7969 |
| (−0.009, −0.007, 0.257) | −1.6728 | −1.6727 | 4.8231 | 4.8231 |
| (−0.007, 0.019, 0.211) | −1.6678 | −1.6679 | 4.8101 | 4.8102 |
| (0.024, −0.047, 0.226) | −1.6686 | −1.6686 | 4.8224 | 4.8227 |
| (0.044, 0.038, 0.148) | −1.6630 | −1.6629 | 4.8078 | 4.8079 |
| (−0.009, −0.007, −0.493) | −1.7070 | −1.7069 | 4.8733 | 4.8734 |
| (−0.007, 0.019, 0.461) | −1.7049 | −1.7052 | 4.8728 | 4.8727 |
| (0.024, −0.047, 0.476) | −1.7028 | −1.7038 | 4.8822 | 4.8819 |
| (0.044, 0.038, 0.398) | −1.6963 | −1.6964 | 4.8767 | 4.8763 |
| (−0.009, 0.159, 0.007) | −1.6647 | −1.6647 | 4.8653 | 4.8649 |
| (−0.007, 0.185, −0.039) | −1.6672 | −1.6672 | 4.8975 | 4.8988 |
| (0.024, 0.12, −0.024) | −1.6600 | −1.6602 | 4.8272 | 4.8264 |
| (0.044, 0.205, −0.102) | −1.6715 | −1.6715 | 4.9402 | 4.9422 |
| (0.116, −0.007, 0.007) | −1.6613 | −1.6613 | 4.8513 | 4.8513 |
| (0.119, 0.019, −0.039) | −1.6621 | −1.6621 | 4.8566 | 4.8565 |
| (0.149, −0.047, −0.024) | −1.6664 | −1.6664 | 4.9077 | 4.9073 |
| (0.169, 0.038, −0.102) | −1.6718 | −1.6717 | 4.9436 | 4.9434 |
| (0.116, 0.159, 0.007) | −1.6717 | −1.6717 | 4.9415 | 4.9423 |
| (0.119, 0.185, −0.039) | −1.6752 | −1.6754 | 4.9757 | 4.9739 |
| (0.149, 0.12, −0.024) | −1.6716 | −1.6716 | 4.9491 | 4.9492 |
| (0.169, 0.205, −0.102) | −1.6871 | −1.6879 | 5.0777 | 5.0658 |

Over all the bands, weighted by how near each level is to its edge, the root mean square miss is 0.6 meV. The series doesn't overshoot the calculated edges.

#### Valleys and band edges

A valley is a minimum of a band's distance from the gap. Minima with a barrier of under 15 meV between them count as one valley, which is placed at a point of symmetry if it holds one, and its depth is that of its lowest point. These lie within 0.3 eV of their edge. Copies are those that symmetry makes, less any that are joined in that way, and more copies or bands hold more carriers at the same energy.

| Carriers | k | Depth (eV) | Copies | Bands |
| --- | --- | --- | --- | --- |
| holes | (0, 0, 0) | 0.000 | 1 | 1 |
| holes | (0, 0.5, 0) | 0.054 | 1 | 1 |
| holes | (0, 0, 0.5) | 0.064 | 1 | 1 |
| holes | (0, 0, 0) | 0.089 | 1 | 1 |
| holes | (0, 0.5, 0.5) | 0.153 | 1 | 2 |
| holes | (0, 0.5, 0.5) | 0.205 | 1 | 1 |
| holes | (0, 0.354, −0.25) | 0.237 | 2 | 1 |
| holes | (0, 0.5, 0.5) | 0.255 | 1 | 1 |
| holes | (0.5, 0.5, 0) | 0.286 | 1 | 1 |
| electrons | (0, 0, 0) | 0.000 | 1 | 1 |

The highest valence band is 0.12 eV wide among the calculated points, and the lowest conduction band 1.15 eV.

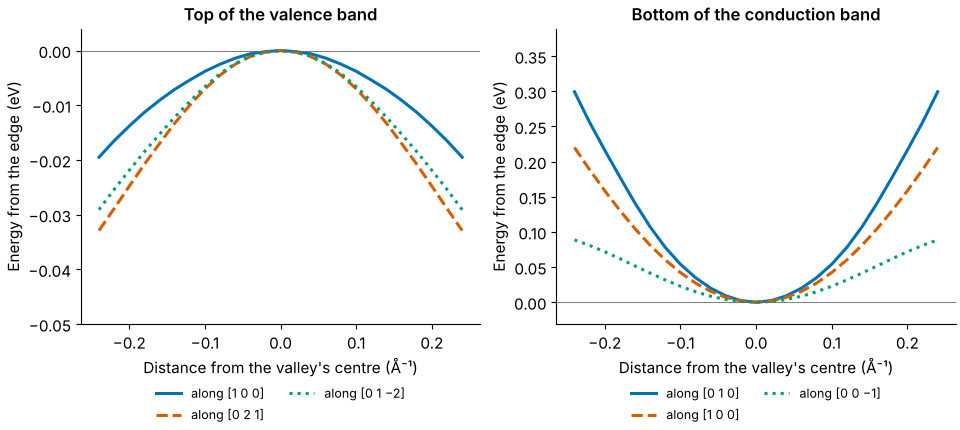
The interpolated bands of ordering F3-1 of SmMgScInF11 (F3) near each edge, in r²SCAN, along the three principal axes of that side's conductivity. Thick lines are the band at the edge, and thin ones any of the next three that come into view. The two panels have their own scales.

The band at the holes' edge, in eV from that edge, through k = (0, 0, 0):

| Distance (Å⁻¹) | Along [1 0 0] | Along [0 2 1] | Along [0 1 −2] |
| --- | --- | --- | --- |
| −0.24 | −0.0195 | −0.0329 | −0.0291 |
| −0.22 | −0.0165 | −0.0289 | −0.0254 |
| −0.20 | −0.0138 | −0.0248 | −0.0219 |
| −0.18 | −0.0113 | −0.0208 | −0.0185 |
| −0.16 | −0.0091 | −0.0170 | −0.0153 |
| −0.14 | −0.0071 | −0.0133 | −0.0122 |
| −0.12 | −0.0054 | −0.0100 | −0.0093 |
| −0.10 | −0.0038 | −0.0070 | −0.0066 |
| −0.08 | −0.0025 | −0.0045 | −0.0042 |
| −0.06 | −0.0014 | −0.0025 | −0.0024 |
| −0.04 | −0.0006 | −0.0011 | −0.0010 |
| −0.02 | −0.0002 | −0.0003 | −0.0003 |
| 0.00 | 0.0000 | 0.0000 | 0.0000 |
| 0.02 | −0.0002 | −0.0003 | −0.0003 |
| 0.04 | −0.0006 | −0.0011 | −0.0010 |
| 0.06 | −0.0014 | −0.0025 | −0.0024 |
| 0.08 | −0.0025 | −0.0045 | −0.0042 |
| 0.10 | −0.0038 | −0.0070 | −0.0066 |
| 0.12 | −0.0054 | −0.0100 | −0.0093 |
| 0.14 | −0.0071 | −0.0133 | −0.0122 |
| 0.16 | −0.0091 | −0.0170 | −0.0153 |
| 0.18 | −0.0113 | −0.0208 | −0.0185 |
| 0.20 | −0.0138 | −0.0248 | −0.0219 |
| 0.22 | −0.0165 | −0.0289 | −0.0254 |
| 0.24 | −0.0195 | −0.0329 | −0.0291 |

Its rise is its mean move away from the gap at ±0.04 Å⁻¹, and a parabola has m/mₑ = 3.81 eV Å² × k² over that rise. These masses are the fitted series' at this one point, and the next section's average over all the warm carriers. A rise that is smaller than the fit's miss of 0.6 meV gives only a rough one.

| Along | Rise (meV) | Mass (mₑ) |
| --- | --- | --- |
| [1 0 0] | 0.60 | 10 |
| [0 2 1] | 1.10 | 5.5 |
| [0 1 −2] | 1.00 | 6.1 |

The band at the electrons' edge, in eV from that edge, through k = (0, 0, 0):

| Distance (Å⁻¹) | Along [0 1 0] | Along [1 0 0] | Along [0 0 −1] |
| --- | --- | --- | --- |
| −0.24 | 0.2993 | 0.2200 | 0.0886 |
| −0.22 | 0.2558 | 0.1885 | 0.0808 |
| −0.20 | 0.2163 | 0.1586 | 0.0718 |
| −0.18 | 0.1780 | 0.1305 | 0.0619 |
| −0.16 | 0.1410 | 0.1046 | 0.0516 |
| −0.14 | 0.1072 | 0.0810 | 0.0414 |
| −0.12 | 0.0780 | 0.0602 | 0.0317 |
| −0.10 | 0.0540 | 0.0422 | 0.0227 |
| −0.08 | 0.0349 | 0.0272 | 0.0149 |
| −0.06 | 0.0200 | 0.0154 | 0.0085 |
| −0.04 | 0.0091 | 0.0069 | 0.0038 |
| −0.02 | 0.0023 | 0.0017 | 0.0010 |
| 0.00 | 0.0000 | 0.0000 | 0.0000 |
| 0.02 | 0.0023 | 0.0017 | 0.0010 |
| 0.04 | 0.0091 | 0.0069 | 0.0038 |
| 0.06 | 0.0200 | 0.0154 | 0.0085 |
| 0.08 | 0.0349 | 0.0272 | 0.0149 |
| 0.10 | 0.0540 | 0.0422 | 0.0227 |
| 0.12 | 0.0780 | 0.0602 | 0.0317 |
| 0.14 | 0.1072 | 0.0810 | 0.0414 |
| 0.16 | 0.1410 | 0.1046 | 0.0516 |
| 0.18 | 0.1780 | 0.1305 | 0.0619 |
| 0.20 | 0.2163 | 0.1586 | 0.0718 |
| 0.22 | 0.2558 | 0.1885 | 0.0808 |
| 0.24 | 0.2993 | 0.2200 | 0.0886 |

Its rises and masses are found in the same way.

| Along | Rise (meV) | Mass (mₑ) |
| --- | --- | --- |
| [0 1 0] | 9.10 | 0.67 |
| [1 0 0] | 6.90 | 0.88 |
| [0 0 −1] | 3.80 | 1.6 |

#### Effective masses

The mass that counts for conduction averages over every valley and band that the carriers occupy. With one time τ between collisions, σ = ne²τ/m, so the calculated σ/τ and n give the tensor 1/m without any knowledge of τ.

For holes at 300 K, BoltzTraP2 returned these densities and conductivities, with σ/τ in 10¹⁶ S/(m s):

| Fermi level into the band (eV) | Holes per cm³ | xx | xy | xz | yy | yz | zz |
| --- | --- | --- | --- | --- | --- | --- | --- |
| −0.290 | 1.44×10¹⁶ | 0.0016 | 0.0000 | 0.0002 | 0.0020 | 0.0000 | 0.0018 |
| −0.270 | 3.11×10¹⁶ | 0.0034 | 0.0000 | 0.0004 | 0.0042 | 0.0000 | 0.0039 |
| −0.250 | 6.75×10¹⁶ | 0.0073 | 0.0000 | 0.0008 | 0.0092 | 0.0000 | 0.0084 |
| −0.230 | 1.46×10¹⁷ | 0.0158 | 0.0000 | 0.0017 | 0.0199 | 0.0000 | 0.0183 |
| −0.210 | 3.17×10¹⁷ | 0.0342 | 0.0000 | 0.0036 | 0.0431 | 0.0000 | 0.0397 |
| −0.190 | 6.88×10¹⁷ | 0.0742 | 0.0000 | 0.0078 | 0.0934 | 0.0000 | 0.0859 |
| −0.170 | 1.49×10¹⁸ | 0.1608 | 0.0000 | 0.0168 | 0.2024 | 0.0000 | 0.1862 |
| −0.150 | 3.23×10¹⁸ | 0.3482 | 0.0000 | 0.0365 | 0.4385 | 0.0000 | 0.4033 |
| −0.130 | 6.99×10¹⁸ | 0.7533 | 0.0000 | 0.0789 | 0.9495 | 0.0000 | 0.8728 |
| −0.110 | 1.51×10¹⁹ | 1.6261 | 0.0000 | 0.1703 | 2.0531 | 0.0000 | 1.8852 |
| −0.090 | 3.27×10¹⁹ | 3.4933 | 0.0000 | 0.3663 | 4.4268 | 0.0000 | 4.0550 |
| −0.070 | 7.03×10¹⁹ | 7.4294 | 0.0000 | 0.7804 | 9.4877 | 0.0000 | 8.6472 |

Between those rows, the 1.0×10¹⁷ holes per cm³ of a net doping of 10¹⁷ have this σ/τ, in the same unit:

```
    0.010794     0.000000     0.001130
    0.000000     0.013587     0.000000
    0.001130     0.000000     0.012500
```

Dividing by ne²/mₑ = 0.2818, also in that unit, gives 1/m in 1/mₑ:

```
    0.03831     0.00000     0.00401
    0.00000     0.04821     0.00000
    0.00401     0.00000     0.04436
```

Its principal masses are 21 along [1 0 0], 22 along [0 2 1] and 28 along [0 −1 2]. The conductivity mass of grains side by side is their harmonic mean, 22.9 mₑ. The Fermi level lies 0.240 eV from the edge, inside the gap, where one parabolic band of free electrons would hold 2.35×10¹⁵ per cm³. The density-of-states mass is therefore (1.00×10¹⁷/2.35×10¹⁵)^(2/3) = 12.2 mₑ.

With four different tenths of the k-points left out of the fit, though never the two at the edges, the conductivity mass is 23.12, 23.27, 23.00 and 23.18. Its largest change, 0.35 mₑ, is taken as the error from the sampling.

For electrons at 300 K, BoltzTraP2 returned these densities and conductivities, with σ/τ in 10¹⁶ S/(m s):

| Fermi level into the band (eV) | Electrons per cm³ | xx | xy | xz | yy | yz | zz |
| --- | --- | --- | --- | --- | --- | --- | --- |
| −0.200 | 1.21×10¹⁶ | 0.0147 | 0.0000 | −0.0023 | 0.0352 | 0.0000 | 0.0479 |
| −0.180 | 2.63×10¹⁶ | 0.0318 | 0.0000 | −0.0051 | 0.0762 | 0.0000 | 0.1037 |
| −0.160 | 5.69×10¹⁶ | 0.0688 | 0.0000 | −0.0110 | 0.1651 | 0.0000 | 0.2248 |
| −0.140 | 1.23×10¹⁷ | 0.1490 | 0.0000 | −0.0238 | 0.3575 | 0.0000 | 0.4869 |
| −0.120 | 2.67×10¹⁷ | 0.3222 | 0.0000 | −0.0516 | 0.7736 | 0.0000 | 1.0536 |
| −0.100 | 5.76×10¹⁷ | 0.6952 | 0.0000 | −0.1115 | 1.6704 | 0.0000 | 2.2753 |
| −0.080 | 1.24×10¹⁸ | 1.4920 | 0.0000 | −0.2400 | 3.5914 | 0.0000 | 4.8931 |
| −0.060 | 2.64×10¹⁸ | 3.1666 | 0.0000 | −0.5127 | 7.6514 | 0.0000 | 10.4309 |
| −0.040 | 5.54×10¹⁸ | 6.5729 | 0.0000 | −1.0783 | 16.0081 | 0.0000 | 21.8495 |
| −0.020 | 1.12×10¹⁹ | 13.0911 | 0.0000 | −2.2046 | 32.3876 | 0.0000 | 44.3142 |
| 0.000 | 2.17×10¹⁹ | 24.3651 | 0.0000 | −4.3071 | 62.0604 | 0.0000 | 85.3089 |
| +0.020 | 3.90×10¹⁹ | 41.2858 | 0.0000 | −7.9154 | 110.4780 | 0.0000 | 153.0770 |
| +0.040 | 6.48×10¹⁹ | 62.7482 | 0.0000 | −13.5882 | 181.1960 | 0.0000 | 254.0890 |

Between those rows, the 1.0×10¹⁷ electrons per cm³ of a net doping of 10¹⁷ have this σ/τ, in the same unit:

```
    0.1209     0.0000    -0.0193
    0.0000     0.2900     0.0000
   -0.0193     0.0000     0.3950
```

Dividing by ne²/mₑ = 0.2818, also in that unit, gives 1/m in 1/mₑ:

```
    0.429     0.000    -0.069
    0.000     1.029     0.000
   -0.069     0.000     1.402
```

Its principal masses are 0.71 along [0 1 0], 0.97 along [1 0 0] and 2.4 along [0 0 1]. The conductivity mass of grains side by side is their harmonic mean, 1.05 mₑ. The Fermi level lies 0.145 eV from the edge, inside the gap, where one parabolic band of free electrons would hold 9.04×10¹⁶ per cm³. The density-of-states mass is therefore (1.00×10¹⁷/9.04×10¹⁶)^(2/3) = 1.07 mₑ.

With four different tenths of the k-points left out of the fit, though never the two at the edges, the conductivity mass is 1.049, 1.050, 1.050 and 1.050. Its largest change, 0.0014 mₑ, is taken as the error from the sampling. BoltzTraP2's four fits and sums, for both carriers, took 27 s on 4 CPUs (AMD EPYC).

Hotter carriers reach further from the edge, where a band is no longer a parabola and other valleys begin:

| Carriers | T (K) | Lightest | Middle | Heaviest | Conductivity mass | Density-of-states mass |
| --- | --- | --- | --- | --- | --- | --- |
| holes | 300 | 20.7 | 21.6 | 27.5 | 22.9 | 12.2 |
| holes | 600 | over 30 | over 30 | over 30 | over 30 | 14.5 |
| holes | 900 | over 30 | over 30 | over 30 | over 30 | 14.8 |
| electrons | 300 | 0.711 | 0.972 | 2.36 | 1.05 | 1.07 |
| electrons | 600 | 0.730 | 1.07 | 4.08 | 1.18 | 1.15 |
| electrons | 900 | 0.746 | 1.17 | 6.41 | 1.27 | 1.17 |

#### The undoped crystal

A band holds carriers as N = 2(m kT/2πħ²)^(3/2) levels at its edge would, with m the density-of-states mass above. Heat then excites nᵢ = √(N_c N_v) exp(−E_g/2kT) of each kind. The gap is 6.425 eV, as these bands have it, with no hybrid's correction, which may make nᵢ too high, and is kept at its value for atoms at rest.

| T (K) | N_c (per cm³) | N_v (per cm³) | E_g/2kT | nᵢ (per cm³) | Fermi level above the valence top (eV) |
| --- | --- | --- | --- | --- | --- |
| 300 | 2.78×10¹⁹ | 1.07×10²¹ | 124.27 | 1.86×10⁻³⁴ | 3.260 |
| 600 | 8.71×10¹⁹ | 3.91×10²¹ | 62.13 | 6.05×10⁻⁷ | 3.311 |
| 900 | 1.65×10²⁰ | 7.42×10²¹ | 41.42 | 1140 | 3.360 |

#### The Hall effect

With one kind of carrier alone, a Hall measurement gives n/r in place of the carriers' density n. With one time between collisions, the factor r is 1 for a single parabolic band, and departs from it where bands are warped or where light and heavy carriers conduct together. The sums were taken on a mesh of 99×63×49. For each carrier, S is the sum of v²(−∂f/∂E) along an axis, in 1/mₑ, and A is that of the slopes times the band's curvature in the plane of two axes, in 1/mₑ². For a field along axis 3, r₃ = A₁₂/(S₁S₂), and likewise for the others. None is given where the carriers would have to move along an axis with a mass over 3, since they would hop. A time that changes with energy would raise r. The fit and these sums took 34 s on 16 CPUs (AMD EPYC).

For electrons, axes 1, 2 and 3 lie along [0 1 0], [1 0 0] and [0 0 1].

| T (K) | Per cm³ | S₁ | S₂ | S₃ | A₂₃ | A₁₃ | A₁₂ | r₁ | r₂ | r₃ |
| --- | --- | --- | --- | --- | --- | --- | --- | --- | --- | --- |
| 300 | 10¹⁷ | 1.406 | 1.029 | 0.4240 | 0.4530 | 0.6012 | 1.449 | 1.04 | 1.01 | 1.00 |
| 300 | 10¹⁹ | 1.404 | 1.023 | 0.4101 | 0.4369 | 0.5807 | 1.438 | 1.04 | 1.01 | 1.00 |
| 300 | 10²⁰ | 1.394 | 0.9750 | 0.2976 | 0.3133 | 0.4223 | 1.362 | 1.08 | 1.02 | 1.00 |
| 600 | 10¹⁷ | 1.369 | 0.9339 | 0.2448 | 0.2606 | 0.3477 | 1.285 | 1.14 | 1.04 | 1.00 |
| 600 | 10¹⁹ | 1.368 | 0.9305 | 0.2384 | 0.2538 | 0.3386 | 1.279 | 1.14 | 1.04 | 1.00 |
| 600 | 10²⁰ | 1.356 | 0.9015 | 0.1874 | 0.1997 | 0.2666 | 1.229 | 1.18 | 1.05 | 1.01 |
| 900 | 10¹⁷ | 1.340 | 0.8569 | 0.1560 | 0.1670 | 0.2230 | 1.157 | 1.25 | 1.07 | 1.01 |
| 900 | 10¹⁹ | 1.339 | 0.8546 | 0.1529 | 0.1637 | 0.2185 | 1.153 | 1.25 | 1.07 | 1.01 |
| 900 | 10²⁰ | 1.331 | 0.8337 | 0.1269 | 0.1364 | 0.1821 | 1.118 | 1.29 | 1.08 | 1.01 |

### Ordering F3-4

#### The bands

The cell, in Å, is the one relaxed in r²SCAN+rVV10, with 60 atoms. Tensors below are in its Cartesian frame, directions in square brackets are the nearest short multiples of its vectors, within 8°, and k-points are fractions of its reciprocal vectors.

```
    9.2677    -0.0001     0.0439
   -3.3723     8.6478    -0.0430
   -3.5587    -3.8969    10.0535
```

The density was found in r²SCAN without spin–orbit coupling, in VASP, with plane waves to 500 eV on a 4×3×3 mesh. rVV10, which serves the forces, is left out.

VASP printed these iterations, with the energy, its change and the residuals:

```
       N       E                     dE             d eps       ncg     rms          rms(c)
DAV:   1    -0.646544388736E+03   -0.64654E+03   -0.95435E+00 19640   0.190E+01    0.314E+00
DAV:   2    -0.646484974330E+03    0.59414E-01   -0.10916E+00 20960   0.951E+00    0.188E+00
DAV:   3    -0.646473813077E+03    0.11161E-01   -0.21694E-01 21416   0.354E+00    0.117E+00
DAV:   4    -0.646476100416E+03   -0.22873E-02   -0.40652E-02 21424   0.210E+00    0.977E-01
DAV:   5    -0.646476493318E+03   -0.39290E-03   -0.81499E-03 21584   0.779E-01    0.230E-01
DAV:   6    -0.646476170745E+03    0.32257E-03   -0.30816E-03 15264   0.654E-01    0.194E-01
DAV:   7    -0.646476134611E+03    0.36134E-04   -0.74400E-04 11432   0.233E-01    0.511E-02
DAV:   8    -0.646476106177E+03    0.28433E-04   -0.17632E-04  8816   0.223E-01    0.294E-02
DAV:   9    -0.646476114059E+03   -0.78813E-05   -0.11683E-04  8816   0.163E-01
   1 F= -.64647611E+03 E0= -.64647611E+03  d E =-.387219E-15
```

Transport needs the bands' slopes within a few kT of each edge, which a uniform mesh smooths over where a valley is narrow. So the levels were found on a 6×6×4 mesh, and its spacing was then halved, up to three times, wherever a band bends sharply near an edge. That gave 129 distinct k-points, 76 of them on the uniform mesh. 67 valence and 6 conduction bands come within 1.2 eV of the edges, and BoltzTraP2 fitted each by a Fourier series that reaches 89 Å in real space. The density, the levels and the fit took 16491 s on 16 CPUs (AMD EPYC).

These are the levels in eV that VASP returned at those k-points, beginning with the nearest to either edge. V1 is the highest valence level and C1 the lowest conduction level.

| k | V3 | V2 | V1 | C1 | C2 | C3 |
| --- | --- | --- | --- | --- | --- | --- |
| (0, 0.5, 0.5) | −1.7270 | −1.7135 | −1.6618 | 5.3101 | 5.3599 | 5.8973 |
| (0, 0, 0) | −1.7321 | −1.6936 | −1.6623 | 4.8095 | 5.8748 | 5.8842 |
| (0.083, −0.083, 0) | −1.7319 | −1.6930 | −1.6632 | 4.8315 | 5.8638 | 5.8850 |
| (0.083, 0, 0) | −1.7297 | −1.6946 | −1.6640 | 4.8268 | 5.8714 | 5.8793 |
| (0, 0.083, 0) | −1.7294 | −1.6951 | −1.6645 | 4.8277 | 5.8589 | 5.8860 |
| (0.083, 0, −0.125) | −1.7269 | −1.6964 | −1.6647 | 4.8319 | 5.8712 | 5.8806 |
| (0.167, −0.083, 0) | −1.7297 | −1.6925 | −1.6655 | 4.8687 | 5.8501 | 5.8806 |
| (0.167, −0.083, −0.125) | −1.7249 | −1.6960 | −1.6656 | 4.8713 | 5.8532 | 5.8797 |
| (0, 0, 0.125) | −1.7336 | −1.6960 | −1.6657 | 4.8278 | 5.8750 | 5.8844 |
| (0.083, −0.083, −0.125) | −1.7289 | −1.6974 | −1.6657 | 4.8473 | 5.8656 | 5.8844 |
| (0, 0.083, −0.125) | −1.7284 | −1.6943 | −1.6660 | 4.8351 | 5.8586 | 5.8871 |
| (0.167, −0.167, 0) | −1.7272 | −1.6910 | −1.6664 | 4.8947 | 5.8011 | 5.8889 |
| (0.083, −0.167, 0) | −1.7268 | −1.6934 | −1.6667 | 4.8716 | 5.8109 | 5.8897 |
| (0.167, 0.5, 0.25) | −1.7223 | −1.6954 | −1.6668 | 5.2623 | 5.4124 | 5.8923 |
| (0.167, 0, −0.125) | −1.7241 | −1.6972 | −1.6670 | 4.8688 | 5.8544 | 5.8762 |
| (0.167, 0.333, 0.5) | −1.7282 | −1.7145 | −1.6674 | 5.1747 | 5.5462 | 5.8942 |
| (0.083, 0.083, −0.125) | −1.7252 | −1.6976 | −1.6674 | 4.8519 | 5.8440 | 5.8842 |
| (0.083, −0.083, 0.125) | −1.7340 | −1.6931 | −1.6674 | 4.8517 | 5.8646 | 5.8852 |
| (0.083, 0.083, 0) | −1.7261 | −1.6992 | −1.6685 | 4.8574 | 5.8429 | 5.8833 |
| (0.167, 0, 0) | −1.7261 | −1.6973 | −1.6686 | 4.8763 | 5.8510 | 5.8765 |
| (0.25, −0.083, −0.125) | −1.7242 | −1.6936 | −1.6693 | 4.9247 | 5.8142 | 5.8754 |
| (0.167, 0.5, 0.5) | −1.7263 | −1.7080 | −1.6695 | 5.3183 | 5.4016 | 5.8941 |
| (0, 0.083, 0.125) | −1.7287 | −1.6997 | −1.6696 | 4.8554 | 5.8588 | 5.8859 |
| (0.333, 0.333, 0.25) | −1.7221 | −1.6994 | −1.6697 | 5.2572 | 5.4967 | 5.8837 |
| (0, 0.167, −0.125) | −1.7245 | −1.6942 | −1.6699 | 4.8774 | 5.8022 | 5.8892 |
| (0.083, 0, 0.125) | −1.7302 | −1.6980 | −1.6699 | 4.8564 | 5.8698 | 5.8805 |
| (0, 0.167, 0) | −1.7253 | −1.6976 | −1.6702 | 4.8807 | 5.8023 | 5.8881 |
| (0.167, 0.333, 0.25) | −1.7295 | −1.7062 | −1.6702 | 5.1992 | 5.5172 | 5.8906 |
| (0.083, −0.167, −0.125) | −1.7251 | −1.6993 | −1.6703 | 4.8967 | 5.8129 | 5.8888 |
| (0.167, 0.083, −0.125) | −1.7240 | −1.7019 | −1.6709 | 4.9000 | 5.8216 | 5.8804 |
| (0.25, −0.083, 0) | −1.7262 | −1.6927 | −1.6710 | 4.9337 | 5.8096 | 5.8760 |
| (0, 0.333, 0.5) | −1.7253 | −1.7116 | −1.6715 | 5.1253 | 5.5788 | 5.8953 |
| (0.167, 0, −0.25) | −1.7204 | −1.7015 | −1.6715 | 4.8937 | 5.8544 | 5.8782 |
| (0.167, −0.083, −0.25) | −1.7225 | −1.7027 | −1.6715 | 4.9059 | 5.8585 | 5.8777 |
| (0.167, −0.083, 0.125) | −1.7298 | −1.6949 | −1.6717 | 4.8991 | 5.8510 | 5.8803 |
| (0, 0.5, 0.25) | −1.7304 | −1.7035 | −1.6718 | 5.2818 | 5.3851 | 5.8935 |
| (0.083, 0, −0.25) | −1.7257 | −1.7013 | −1.6719 | 4.8692 | 5.8691 | 5.8833 |
| (0.25, 0, −0.125) | −1.7237 | −1.6975 | −1.6719 | 4.9334 | 5.8178 | 5.8720 |
| (0.083, 0.167, −0.125) | −1.7245 | −1.7005 | −1.6724 | 4.9059 | 5.7849 | 5.8870 |
| (0.083, 0.083, −0.25) | −1.7219 | −1.6997 | −1.6725 | 4.8792 | 5.8417 | 5.8867 |
| (0.333, 0.5, 0.25) | −1.7216 | −1.6904 | −1.6728 | 5.2892 | 5.4558 | 5.8865 |
| (0.25, −0.083, −0.25) | −1.7193 | −1.6994 | −1.6729 | 4.9466 | 5.8217 | 5.8731 |
| (0.083, −0.25, 0) | −1.7213 | −1.6929 | −1.6732 | 4.9441 | 5.7217 | 5.8901 |
| (0.167, 0.083, −0.25) | −1.7213 | −1.7025 | −1.6734 | 4.9144 | 5.8211 | 5.8825 |
| (0.083, −0.083, −0.25) | −1.7299 | −1.7038 | −1.6737 | 4.8920 | 5.8682 | 5.8830 |
| (0, 0.333, −0.25) | −1.7237 | −1.6941 | −1.6738 | 5.0609 | 5.5991 | 5.8938 |
| (0.167, −0.167, −0.25) | −1.7241 | −1.7036 | −1.6739 | 4.9493 | 5.8116 | 5.8839 |
| (0.167, 0.083, 0) | −1.7225 | −1.7051 | −1.6739 | 4.9156 | 5.8164 | 5.8802 |
| (0, 0.083, −0.25) | −1.7264 | −1.6975 | −1.6740 | 4.8742 | 5.8572 | 5.8886 |
| (0.333, −0.167, 0) | −1.7257 | −1.6878 | −1.6747 | 5.0206 | 5.7205 | 5.8743 |
| (0.25, 0, −0.25) | −1.7205 | −1.7002 | −1.6747 | 4.9453 | 5.8227 | 5.8716 |
| (0.25, 0, 0) | −1.7221 | −1.7003 | −1.6748 | 4.9500 | 5.8105 | 5.8728 |
| (0, 0, 0.25) | −1.7353 | −1.7018 | −1.6751 | 4.8744 | 5.8746 | 5.8846 |
| (0.083, 0.167, 0) | −1.7235 | −1.7043 | −1.6752 | 4.9197 | 5.7817 | 5.8862 |
| (0, 0.25, −0.125) | −1.7221 | −1.6929 | −1.6753 | 4.9520 | 5.7110 | 5.8907 |
| (0, 0.167, −0.25) | −1.7216 | −1.6943 | −1.6754 | 4.9063 | 5.7997 | 5.8910 |
| (0.333, −0.333, 0) | −1.7219 | −1.6825 | −1.6754 | 5.1053 | 5.6034 | 5.8809 |
| (0.083, 0.083, 0.125) | −1.7241 | −1.7041 | −1.6754 | 4.8931 | 5.8389 | 5.8843 |
| (0.167, 0.167, −0.25) | −1.7224 | −1.7063 | −1.6755 | 4.9666 | 5.7611 | 5.8860 |
| (0, 0.167, 0.125) | −1.7227 | −1.7032 | −1.6758 | 4.9145 | 5.8000 | 5.8882 |
| (0.167, 0, 0.125) | −1.7232 | −1.7029 | −1.6761 | 4.9127 | 5.8467 | 5.8785 |
| (0.333, 0.167, 0.25) | −1.7285 | −1.7056 | −1.6762 | 5.1459 | 5.6474 | 5.8747 |
| (0.167, −0.333, 0) | −1.7190 | −1.6871 | −1.6764 | 5.0399 | 5.6242 | 5.8885 |
| (0.083, −0.083, 0.25) | −1.7321 | −1.6983 | −1.6767 | 4.8987 | 5.8662 | 5.8847 |
| (0.167, −0.333, 0.25) | −1.7206 | −1.6850 | −1.6768 | 5.0697 | 5.6204 | 5.8904 |
| (0.5, 0.5, 0) | −1.7247 | −1.6809 | −1.6768 | 5.2751 | 5.4680 | 5.8803 |
| (0.083, −0.25, −0.125) | −1.7187 | −1.7011 | −1.6768 | 4.9752 | 5.7222 | 5.8893 |
| (0.333, −0.167, −0.25) | −1.7207 | −1.6943 | −1.6769 | 5.0293 | 5.7343 | 5.8723 |
| (0.333, 0.5, 0) | −1.7247 | −1.6835 | −1.6770 | 5.2615 | 5.4596 | 5.8844 |
| (0.5, 0.333, 0) | −1.7260 | −1.6834 | −1.6776 | 5.2198 | 5.5388 | 5.8752 |
| (0, 0.25, 0) | −1.7213 | −1.6988 | −1.6778 | 4.9636 | 5.7096 | 5.8895 |
| (0.167, −0.167, 0.25) | −1.7273 | −1.6945 | −1.6783 | 4.9618 | 5.8060 | 5.8860 |
| (0.333, −0.333, −0.25) | −1.7176 | −1.6949 | −1.6787 | 5.1477 | 5.6227 | 5.8787 |
| (0.5, 0.333, 0.25) | −1.7228 | −1.6907 | −1.6787 | 5.2248 | 5.5544 | 5.8752 |
| (0.167, 0.167, 0.5) | −1.7228 | −1.7156 | −1.6788 | 5.0299 | 5.7381 | 5.8897 |
| (0.333, 0.333, 0.5) | −1.7273 | −1.7089 | −1.6788 | 5.2583 | 5.5447 | 5.8858 |
| (0, 0.083, 0.25) | −1.7274 | −1.7060 | −1.6791 | 4.9052 | 5.8567 | 5.8864 |
| (0.333, 0.167, 0.5) | −1.7263 | −1.7161 | −1.6795 | 5.1238 | 5.6795 | 5.8752 |
| (0.333, −0.333, 0.25) | −1.7238 | −1.6879 | −1.6797 | 5.1660 | 5.6121 | 5.8792 |
| (0, 0.333, 0.25) | −1.7209 | −1.7148 | −1.6799 | 5.1345 | 5.5766 | 5.8910 |
| (0.5, 0.167, 0.25) | −1.7245 | −1.6941 | −1.6800 | 5.1448 | 5.6343 | 5.8647 |
| (0.167, 0.083, −0.375) | −1.7201 | −1.7053 | −1.6800 | 4.9517 | 5.8142 | 5.8854 |
| (0.083, 0, 0.25) | −1.7273 | −1.7052 | −1.6802 | 4.9067 | 5.8662 | 5.8831 |
| (0.333, 0, −0.25) | −1.7226 | −1.6977 | −1.6803 | 5.0155 | 5.7675 | 5.8647 |
| (0.167, 0.167, 0) | −1.7216 | −1.7121 | −1.6804 | 4.9818 | 5.7515 | 5.8835 |
| (0.333, 0.333, 0) | −1.7351 | −1.6891 | −1.6805 | 5.2578 | 5.5045 | 5.8814 |
| (0.5, 0.5, 0.25) | −1.7208 | −1.6891 | −1.6806 | 5.3209 | 5.4864 | 5.8811 |
| (0.167, 0.333, −0.25) | −1.7236 | −1.7062 | −1.6807 | 5.1452 | 5.5746 | 5.8913 |
| (0.167, 0, −0.375) | −1.7206 | −1.7061 | −1.6808 | 4.9390 | 5.8496 | 5.8819 |
| (0.333, 0, 0) | −1.7225 | −1.7018 | −1.6809 | 5.0345 | 5.7496 | 5.8665 |
| (0.25, −0.083, −0.375) | −1.7183 | −1.7064 | −1.6809 | 4.9887 | 5.8274 | 5.8706 |
| (0.167, −0.333, −0.25) | −1.7131 | −1.7067 | −1.6811 | 5.1110 | 5.6283 | 5.8860 |
| (0.25, 0, −0.375) | −1.7189 | −1.7049 | −1.6811 | 4.9798 | 5.8212 | 5.8732 |
| (0.5, 0.167, 0) | −1.7299 | −1.6925 | −1.6812 | 5.1595 | 5.6278 | 5.8643 |
| (0.167, −0.333, 0.5) | −1.7205 | −1.7008 | −1.6819 | 5.1457 | 5.6221 | 5.8868 |
| (0.333, 0.5, 0.5) | −1.7175 | −1.7013 | −1.6821 | 5.3510 | 5.4724 | 5.8861 |
| (0.333, −0.333, 0.5) | −1.7174 | −1.7040 | −1.6823 | 5.2140 | 5.6322 | 5.8752 |
| (0.167, 0.167, 0.25) | −1.7240 | −1.7183 | −1.6826 | 5.0472 | 5.7273 | 5.8867 |
| (0.167, 0.5, 0) | −1.7281 | −1.6909 | −1.6826 | 5.2575 | 5.4229 | 5.8887 |
| (0.333, 0.5, −0.25) | −1.7155 | −1.7007 | −1.6828 | 5.3183 | 5.4780 | 5.8844 |
| (0.083, 0, −0.375) | −1.7268 | −1.7068 | −1.6829 | 4.9205 | 5.8648 | 5.8855 |
| (0.5, 0.5, 0.5) | −1.7162 | −1.7011 | −1.6835 | 5.3713 | 5.5062 | 5.8807 |
| (0.167, 0.5, −0.25) | −1.7170 | −1.7062 | −1.6838 | 5.3063 | 5.4203 | 5.8900 |
| (0.083, −0.083, −0.375) | −1.7311 | −1.7110 | −1.6838 | 4.9425 | 5.8686 | 5.8813 |
| (0, 0.167, 0.25) | −1.7223 | −1.7078 | −1.6839 | 4.9623 | 5.7945 | 5.8889 |
| (0.5, 0, 0) | −1.7315 | −1.7043 | −1.6839 | 5.1393 | 5.6614 | 5.8589 |
| (0.333, 0.167, 0) | −1.7297 | −1.7038 | −1.6841 | 5.1269 | 5.6649 | 5.8725 |
| (0, 0.333, 0) | −1.7208 | −1.6981 | −1.6848 | 5.0690 | 5.5970 | 5.8901 |
| (0, 0.083, −0.375) | −1.7253 | −1.7029 | −1.6851 | 4.9256 | 5.8536 | 5.8888 |
| (0, 0, 0.375) | −1.7320 | −1.7099 | −1.6858 | 4.9250 | 5.8726 | 5.8838 |
| (0.333, 0.167, −0.25) | −1.7250 | −1.7085 | −1.6863 | 5.1050 | 5.6991 | 5.8732 |
| (0.167, −0.167, 0.5) | −1.7217 | −1.7151 | −1.6864 | 5.0239 | 5.8148 | 5.8781 |
| (0.167, 0.333, 0) | −1.7279 | −1.7016 | −1.6865 | 5.1676 | 5.5461 | 5.8877 |
| (0.167, 0, 0.25) | −1.7209 | −1.7098 | −1.6866 | 4.9597 | 5.8420 | 5.8813 |
| (0.333, −0.167, 0.25) | −1.7288 | −1.7041 | −1.6867 | 5.0936 | 5.7343 | 5.8679 |
| (0.333, 0, 0.5) | −1.7208 | −1.7115 | −1.6876 | 5.0672 | 5.7638 | 5.8643 |
| (0.5, 0.333, −0.25) | −1.7223 | −1.6947 | −1.6881 | 5.2721 | 5.5683 | 5.8741 |
| (0.333, 0, 0.25) | −1.7256 | −1.7149 | −1.6883 | 5.0881 | 5.7455 | 5.8659 |
| (0.5, 0, 0.25) | −1.7287 | −1.6982 | −1.6885 | 5.1343 | 5.6757 | 5.8576 |
| (0, 0.5, 0) | −1.7277 | −1.6988 | −1.6886 | 5.2700 | 5.3921 | 5.8901 |
| (0, 0, 0.5) | −1.7260 | −1.7171 | −1.6904 | 4.9475 | 5.8711 | 5.8826 |
| (0.333, −0.167, 0.5) | −1.7186 | −1.7090 | −1.6905 | 5.1033 | 5.7505 | 5.8653 |
| (0.167, 0, 0.5) | −1.7269 | −1.7070 | −1.6911 | 4.9797 | 5.8428 | 5.8842 |
| (0.5, 0.333, 0.5) | −1.7154 | −1.6997 | −1.6915 | 5.2767 | 5.5871 | 5.8733 |
| (0, 0.167, 0.5) | −1.7245 | −1.7005 | −1.6924 | 4.9921 | 5.7885 | 5.8913 |
| (0.5, 0.167, 0.5) | −1.7229 | −1.7044 | −1.6927 | 5.1711 | 5.6628 | 5.8611 |
| (0.333, 0.333, −0.25) | −1.7118 | −1.7060 | −1.6933 | 5.2582 | 5.5543 | 5.8835 |
| (0.5, 0.167, −0.25) | −1.7187 | −1.7097 | −1.6939 | 5.1855 | 5.6581 | 5.8611 |
| (0.5, 0, 0.5) | −1.7236 | −1.7049 | −1.6941 | 5.1310 | 5.6860 | 5.8550 |

BoltzTraP2 returned −1.6618 eV for the valence band's top and 4.8095 eV for the conduction band's bottom. Their difference is a gap of 6.471 eV, against 6.425 eV in the run that relaxed the cell, which had rVV10 and other settings. The gap is left as it is, with no hybrid's correction.

A series can swing between its points, so 36 further k-points beside the edges were calculated and kept out of the fit:

| k | V1 calculated | V1 fitted | C1 calculated | C1 fitted |
| --- | --- | --- | --- | --- |
| (−0.012, −0.007, 0.007) | −1.6623 | −1.6624 | 4.8101 | 4.8101 |
| (−0.009, 0.019, −0.039) | −1.6627 | −1.6626 | 4.8118 | 4.8118 |
| (0.032, −0.047, −0.024) | −1.6627 | −1.6627 | 4.8159 | 4.8159 |
| (0.059, 0.038, −0.102) | −1.6645 | −1.6645 | 4.8268 | 4.8267 |
| (−0.012, −0.007, 0.257) | −1.6749 | −1.6750 | 4.8738 | 4.8738 |
| (−0.009, 0.019, 0.211) | −1.6720 | −1.6720 | 4.8601 | 4.8602 |
| (0.032, −0.047, 0.226) | −1.6733 | −1.6732 | 4.8678 | 4.8676 |
| (0.059, 0.038, 0.148) | −1.6721 | −1.6721 | 4.8649 | 4.8649 |
| (−0.012, 0.159, 0.007) | −1.6692 | −1.6692 | 4.8729 | 4.8727 |
| (−0.009, 0.185, −0.039) | −1.6705 | −1.6706 | 4.8895 | 4.8899 |
| (0.032, 0.12, −0.024) | −1.6677 | −1.6677 | 4.8529 | 4.8528 |
| (0.059, 0.205, −0.102) | −1.6744 | −1.6745 | 4.9282 | 4.9281 |
| (−0.012, 0.493, −0.493) | −1.6618 | −1.6619 | 5.3067 | 5.3090 |
| (−0.009, −0.481, 0.461) | −1.6620 | −1.6622 | 5.2943 | 5.3036 |
| (0.032, 0.453, 0.476) | −1.6621 | −1.6621 | 5.2759 | 5.2908 |
| (0.059, −0.462, 0.398) | −1.6635 | −1.6638 | 5.2484 | 5.2714 |
| (0.155, −0.007, 0.007) | −1.6677 | −1.6677 | 4.8670 | 4.8671 |
| (0.158, 0.019, −0.039) | −1.6679 | −1.6678 | 4.8696 | 4.8696 |
| (0.199, −0.047, −0.024) | −1.6679 | −1.6678 | 4.8879 | 4.8879 |
| (0.226, 0.038, −0.102) | −1.6720 | −1.6721 | 4.9262 | 4.9262 |
| (0.155, −0.007, −0.243) | −1.6708 | −1.6708 | 4.8860 | 4.8860 |
| (0.158, 0.019, −0.289) | −1.6742 | −1.6742 | 4.9041 | 4.9040 |
| (0.199, −0.047, −0.274) | −1.6731 | −1.6730 | 4.9189 | 4.9189 |
| (0.226, 0.038, −0.352) | −1.6792 | −1.6793 | 4.9629 | 4.9630 |
| (0.155, 0.326, −0.493) | −1.6675 | −1.6676 | 5.1600 | 5.1591 |
| (0.158, 0.352, 0.461) | −1.6657 | −1.6656 | 5.1982 | 5.2008 |
| (0.199, 0.286, 0.476) | −1.6695 | −1.6690 | 5.1456 | 5.1410 |
| (0.226, 0.371, 0.398) | −1.6664 | −1.6658 | 5.2555 | 5.2539 |
| (0.155, 0.493, 0.257) | −1.6664 | −1.6662 | 5.2721 | 5.2670 |
| (0.158, −0.481, 0.211) | −1.6689 | −1.6690 | 5.2323 | 5.2416 |
| (0.199, 0.453, 0.226) | −1.6673 | −1.6671 | 5.3038 | 5.2766 |
| (0.226, −0.462, 0.148) | −1.6723 | −1.6724 | 5.2059 | 5.2180 |
| (0.155, −0.174, 0.007) | −1.6666 | −1.6666 | 4.8937 | 4.8935 |
| (0.158, −0.148, −0.039) | −1.6655 | −1.6654 | 4.8817 | 4.8820 |
| (0.199, −0.214, −0.024) | −1.6683 | −1.6689 | 4.9379 | 4.9353 |
| (0.226, −0.129, −0.102) | −1.6674 | −1.6675 | 4.9146 | 4.9143 |

Over all the bands, weighted by how near each level is to its edge, the root mean square miss is 0.9 meV. The series doesn't overshoot the calculated edges.

#### Valleys and band edges

A valley is a minimum of a band's distance from the gap. Minima with a barrier of under 15 meV between them count as one valley, which is placed at a point of symmetry if it holds one, and its depth is that of its lowest point. These lie within 0.3 eV of their edge. Copies are those that symmetry makes, less any that are joined in that way, and more copies or bands hold more carriers at the same energy.

| Carriers | k | Depth (eV) | Copies | Bands |
| --- | --- | --- | --- | --- |
| holes | (0, 0.5, 0.5) | 0.000 | 1 | 1 |
| holes | (0.5, 0.5, 0) | 0.019 | 1 | 1 |
| holes | (0.5, 0.5, 0.5) | 0.049 | 1 | 1 |
| holes | (0.5, 0, 0.5) | 0.079 | 1 | 1 |
| holes | (0, 0.5, 0) | 0.100 | 1 | 1 |
| holes | (0, 0, 0.5) | 0.107 | 1 | 1 |
| holes | (0, 0, 0.5) | 0.129 | 1 | 1 |
| holes | (0.5, 0, 0) | 0.143 | 1 | 1 |
| holes | (0.5, 0.5, 0.5) | 0.154 | 1 | 2 |
| holes | (0.5, 0.5, 0.5) | 0.187 | 1 | 1 |
| electrons | (0, 0, 0) | 0.000 | 1 | 1 |

The highest valence band is 0.03 eV wide among the calculated points, and the lowest conduction band 0.56 eV.

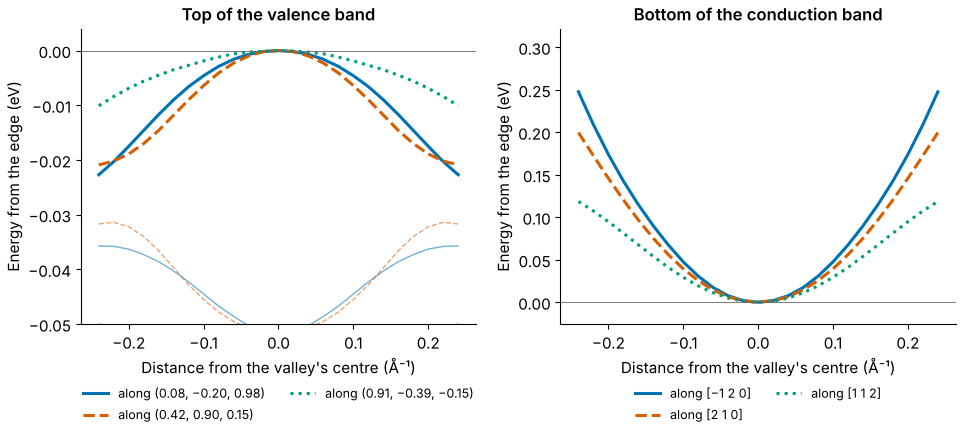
The interpolated bands of ordering F3-4 of SmMgScInF11 (F3) near each edge, in r²SCAN, along the three principal axes of that side's conductivity. Thick lines are the band at the edge, and thin ones any of the next three that come into view. The two panels have their own scales.

The band at the holes' edge, in eV from that edge, through k = (0, 0.5, 0.5):

| Distance (Å⁻¹) | Along (0.08, −0.20, 0.98) | Along (0.42, 0.90, 0.15) | Along (0.91, −0.39, −0.15) |
| --- | --- | --- | --- |
| −0.24 | −0.0227 | −0.0209 | −0.0101 |
| −0.22 | −0.0203 | −0.0202 | −0.0084 |
| −0.20 | −0.0175 | −0.0189 | −0.0069 |
| −0.18 | −0.0146 | −0.0170 | −0.0056 |
| −0.16 | −0.0117 | −0.0146 | −0.0045 |
| −0.14 | −0.0090 | −0.0118 | −0.0035 |
| −0.12 | −0.0066 | −0.0090 | −0.0027 |
| −0.10 | −0.0046 | −0.0064 | −0.0019 |
| −0.08 | −0.0029 | −0.0041 | −0.0012 |
| −0.06 | −0.0016 | −0.0023 | −0.0006 |
| −0.04 | −0.0007 | −0.0010 | −0.0003 |
| −0.02 | −0.0002 | −0.0002 | −0.0001 |
| 0.00 | 0.0000 | 0.0000 | 0.0000 |
| 0.02 | −0.0002 | −0.0002 | −0.0001 |
| 0.04 | −0.0007 | −0.0010 | −0.0003 |
| 0.06 | −0.0016 | −0.0023 | −0.0006 |
| 0.08 | −0.0029 | −0.0041 | −0.0012 |
| 0.10 | −0.0046 | −0.0064 | −0.0019 |
| 0.12 | −0.0066 | −0.0090 | −0.0027 |
| 0.14 | −0.0090 | −0.0118 | −0.0035 |
| 0.16 | −0.0117 | −0.0146 | −0.0045 |
| 0.18 | −0.0146 | −0.0170 | −0.0056 |
| 0.20 | −0.0175 | −0.0189 | −0.0069 |
| 0.22 | −0.0203 | −0.0202 | −0.0084 |
| 0.24 | −0.0227 | −0.0209 | −0.0101 |

Its rise is its mean move away from the gap at ±0.04 Å⁻¹, and a parabola has m/mₑ = 3.81 eV Å² × k² over that rise. These masses are the fitted series' at this one point, and the next section's average over all the warm carriers. A rise that is smaller than the fit's miss of 0.9 meV gives only a rough one.

| Along | Rise (meV) | Mass (mₑ) |
| --- | --- | --- |
| (0.08, −0.20, 0.98) | 0.70 | 8.7 |
| (0.42, 0.90, 0.15) | 1.00 | 6.1 |
| (0.91, −0.39, −0.15) | 0.30 | 20 |

The band at the electrons' edge, in eV from that edge, through k = (0, 0, 0):

| Distance (Å⁻¹) | Along [−1 2 0] | Along [2 1 0] | Along [1 1 2] |
| --- | --- | --- | --- |
| −0.24 | 0.2476 | 0.1996 | 0.1185 |
| −0.22 | 0.2089 | 0.1723 | 0.1074 |
| −0.20 | 0.1739 | 0.1458 | 0.0947 |
| −0.18 | 0.1426 | 0.1204 | 0.0813 |
| −0.16 | 0.1148 | 0.0968 | 0.0675 |
| −0.14 | 0.0898 | 0.0752 | 0.0539 |
| −0.12 | 0.0674 | 0.0560 | 0.0410 |
| −0.10 | 0.0475 | 0.0393 | 0.0293 |
| −0.08 | 0.0306 | 0.0254 | 0.0192 |
| −0.06 | 0.0172 | 0.0144 | 0.0110 |
| −0.04 | 0.0076 | 0.0064 | 0.0049 |
| −0.02 | 0.0019 | 0.0016 | 0.0012 |
| 0.00 | 0.0000 | 0.0000 | 0.0000 |
| 0.02 | 0.0019 | 0.0016 | 0.0012 |
| 0.04 | 0.0076 | 0.0064 | 0.0049 |
| 0.06 | 0.0172 | 0.0144 | 0.0110 |
| 0.08 | 0.0306 | 0.0254 | 0.0192 |
| 0.10 | 0.0475 | 0.0393 | 0.0293 |
| 0.12 | 0.0674 | 0.0560 | 0.0410 |
| 0.14 | 0.0898 | 0.0752 | 0.0539 |
| 0.16 | 0.1148 | 0.0968 | 0.0675 |
| 0.18 | 0.1426 | 0.1204 | 0.0813 |
| 0.20 | 0.1739 | 0.1458 | 0.0947 |
| 0.22 | 0.2089 | 0.1723 | 0.1074 |
| 0.24 | 0.2476 | 0.1996 | 0.1185 |

Its rises and masses are found in the same way.

| Along | Rise (meV) | Mass (mₑ) |
| --- | --- | --- |
| [−1 2 0] | 7.60 | 0.80 |
| [2 1 0] | 6.40 | 0.95 |
| [1 1 2] | 4.90 | 1.2 |

#### Effective masses

The mass that counts for conduction averages over every valley and band that the carriers occupy. With one time τ between collisions, σ = ne²τ/m, so the calculated σ/τ and n give the tensor 1/m without any knowledge of τ.

For holes at 300 K, BoltzTraP2 returned these densities and conductivities, with σ/τ in 10¹⁶ S/(m s):

| Fermi level into the band (eV) | Holes per cm³ | xx | xy | xz | yy | yz | zz |
| --- | --- | --- | --- | --- | --- | --- | --- |
| −0.310 | 1.44×10¹⁶ | 0.0004 | 0.0001 | 0.0001 | 0.0007 | 0.0000 | 0.0008 |
| −0.290 | 3.13×10¹⁶ | 0.0009 | 0.0003 | 0.0001 | 0.0014 | −0.0001 | 0.0018 |
| −0.270 | 6.78×10¹⁶ | 0.0020 | 0.0006 | 0.0003 | 0.0031 | −0.0002 | 0.0038 |
| −0.250 | 1.47×10¹⁷ | 0.0043 | 0.0013 | 0.0006 | 0.0068 | −0.0004 | 0.0083 |
| −0.230 | 3.19×10¹⁷ | 0.0093 | 0.0029 | 0.0013 | 0.0147 | −0.0010 | 0.0181 |
| −0.210 | 6.91×10¹⁷ | 0.0201 | 0.0062 | 0.0028 | 0.0319 | −0.0021 | 0.0392 |
| −0.190 | 1.50×10¹⁸ | 0.0435 | 0.0134 | 0.0062 | 0.0692 | −0.0045 | 0.0849 |
| −0.170 | 3.24×10¹⁸ | 0.0943 | 0.0291 | 0.0133 | 0.1499 | −0.0099 | 0.1840 |
| −0.150 | 7.03×10¹⁸ | 0.2042 | 0.0630 | 0.0288 | 0.3246 | −0.0213 | 0.3982 |
| −0.130 | 1.52×10¹⁹ | 0.4416 | 0.1362 | 0.0621 | 0.7017 | −0.0462 | 0.8608 |
| −0.110 | 3.29×10¹⁹ | 0.9523 | 0.2938 | 0.1333 | 1.5124 | −0.0998 | 1.8549 |
| −0.090 | 7.08×10¹⁹ | 2.0413 | 0.6299 | 0.2828 | 3.2386 | −0.2149 | 3.9696 |

Between those rows, the 1.0×10¹⁷ holes per cm³ of a net doping of 10¹⁷ have this σ/τ, in the same unit:

```
    0.002908     0.000897     0.000411
    0.000897     0.004622    -0.000304
    0.000411    -0.000304     0.005672
```

Dividing by ne²/mₑ = 0.2818, also in that unit, gives 1/m in 1/mₑ:

```
    0.01032     0.00318     0.00146
    0.00318     0.01640    -0.00108
    0.00146    -0.00108     0.02013
```

Its principal masses are over 30 along (0.08, −0.20, 0.98), over 30 along (0.42, 0.90, 0.15) and over 30 along (0.91, −0.39, −0.15). The conductivity mass of grains side by side is their harmonic mean, 64.0 mₑ, which says only that the band is flat and its carriers are localised. The Fermi level lies 0.260 eV from the edge, inside the gap, where one parabolic band of free electrons would hold 1.08×10¹⁵ per cm³. The density-of-states mass is therefore (1.00×10¹⁷/1.08×10¹⁵)^(2/3) = 20.5 mₑ.

With four different tenths of the k-points left out of the fit, though never the two at the edges, the conductivity mass is 65.05, 64.42, 65.21 and 63.76. Its largest change, 1.2 mₑ, is taken as the error from the sampling.

For electrons at 300 K, BoltzTraP2 returned these densities and conductivities, with σ/τ in 10¹⁶ S/(m s):

| Fermi level into the band (eV) | Electrons per cm³ | xx | xy | xz | yy | yz | zz |
| --- | --- | --- | --- | --- | --- | --- | --- |
| −0.200 | 1.16×10¹⁶ | 0.0339 | −0.0035 | 0.0001 | 0.0362 | −0.0001 | 0.0206 |
| −0.180 | 2.51×10¹⁶ | 0.0734 | −0.0076 | 0.0001 | 0.0784 | −0.0003 | 0.0446 |
| −0.160 | 5.44×10¹⁶ | 0.1590 | −0.0164 | 0.0003 | 0.1698 | −0.0006 | 0.0967 |
| −0.140 | 1.18×10¹⁷ | 0.3443 | −0.0355 | 0.0006 | 0.3678 | −0.0012 | 0.2095 |
| −0.120 | 2.55×10¹⁷ | 0.7450 | −0.0767 | 0.0013 | 0.7959 | −0.0026 | 0.4532 |
| −0.100 | 5.51×10¹⁷ | 1.6086 | −0.1657 | 0.0029 | 1.7185 | −0.0057 | 0.9780 |
| −0.080 | 1.18×10¹⁸ | 3.4577 | −0.3564 | 0.0063 | 3.6941 | −0.0121 | 2.1004 |
| −0.060 | 2.52×10¹⁸ | 7.3637 | −0.7601 | 0.0134 | 7.8682 | −0.0254 | 4.4644 |
| −0.040 | 5.29×10¹⁸ | 15.3935 | −1.5933 | 0.0282 | 16.4526 | −0.0514 | 9.2949 |
| −0.020 | 1.07×10¹⁹ | 31.0958 | −3.2357 | 0.0576 | 33.2519 | −0.0969 | 18.6264 |
| 0.000 | 2.06×10¹⁹ | 59.4266 | −6.2418 | 0.1113 | 63.6019 | −0.1591 | 35.0740 |
| +0.020 | 3.69×10¹⁹ | 105.3740 | −11.2330 | 0.1983 | 112.9220 | −0.2024 | 60.6595 |
| +0.040 | 6.12×10¹⁹ | 171.9960 | −18.7377 | 0.3267 | 184.6150 | −0.1457 | 95.2711 |
| +0.060 | 9.42×10¹⁹ | 259.8890 | −29.1995 | 0.5175 | 279.5110 | 0.0828 | 136.2100 |

Between those rows, the 1.0×10¹⁷ electrons per cm³ of a net doping of 10¹⁷ have this σ/τ, in the same unit:

```
    0.2922    -0.0301     0.0005
   -0.0301     0.3122    -0.0010
    0.0005    -0.0010     0.1778
```

Dividing by ne²/mₑ = 0.2818, also in that unit, gives 1/m in 1/mₑ:

```
    1.037    -0.107     0.002
   -0.107     1.108    -0.004
    0.002    -0.004     0.631
```

Its principal masses are 0.84 along [−1 2 0], 1.0 along [2 1 0] and 1.6 along [1 1 2]. The conductivity mass of grains side by side is their harmonic mean, 1.08 mₑ. The Fermi level lies 0.144 eV from the edge, inside the gap, where one parabolic band of free electrons would hold 9.46×10¹⁶ per cm³. The density-of-states mass is therefore (1.00×10¹⁷/9.46×10¹⁶)^(2/3) = 1.04 mₑ.

With four different tenths of the k-points left out of the fit, though never the two at the edges, the conductivity mass is 1.081, 1.081, 1.081 and 1.083. Its largest change, 0.0024 mₑ, is taken as the error from the sampling. BoltzTraP2's four fits and sums, for both carriers, took 17 s on 4 CPUs (AMD EPYC).

Hotter carriers reach further from the edge, where a band is no longer a parabola and other valleys begin:

| Carriers | T (K) | Lightest | Middle | Heaviest | Conductivity mass | Density-of-states mass |
| --- | --- | --- | --- | --- | --- | --- |
| holes | 300 | over 30 | over 30 | over 30 | over 30 | 20.5 |
| holes | 600 | over 30 | over 30 | over 30 | over 30 | 18.7 |
| holes | 900 | over 30 | over 30 | over 30 | over 30 | 17.4 |
| electrons | 300 | 0.844 | 1.04 | 1.59 | 1.08 | 1.04 |
| electrons | 600 | 0.908 | 1.21 | 2.41 | 1.28 | 1.13 |
| electrons | 900 | 0.980 | 1.46 | 3.60 | 1.51 | 1.19 |

#### The undoped crystal

A band holds carriers as N = 2(m kT/2πħ²)^(3/2) levels at its edge would, with m the density-of-states mass above. Heat then excites nᵢ = √(N_c N_v) exp(−E_g/2kT) of each kind. The gap is 6.471 eV, as these bands have it, with no hybrid's correction, which may make nᵢ too high, and is kept at its value for atoms at rest.

| T (K) | N_c (per cm³) | N_v (per cm³) | E_g/2kT | nᵢ (per cm³) | Fermi level above the valence top (eV) |
| --- | --- | --- | --- | --- | --- |
| 300 | 2.65×10¹⁹ | 2.33×10²¹ | 125.16 | 1.09×10⁻³⁴ | 3.294 |
| 600 | 8.49×10¹⁹ | 5.72×10²¹ | 62.58 | 4.62×10⁻⁷ | 3.345 |
| 900 | 1.69×10²⁰ | 9.46×10²¹ | 41.72 | 961 | 3.392 |

#### The Hall effect

With one kind of carrier alone, a Hall measurement gives n/r in place of the carriers' density n. With one time between collisions, the factor r is 1 for a single parabolic band, and departs from it where bands are warped or where light and heavy carriers conduct together. The sums were taken on a mesh of 63×63×49. For each carrier, S is the sum of v²(−∂f/∂E) along an axis, in 1/mₑ, and A is that of the slopes times the band's curvature in the plane of two axes, in 1/mₑ². For a field along axis 3, r₃ = A₁₂/(S₁S₂), and likewise for the others. None is given where the carriers would have to move along an axis with a mass over 3, since they would hop. A time that changes with energy would raise r. The fit and these sums took 31 s on 16 CPUs (AMD EPYC).

For electrons, axes 1, 2 and 3 lie along [−1 2 0], [2 1 0] and [1 1 2].

| T (K) | Per cm³ | S₁ | S₂ | S₃ | A₂₃ | A₁₃ | A₁₂ | r₁ | r₂ | r₃ |
| --- | --- | --- | --- | --- | --- | --- | --- | --- | --- | --- |
| 300 | 10¹⁷ | 1.185 | 0.9597 | 0.6308 | 0.6174 | 0.7542 | 1.141 | 1.02 | 1.01 | 1.00 |
| 300 | 10¹⁹ | 1.179 | 0.9529 | 0.6177 | 0.6010 | 0.7350 | 1.127 | 1.02 | 1.01 | 1.00 |
| 300 | 10²⁰ | 1.130 | 0.8969 | 0.5065 | 0.4707 | 0.5786 | 1.017 | 1.04 | 1.01 | 1.00 |
| 600 | 10¹⁷ | 1.101 | 0.8284 | 0.4152 | 0.3855 | 0.4765 | 0.9290 | 1.12 | 1.04 | 1.02 |
| 600 | 10¹⁹ | 1.098 | 0.8236 | 0.4074 | 0.3772 | 0.4665 | 0.9214 | 1.12 | 1.04 | 1.02 |
| 600 | 10²⁰ | 1.073 | 0.7825 | 0.3427 | 0.3096 | 0.3854 | 0.8583 | 1.15 | 1.05 | 1.02 |
| 900 | 10¹⁷ | 1.016 | 0.6881 | 0.2781 | 0.2492 | 0.3099 | 0.7481 | 1.30 | 1.10 | 1.07 |
| 900 | 10¹⁹ | 1.014 | 0.6843 | 0.2738 | 0.2449 | 0.3046 | 0.7430 | 1.31 | 1.10 | 1.07 |
| 900 | 10²⁰ | 0.9945 | 0.6508 | 0.2382 | 0.2093 | 0.2613 | 0.6990 | 1.35 | 1.10 | 1.08 |

### Ordering F3-15

#### The bands

The cell, in Å, is the one relaxed in r²SCAN+rVV10, with 60 atoms. Tensors below are in its Cartesian frame, directions in square brackets are the nearest short multiples of its vectors, within 8°, and k-points are fractions of its reciprocal vectors.

```
    9.2693     0.0007    -0.0390
   -3.3685     8.6380     0.0352
   -2.3207    -4.7522    10.0569
```

The density was found in r²SCAN without spin–orbit coupling, in VASP, with plane waves to 500 eV on a 3×4×3 mesh. rVV10, which serves the forces, is left out.

VASP printed these iterations, with the energy, its change and the residuals:

```
       N       E                     dE             d eps       ncg     rms          rms(c)
DAV:   1    -0.646511228741E+03   -0.64651E+03   -0.95462E+00 19648   0.191E+01    0.319E+00
DAV:   2    -0.646449332718E+03    0.61896E-01   -0.10873E+00 20864   0.959E+00    0.187E+00
DAV:   3    -0.646439267363E+03    0.10065E-01   -0.22695E-01 21412   0.354E+00    0.117E+00
DAV:   4    -0.646441455235E+03   -0.21879E-02   -0.41155E-02 21512   0.210E+00    0.999E-01
DAV:   5    -0.646441814291E+03   -0.35906E-03   -0.80354E-03 21572   0.765E-01    0.260E-01
DAV:   6    -0.646441400149E+03    0.41414E-03   -0.31598E-03 16160   0.638E-01    0.190E-01
DAV:   7    -0.646441391447E+03    0.87012E-05   -0.11706E-03 13464   0.240E-01    0.543E-02
DAV:   8    -0.646441333900E+03    0.57547E-04   -0.16191E-04  8816   0.212E-01    0.440E-02
DAV:   9    -0.646441338108E+03   -0.42075E-05   -0.12972E-04  8816   0.170E-01    0.193E-02
DAV:  10    -0.646441354396E+03   -0.16288E-04   -0.86159E-05  8816   0.156E-01    0.643E-03
DAV:  11    -0.646441361466E+03   -0.70699E-05   -0.65958E-05  8816   0.105E-01
   1 F= -.64644136E+03 E0= -.64644136E+03  d E =-.243148E-14
```

Transport needs the bands' slopes within a few kT of each edge, which a uniform mesh smooths over where a valley is narrow. So the levels were found on a 6×6×4 mesh, and its spacing was then halved, up to three times, wherever a band bends sharply near an edge. That gave 119 distinct k-points, 76 of them on the uniform mesh. 67 valence and 7 conduction bands come within 1.2 eV of the edges, and BoltzTraP2 fitted each by a Fourier series that reaches 89 Å in real space. The density, the levels and the fit took 16312 s on 16 CPUs (AMD EPYC).

These are the levels in eV that VASP returned at those k-points, beginning with the nearest to either edge. V1 is the highest valence level and C1 the lowest conduction level.

| k | V3 | V2 | V1 | C1 | C2 | C3 |
| --- | --- | --- | --- | --- | --- | --- |
| (0.5, 0, 0.5) | −1.7261 | −1.7158 | −1.6680 | 5.2767 | 5.4643 | 5.8493 |
| (0, 0, 0) | −1.7346 | −1.6932 | −1.6798 | 4.8501 | 5.7886 | 5.8696 |
| (0.333, 0.167, 0.5) | −1.7320 | −1.7106 | −1.6727 | 5.1873 | 5.5669 | 5.8396 |
| (0.5, 0.167, 0.25) | −1.7137 | −1.6964 | −1.6728 | 5.2673 | 5.4675 | 5.8382 |
| (0.5, 0.333, 0.25) | −1.7160 | −1.6909 | −1.6736 | 5.3144 | 5.4628 | 5.8230 |
| (0.5, 0.167, 0.5) | −1.7299 | −1.7053 | −1.6741 | 5.3045 | 5.4739 | 5.8407 |
| (0.333, 0.333, 0.25) | −1.7152 | −1.6960 | −1.6742 | 5.2469 | 5.5335 | 5.8257 |
| (0.5, 0.5, 0) | −1.7154 | −1.6841 | −1.6754 | 5.3313 | 5.4245 | 5.8199 |
| (0.333, 0, 0.5) | −1.7314 | −1.7119 | −1.6765 | 5.1646 | 5.5858 | 5.8478 |
| (0.333, −0.167, −0.25) | −1.7145 | −1.6915 | −1.6772 | 5.1062 | 5.6444 | 5.8434 |
| (0.5, 0.5, 0.25) | −1.7203 | −1.6881 | −1.6773 | 5.3602 | 5.4601 | 5.8168 |
| (0.333, 0.5, 0) | −1.7161 | −1.6835 | −1.6774 | 5.2222 | 5.5684 | 5.8218 |
| (0.333, 0.167, 0.25) | −1.7223 | −1.7046 | −1.6777 | 5.2239 | 5.5282 | 5.8382 |
| (0.333, −0.333, −0.25) | −1.7205 | −1.6866 | −1.6777 | 5.1926 | 5.6406 | 5.8247 |
| (0.167, 0.5, 0) | −1.7149 | −1.6921 | −1.6778 | 5.1371 | 5.7281 | 5.8268 |
| (0.5, 0.333, 0) | −1.7135 | −1.6874 | −1.6786 | 5.2944 | 5.4577 | 5.8200 |
| (0.333, −0.333, 0) | −1.7139 | −1.6850 | −1.6792 | 5.1299 | 5.6310 | 5.8242 |
| (0, 0.5, 0) | −1.7280 | −1.6953 | −1.6794 | 5.1102 | 5.7913 | 5.8346 |
| (0.333, 0.5, 0.25) | −1.7145 | −1.6902 | −1.6794 | 5.2211 | 5.5878 | 5.8241 |
| (0.167, 0.333, 0.25) | −1.7174 | −1.7030 | −1.6795 | 5.1418 | 5.6774 | 5.8308 |
| (0.167, −0.333, 0) | −1.7157 | −1.6881 | −1.6796 | 5.0348 | 5.7814 | 5.8415 |
| (0.5, 0, 0.25) | −1.7178 | −1.7063 | −1.6797 | 5.2771 | 5.4557 | 5.8523 |
| (0.083, −0.083, 0) | −1.7338 | −1.6926 | −1.6797 | 4.8709 | 5.7875 | 5.8680 |
| (0.167, −0.167, 0) | −1.7273 | −1.6908 | −1.6798 | 4.9305 | 5.7796 | 5.8629 |
| (0.333, 0, −0.25) | −1.7138 | −1.6998 | −1.6801 | 5.0903 | 5.6154 | 5.8515 |
| (0.083, −0.167, 0) | −1.7346 | −1.6909 | −1.6802 | 4.9035 | 5.7950 | 5.8697 |
| (0.333, 0.5, −0.25) | −1.7200 | −1.6929 | −1.6803 | 5.2669 | 5.6059 | 5.8181 |
| (0, 0.083, 0) | −1.7363 | −1.6932 | −1.6808 | 4.8658 | 5.7882 | 5.8689 |
| (0.333, 0.333, 0.5) | −1.7265 | −1.6996 | −1.6809 | 5.2414 | 5.5808 | 5.8292 |
| (0.083, −0.25, 0) | −1.7237 | −1.6914 | −1.6811 | 4.9590 | 5.7991 | 5.8688 |
| (0.083, −0.083, −0.125) | −1.7325 | −1.6920 | −1.6813 | 4.8941 | 5.7877 | 5.8601 |
| (0, 0.333, 0) | −1.7146 | −1.7017 | −1.6814 | 5.0387 | 5.7876 | 5.8510 |
| (0.083, 0, 0) | −1.7325 | −1.6946 | −1.6814 | 4.8681 | 5.7778 | 5.8660 |
| (0.333, 0.333, 0) | −1.7212 | −1.6901 | −1.6815 | 5.2527 | 5.5377 | 5.8234 |
| (0.167, −0.083, 0) | −1.7267 | −1.6942 | −1.6815 | 4.9110 | 5.7629 | 5.8624 |
| (0, 0.083, −0.125) | −1.7331 | −1.6948 | −1.6817 | 4.8712 | 5.7869 | 5.8671 |
| (0.083, 0, −0.125) | −1.7288 | −1.6935 | −1.6817 | 4.8763 | 5.7784 | 5.8609 |
| (0.167, −0.333, −0.25) | −1.7203 | −1.6985 | −1.6818 | 5.1124 | 5.7951 | 5.8468 |
| (0.083, −0.167, −0.125) | −1.7329 | −1.6926 | −1.6818 | 4.9381 | 5.7956 | 5.8596 |
| (0.083, −0.083, 0.125) | −1.7358 | −1.6968 | −1.6820 | 4.8888 | 5.7834 | 5.8676 |
| (0, 0, 0.125) | −1.7355 | −1.6952 | −1.6821 | 4.8710 | 5.7865 | 5.8644 |
| (0.167, 0.5, 0.25) | −1.7107 | −1.6940 | −1.6824 | 5.1210 | 5.7215 | 5.8294 |
| (0, 0.25, 0) | −1.7209 | −1.6989 | −1.6826 | 4.9722 | 5.7867 | 5.8607 |
| (0, 0.167, 0) | −1.7338 | −1.6945 | −1.6827 | 4.9095 | 5.7872 | 5.8664 |
| (0.083, −0.25, 0.125) | −1.7266 | −1.6910 | −1.6827 | 4.9485 | 5.7966 | 5.8709 |
| (0.5, 0.5, 0.5) | −1.7236 | −1.6875 | −1.6829 | 5.3925 | 5.4971 | 5.8125 |
| (0.167, 0.333, 0.5) | −1.7310 | −1.7027 | −1.6830 | 5.1145 | 5.7001 | 5.8365 |
| (0.5, 0.333, 0.5) | −1.7235 | −1.6918 | −1.6831 | 5.3620 | 5.4908 | 5.8213 |
| (0.167, 0.333, 0) | −1.7261 | −1.6988 | −1.6833 | 5.1224 | 5.7020 | 5.8338 |
| (0.167, 0.167, 0.5) | −1.7292 | −1.7101 | −1.6834 | 5.0651 | 5.6891 | 5.8396 |
| (0.167, −0.167, −0.25) | −1.7271 | −1.6917 | −1.6834 | 5.0068 | 5.7761 | 5.8463 |
| (0, 0.167, −0.125) | −1.7322 | −1.6936 | −1.6834 | 4.9006 | 5.7864 | 5.8674 |
| (0, 0.083, 0.125) | −1.7384 | −1.6962 | −1.6839 | 4.8998 | 5.7852 | 5.8609 |
| (0.167, 0, −0.125) | −1.7213 | −1.6942 | −1.6840 | 4.9162 | 5.7471 | 5.8573 |
| (0.083, 0.083, −0.125) | −1.7283 | −1.6948 | −1.6841 | 4.8887 | 5.7694 | 5.8609 |
| (0.333, −0.167, 0) | −1.7125 | −1.6924 | −1.6842 | 5.0743 | 5.6460 | 5.8449 |
| (0, 0.167, 0.125) | −1.7315 | −1.7004 | −1.6844 | 4.9514 | 5.7834 | 5.8567 |
| (0.333, −0.333, 0.5) | −1.7257 | −1.6907 | −1.6845 | 5.2396 | 5.6587 | 5.8200 |
| (0.083, 0.083, 0) | −1.7333 | −1.6968 | −1.6845 | 4.8953 | 5.7679 | 5.8629 |
| (0.167, 0, −0.25) | −1.7200 | −1.6961 | −1.6848 | 4.9491 | 5.7419 | 5.8501 |
| (0.167, −0.083, 0.125) | −1.7317 | −1.6996 | −1.6849 | 4.9395 | 5.7561 | 5.8628 |
| (0, 0.333, 0.25) | −1.7202 | −1.7092 | −1.6850 | 5.0963 | 5.7754 | 5.8391 |
| (0, 0.5, 0.25) | −1.7132 | −1.7011 | −1.6850 | 5.1042 | 5.7848 | 5.8354 |
| (0.333, −0.167, 0.5) | −1.7265 | −1.6981 | −1.6851 | 5.1926 | 5.6277 | 5.8458 |
| (0, 0.25, −0.125) | −1.7240 | −1.6939 | −1.6851 | 4.9531 | 5.7861 | 5.8634 |
| (0.167, 0.5, −0.25) | −1.7142 | −1.7065 | −1.6852 | 5.1604 | 5.7538 | 5.8313 |
| (0.083, 0, 0.125) | −1.7380 | −1.6991 | −1.6852 | 4.9000 | 5.7718 | 5.8630 |
| (0.25, −0.083, 0) | −1.7185 | −1.6959 | −1.6852 | 4.9825 | 5.7093 | 5.8576 |
| (0, 0.167, −0.25) | −1.7281 | −1.6975 | −1.6854 | 4.9284 | 5.7821 | 5.8610 |
| (0.167, 0, 0) | −1.7263 | −1.6977 | −1.6855 | 4.9203 | 5.7442 | 5.8609 |
| (0.167, −0.333, 0.25) | −1.7222 | −1.6908 | −1.6855 | 5.0421 | 5.7833 | 5.8433 |
| (0.333, −0.333, 0.25) | −1.7201 | −1.6886 | −1.6856 | 5.1706 | 5.6513 | 5.8202 |
| (0.083, 0.167, 0) | −1.7282 | −1.7013 | −1.6857 | 4.9469 | 5.7598 | 5.8582 |
| (0.5, 0.333, −0.25) | −1.7191 | −1.6939 | −1.6858 | 5.3416 | 5.4836 | 5.8177 |
| (0, 0.083, −0.25) | −1.7318 | −1.6993 | −1.6859 | 4.9140 | 5.7808 | 5.8566 |
| (0.083, 0, −0.25) | −1.7281 | −1.6967 | −1.6859 | 4.9214 | 5.7723 | 5.8494 |
| (0.167, −0.167, 0.25) | −1.7338 | −1.6998 | −1.6862 | 4.9916 | 5.7682 | 5.8613 |
| (0.083, −0.083, −0.25) | −1.7334 | −1.6958 | −1.6863 | 4.9486 | 5.7812 | 5.8458 |
| (0.083, 0.167, −0.125) | −1.7283 | −1.6964 | −1.6864 | 4.9285 | 5.7626 | 5.8590 |
| (0.167, 0.167, −0.25) | −1.7218 | −1.7014 | −1.6865 | 4.9911 | 5.7190 | 5.8497 |
| (0.25, 0, −0.125) | −1.7144 | −1.6960 | −1.6868 | 4.9873 | 5.6921 | 5.8554 |
| (0.333, 0.167, −0.25) | −1.7205 | −1.7074 | −1.6869 | 5.1574 | 5.5899 | 5.8442 |
| (0.333, 0.5, 0.5) | −1.7220 | −1.6901 | −1.6872 | 5.2657 | 5.6262 | 5.8213 |
| (0.083, −0.083, 0.25) | −1.7388 | −1.7018 | −1.6873 | 4.9403 | 5.7744 | 5.8589 |
| (0.167, 0.083, −0.125) | −1.7225 | −1.6973 | −1.6873 | 4.9395 | 5.7318 | 5.8561 |
| (0, 0.333, 0.5) | −1.7250 | −1.7049 | −1.6875 | 5.0716 | 5.7741 | 5.8456 |
| (0.083, 0.083, 0.125) | −1.7345 | −1.7026 | −1.6875 | 4.9371 | 5.7594 | 5.8577 |
| (0.167, −0.333, 0.5) | −1.7280 | −1.6995 | −1.6877 | 5.1208 | 5.7912 | 5.8514 |
| (0, 0, 0.25) | −1.7375 | −1.6999 | −1.6879 | 4.9252 | 5.7781 | 5.8507 |
| (0.5, 0.167, 0) | −1.7138 | −1.6964 | −1.6883 | 5.2750 | 5.4605 | 5.8393 |
| (0.167, 0.167, 0.25) | −1.7248 | −1.7128 | −1.6885 | 5.0890 | 5.6770 | 5.8409 |
| (0.167, 0.083, 0) | −1.7264 | −1.7022 | −1.6886 | 4.9563 | 5.7266 | 5.8574 |
| (0.333, 0, 0.25) | −1.7211 | −1.7144 | −1.6887 | 5.1819 | 5.5698 | 5.8533 |
| (0.25, −0.083, 0.125) | −1.7242 | −1.7022 | −1.6889 | 5.0183 | 5.7001 | 5.8586 |
| (0, 0.167, 0.25) | −1.7301 | −1.7071 | −1.6890 | 5.0065 | 5.7716 | 5.8429 |
| (0.167, 0.167, 0) | −1.7218 | −1.7082 | −1.6890 | 5.0109 | 5.7123 | 5.8513 |
| (0.167, 0, 0.125) | −1.7309 | −1.7035 | −1.6892 | 4.9598 | 5.7338 | 5.8596 |
| (0, 0.083, 0.25) | −1.7390 | −1.7018 | −1.6893 | 4.9588 | 5.7743 | 5.8459 |
| (0, 0.333, −0.25) | −1.7172 | −1.6945 | −1.6896 | 5.0167 | 5.7838 | 5.8534 |
| (0.25, 0, 0) | −1.7187 | −1.7013 | −1.6901 | 5.0016 | 5.6859 | 5.8577 |
| (0.167, 0.5, 0.5) | −1.7243 | −1.6960 | −1.6902 | 5.1441 | 5.7445 | 5.8345 |
| (0.5, 0.167, −0.25) | −1.7178 | −1.7064 | −1.6903 | 5.3146 | 5.4640 | 5.8420 |
| (0.333, 0.167, 0) | −1.7236 | −1.7036 | −1.6908 | 5.1897 | 5.5565 | 5.8424 |
| (0.083, 0, 0.25) | −1.7411 | −1.7043 | −1.6908 | 4.9586 | 5.7583 | 5.8527 |
| (0.333, −0.167, 0.25) | −1.7237 | −1.7004 | −1.6910 | 5.1540 | 5.6338 | 5.8479 |
| (0.333, 0.333, −0.25) | −1.7133 | −1.7023 | −1.6912 | 5.2468 | 5.5856 | 5.8262 |
| (0.167, −0.167, 0.5) | −1.7365 | −1.7007 | −1.6914 | 5.0797 | 5.7520 | 5.8446 |
| (0, 0.083, −0.375) | −1.7333 | −1.7042 | −1.6918 | 4.9749 | 5.7668 | 5.8424 |
| (0.167, 0.333, −0.25) | −1.7208 | −1.6993 | −1.6921 | 5.0961 | 5.7205 | 5.8405 |
| (0.083, 0, −0.375) | −1.7311 | −1.7021 | −1.6921 | 4.9829 | 5.7553 | 5.8382 |
| (0, 0.5, 0.5) | −1.7260 | −1.6975 | −1.6922 | 5.0990 | 5.7817 | 5.8370 |
| (0, 0.167, 0.5) | −1.7301 | −1.7077 | −1.6927 | 5.0297 | 5.7595 | 5.8390 |
| (0.167, 0, 0.5) | −1.7297 | −1.7064 | −1.6930 | 5.0529 | 5.7060 | 5.8407 |
| (0.083, −0.083, 0.375) | −1.7432 | −1.7053 | −1.6930 | 5.0007 | 5.7594 | 5.8456 |
| (0.333, 0, 0) | −1.7129 | −1.7055 | −1.6934 | 5.1038 | 5.6037 | 5.8559 |
| (0.167, 0, 0.25) | −1.7325 | −1.7083 | −1.6935 | 5.0170 | 5.7162 | 5.8534 |
| (0, 0, 0.375) | −1.7416 | −1.7049 | −1.6941 | 4.9864 | 5.7601 | 5.8369 |
| (0.5, 0, 0) | −1.7193 | −1.7052 | −1.6942 | 5.2819 | 5.4423 | 5.8545 |
| (0, 0, 0.5) | −1.7462 | −1.7069 | −1.6968 | 5.0145 | 5.7480 | 5.8320 |

BoltzTraP2 returned −1.6680 eV for the valence band's top and 4.8501 eV for the conduction band's bottom. Their difference is a gap of 6.518 eV, against 6.478 eV in the run that relaxed the cell, which had rVV10 and other settings. The gap is left as it is, with no hybrid's correction.

A series can swing between its points, so 40 further k-points beside the edges were calculated and kept out of the fit:

| k | V1 calculated | V1 fitted | C1 calculated | C1 fitted |
| --- | --- | --- | --- | --- |
| (0.007, 0.012, −0.007) | −1.6799 | −1.6799 | 4.8506 | 4.8506 |
| (−0.019, 0.009, 0.039) | −1.6800 | −1.6799 | 4.8526 | 4.8526 |
| (0.047, −0.032, 0.024) | −1.6801 | −1.6800 | 4.8565 | 4.8564 |
| (−0.038, −0.059, 0.102) | −1.6816 | −1.6817 | 4.8661 | 4.8661 |
| (0.007, 0.012, 0.243) | −1.6881 | −1.6880 | 4.9269 | 4.9269 |
| (−0.019, 0.009, 0.289) | −1.6896 | −1.6896 | 4.9442 | 4.9441 |
| (0.047, −0.032, 0.274) | −1.6895 | −1.6896 | 4.9445 | 4.9443 |
| (−0.038, −0.059, 0.352) | −1.6908 | −1.6908 | 4.9617 | 4.9616 |
| (0.007, 0.178, −0.007) | −1.6830 | −1.6831 | 4.9181 | 4.9180 |
| (−0.019, 0.175, 0.039) | −1.6824 | −1.6824 | 4.9209 | 4.9208 |
| (0.047, 0.135, 0.024) | −1.6842 | −1.6842 | 4.9121 | 4.9120 |
| (−0.038, 0.108, 0.102) | −1.6822 | −1.6821 | 4.8968 | 4.8967 |
| (0.007, 0.178, −0.257) | −1.6858 | −1.6857 | 4.9350 | 4.9351 |
| (−0.019, 0.175, −0.211) | −1.6842 | −1.6844 | 4.9194 | 4.9195 |
| (0.047, 0.135, −0.226) | −1.6854 | −1.6852 | 4.9150 | 4.9150 |
| (−0.038, 0.108, −0.148) | −1.6820 | −1.6820 | 4.8845 | 4.8845 |
| (0.174, 0.012, −0.007) | −1.6863 | −1.6864 | 4.9285 | 4.9286 |
| (0.148, 0.009, 0.039) | −1.6857 | −1.6858 | 4.9170 | 4.9168 |
| (0.214, −0.032, 0.024) | −1.6869 | −1.6870 | 4.9595 | 4.9602 |
| (0.129, −0.059, 0.102) | −1.6836 | −1.6836 | 4.9069 | 4.9069 |
| (0.341, 0.178, 0.493) | −1.6726 | −1.6725 | 5.1987 | 5.1990 |
| (0.315, 0.175, −0.461) | −1.6745 | −1.6747 | 5.1643 | 5.1638 |
| (0.381, 0.135, −0.476) | −1.6713 | −1.6715 | 5.2185 | 5.2217 |
| (0.295, 0.108, −0.398) | −1.6762 | −1.6767 | 5.1107 | 5.1092 |
| (0.341, 0.345, 0.243) | −1.6742 | −1.6743 | 5.2527 | 5.2522 |
| (0.315, 0.342, 0.289) | −1.6747 | −1.6746 | 5.2312 | 5.2320 |
| (0.381, 0.301, 0.274) | −1.6729 | −1.6727 | 5.2812 | 5.2759 |
| (0.295, 0.274, 0.352) | −1.6743 | −1.6738 | 5.2051 | 5.2066 |
| (−0.493, 0.012, 0.493) | −1.6681 | −1.6681 | 5.2762 | 5.2762 |
| (0.481, 0.009, −0.461) | −1.6684 | −1.6684 | 5.2717 | 5.2728 |
| (−0.453, −0.032, −0.476) | −1.6685 | −1.6684 | 5.2663 | 5.2670 |
| (0.462, −0.059, −0.398) | −1.6696 | −1.6694 | 5.2499 | 5.2552 |
| (−0.493, 0.178, 0.243) | −1.6729 | −1.6730 | 5.2620 | 5.2645 |
| (0.481, 0.175, 0.289) | −1.6713 | −1.6712 | 5.2848 | 5.2786 |
| (−0.453, 0.135, 0.274) | −1.6728 | −1.6728 | 5.2229 | 5.2331 |
| (0.462, 0.108, 0.352) | −1.6700 | −1.6698 | 5.2842 | 5.2754 |
| (−0.493, 0.178, 0.493) | −1.6748 | −1.6748 | 5.3059 | 5.3070 |
| (0.481, 0.175, −0.461) | −1.6759 | −1.6762 | 5.3096 | 5.3085 |
| (−0.453, 0.135, −0.476) | −1.6761 | −1.6761 | 5.2829 | 5.2880 |
| (0.462, 0.108, −0.398) | −1.6744 | −1.6748 | 5.2782 | 5.2803 |

Over all the bands, weighted by how near each level is to its edge, the root mean square miss is 1.0 meV. The series doesn't overshoot the calculated edges.

#### Valleys and band edges

A valley is a minimum of a band's distance from the gap. Minima with a barrier of under 15 meV between them count as one valley, which is placed at a point of symmetry if it holds one, and its depth is that of its lowest point. These lie within 0.3 eV of their edge. Copies are those that symmetry makes, less any that are joined in that way, and more copies or bands hold more carriers at the same energy.

| Carriers | k | Depth (eV) | Copies | Bands |
| --- | --- | --- | --- | --- |
| holes | (0.5, 0, 0.5) | 0.000 | 1 | 1 |
| holes | (0.5, 0.5, 0) | 0.015 | 1 | 1 |
| holes | (0.5, 0.5, 0) | 0.040 | 1 | 1 |
| holes | (0.5, 0, 0) | 0.058 | 1 | 1 |
| holes | (0.5, 0, 0) | 0.083 | 1 | 1 |
| holes | (0, 0, 0.5) | 0.093 | 1 | 2 |
| holes | (0, 0, 0.5) | 0.125 | 1 | 1 |
| holes | (0.5, 0.5, 0.5) | 0.137 | 1 | 1 |
| holes | (0, 0.5, 0) | 0.153 | 1 | 1 |
| holes | (0.5, 0.5, 0.5) | 0.165 | 1 | 2 |
| electrons | (0, 0, 0) | 0.000 | 1 | 1 |

The highest valence band is 0.03 eV wide among the calculated points, and the lowest conduction band 0.54 eV.

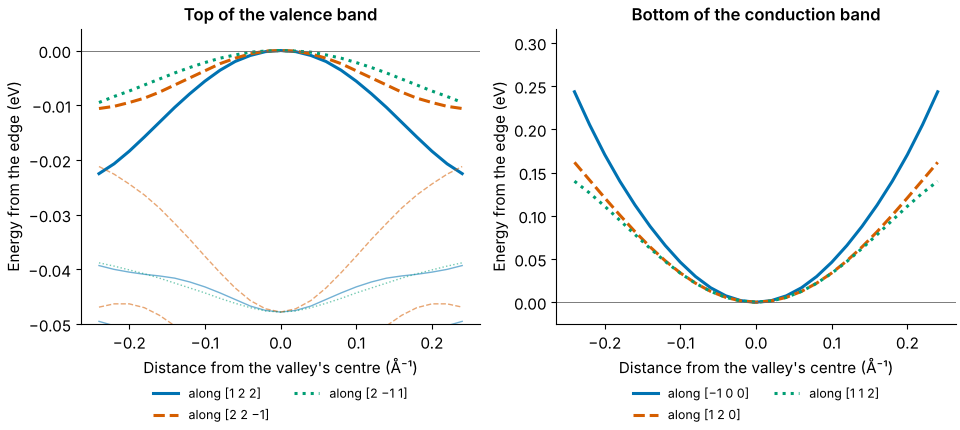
The interpolated bands of ordering F3-15 of SmMgScInF11 (F3) near each edge, in r²SCAN, along the three principal axes of that side's conductivity. Thick lines are the band at the edge, and thin ones any of the next three that come into view. The two panels have their own scales.

The band at the holes' edge, in eV from that edge, through k = (0.5, 0, 0.5):

| Distance (Å⁻¹) | Along [1 2 2] | Along [2 2 −1] | Along [2 −1 1] |
| --- | --- | --- | --- |
| −0.24 | −0.0225 | −0.0106 | −0.0095 |
| −0.22 | −0.0207 | −0.0102 | −0.0084 |
| −0.20 | −0.0184 | −0.0095 | −0.0074 |
| −0.18 | −0.0158 | −0.0087 | −0.0063 |
| −0.16 | −0.0131 | −0.0076 | −0.0052 |
| −0.14 | −0.0104 | −0.0063 | −0.0041 |
| −0.12 | −0.0079 | −0.0050 | −0.0031 |
| −0.10 | −0.0056 | −0.0037 | −0.0022 |
| −0.08 | −0.0036 | −0.0024 | −0.0014 |
| −0.06 | −0.0020 | −0.0014 | −0.0008 |
| −0.04 | −0.0009 | −0.0006 | −0.0003 |
| −0.02 | −0.0002 | −0.0001 | −0.0001 |
| 0.00 | 0.0000 | 0.0000 | 0.0000 |
| 0.02 | −0.0002 | −0.0001 | −0.0001 |
| 0.04 | −0.0009 | −0.0006 | −0.0003 |
| 0.06 | −0.0020 | −0.0014 | −0.0008 |
| 0.08 | −0.0036 | −0.0024 | −0.0014 |
| 0.10 | −0.0056 | −0.0037 | −0.0022 |
| 0.12 | −0.0079 | −0.0050 | −0.0031 |
| 0.14 | −0.0104 | −0.0063 | −0.0041 |
| 0.16 | −0.0131 | −0.0076 | −0.0052 |
| 0.18 | −0.0158 | −0.0087 | −0.0063 |
| 0.20 | −0.0184 | −0.0095 | −0.0074 |
| 0.22 | −0.0207 | −0.0102 | −0.0084 |
| 0.24 | −0.0225 | −0.0106 | −0.0095 |

Its rise is its mean move away from the gap at ±0.04 Å⁻¹, and a parabola has m/mₑ = 3.81 eV Å² × k² over that rise. These masses are the fitted series' at this one point, and the next section's average over all the warm carriers. A rise that is smaller than the fit's miss of 1.0 meV gives only a rough one.

| Along | Rise (meV) | Mass (mₑ) |
| --- | --- | --- |
| [1 2 2] | 0.90 | 6.8 |
| [2 2 −1] | 0.60 | 10 |
| [2 −1 1] | 0.30 | 20 |

The band at the electrons' edge, in eV from that edge, through k = (0, 0, 0):

| Distance (Å⁻¹) | Along [−1 0 0] | Along [1 2 0] | Along [1 1 2] |
| --- | --- | --- | --- |
| −0.24 | 0.2434 | 0.1618 | 0.1400 |
| −0.22 | 0.2053 | 0.1412 | 0.1263 |
| −0.20 | 0.1707 | 0.1207 | 0.1110 |
| −0.18 | 0.1399 | 0.1007 | 0.0947 |
| −0.16 | 0.1124 | 0.0816 | 0.0782 |
| −0.14 | 0.0877 | 0.0639 | 0.0622 |
| −0.12 | 0.0656 | 0.0479 | 0.0471 |
| −0.10 | 0.0462 | 0.0338 | 0.0335 |
| −0.08 | 0.0297 | 0.0220 | 0.0219 |
| −0.06 | 0.0167 | 0.0125 | 0.0125 |
| −0.04 | 0.0074 | 0.0056 | 0.0056 |
| −0.02 | 0.0018 | 0.0014 | 0.0014 |
| 0.00 | 0.0000 | 0.0000 | 0.0000 |
| 0.02 | 0.0018 | 0.0014 | 0.0014 |
| 0.04 | 0.0074 | 0.0056 | 0.0056 |
| 0.06 | 0.0167 | 0.0125 | 0.0125 |
| 0.08 | 0.0297 | 0.0220 | 0.0219 |
| 0.10 | 0.0462 | 0.0338 | 0.0335 |
| 0.12 | 0.0656 | 0.0479 | 0.0471 |
| 0.14 | 0.0877 | 0.0639 | 0.0622 |
| 0.16 | 0.1124 | 0.0816 | 0.0782 |
| 0.18 | 0.1399 | 0.1007 | 0.0947 |
| 0.20 | 0.1707 | 0.1207 | 0.1110 |
| 0.22 | 0.2053 | 0.1412 | 0.1263 |
| 0.24 | 0.2434 | 0.1618 | 0.1400 |

Its rises and masses are found in the same way.

| Along | Rise (meV) | Mass (mₑ) |
| --- | --- | --- |
| [−1 0 0] | 7.40 | 0.82 |
| [1 2 0] | 5.60 | 1.1 |
| [1 1 2] | 5.60 | 1.1 |

#### Effective masses

The mass that counts for conduction averages over every valley and band that the carriers occupy. With one time τ between collisions, σ = ne²τ/m, so the calculated σ/τ and n give the tensor 1/m without any knowledge of τ.

For holes at 300 K, BoltzTraP2 returned these densities and conductivities, with σ/τ in 10¹⁶ S/(m s):

| Fermi level into the band (eV) | Holes per cm³ | xx | xy | xz | yy | yz | zz |
| --- | --- | --- | --- | --- | --- | --- | --- |
| −0.320 | 1.17×10¹⁶ | 0.0003 | 0.0001 | 0.0000 | 0.0004 | 0.0000 | 0.0004 |
| −0.300 | 2.54×10¹⁶ | 0.0006 | 0.0001 | −0.0001 | 0.0008 | 0.0001 | 0.0009 |
| −0.280 | 5.51×10¹⁶ | 0.0014 | 0.0003 | −0.0002 | 0.0017 | 0.0002 | 0.0020 |
| −0.260 | 1.19×10¹⁷ | 0.0030 | 0.0006 | −0.0004 | 0.0037 | 0.0004 | 0.0042 |
| −0.240 | 2.59×10¹⁷ | 0.0065 | 0.0014 | −0.0010 | 0.0080 | 0.0009 | 0.0092 |
| −0.220 | 5.61×10¹⁷ | 0.0141 | 0.0030 | −0.0021 | 0.0174 | 0.0019 | 0.0199 |
| −0.200 | 1.22×10¹⁸ | 0.0306 | 0.0064 | −0.0045 | 0.0377 | 0.0042 | 0.0431 |
| −0.180 | 2.63×10¹⁸ | 0.0662 | 0.0139 | −0.0097 | 0.0816 | 0.0091 | 0.0934 |
| −0.160 | 5.71×10¹⁸ | 0.1434 | 0.0302 | −0.0211 | 0.1769 | 0.0197 | 0.2023 |
| −0.140 | 1.24×10¹⁹ | 0.3103 | 0.0653 | −0.0456 | 0.3828 | 0.0426 | 0.4377 |
| −0.120 | 2.67×10¹⁹ | 0.6701 | 0.1412 | −0.0985 | 0.8273 | 0.0916 | 0.9449 |
| −0.100 | 5.77×10¹⁹ | 1.4405 | 0.3044 | −0.2115 | 1.7815 | 0.1951 | 2.0301 |

Between those rows, the 1.0×10¹⁷ holes per cm³ of a net doping of 10¹⁷ have this σ/τ, in the same unit:

```
    0.002515     0.000529    -0.000370
    0.000529     0.003100     0.000346
   -0.000370     0.000346     0.003548
```

Dividing by ne²/mₑ = 0.2818, also in that unit, gives 1/m in 1/mₑ:

```
    0.00892     0.00188    -0.00131
    0.00188     0.01100     0.00123
   -0.00131     0.00123     0.01259
```

Its principal masses are over 30 along [1 2 2], over 30 along [2 2 −1] and over 30 along [2 −1 1]. The conductivity mass of grains side by side is their harmonic mean, 92.3 mₑ, which says only that the band is flat and its carriers are localised. The Fermi level lies 0.265 eV from the edge, inside the gap, where one parabolic band of free electrons would hold 9.01×10¹⁴ per cm³. The density-of-states mass is therefore (1.00×10¹⁷/9.01×10¹⁴)^(2/3) = 23.1 mₑ.

With four different tenths of the k-points left out of the fit, though never the two at the edges, the conductivity mass is 92.67, 94.14, 93.39 and 95.89. Its largest change, 3.6 mₑ, is taken as the error from the sampling.

For electrons at 300 K, BoltzTraP2 returned these densities and conductivities, with σ/τ in 10¹⁶ S/(m s):

| Fermi level into the band (eV) | Electrons per cm³ | xx | xy | xz | yy | yz | zz |
| --- | --- | --- | --- | --- | --- | --- | --- |
| −0.200 | 1.18×10¹⁶ | 0.0380 | −0.0014 | 0.0000 | 0.0266 | 0.0001 | 0.0251 |
| −0.180 | 2.56×10¹⁶ | 0.0823 | −0.0031 | −0.0001 | 0.0577 | 0.0001 | 0.0544 |
| −0.160 | 5.55×10¹⁶ | 0.1783 | −0.0067 | −0.0002 | 0.1250 | 0.0003 | 0.1178 |
| −0.140 | 1.20×10¹⁷ | 0.3862 | −0.0146 | −0.0005 | 0.2706 | 0.0006 | 0.2552 |
| −0.120 | 2.60×10¹⁷ | 0.8357 | −0.0316 | −0.0010 | 0.5855 | 0.0014 | 0.5521 |
| −0.100 | 5.62×10¹⁷ | 1.8045 | −0.0681 | −0.0022 | 1.2640 | 0.0030 | 1.1917 |
| −0.080 | 1.21×10¹⁸ | 3.8792 | −0.1464 | −0.0047 | 2.7163 | 0.0064 | 2.5600 |
| −0.060 | 2.58×10¹⁸ | 8.2626 | −0.3115 | −0.0097 | 5.7812 | 0.0134 | 5.4447 |
| −0.040 | 5.40×10¹⁸ | 17.2777 | −0.6500 | −0.0188 | 12.0701 | 0.0275 | 11.3512 |
| −0.020 | 1.09×10¹⁹ | 34.9214 | −1.3076 | −0.0324 | 24.3218 | 0.0538 | 22.8073 |
| 0.000 | 2.10×10¹⁹ | 66.8010 | −2.4791 | −0.0421 | 46.2705 | 0.0989 | 43.1559 |
| +0.020 | 3.77×10¹⁹ | 118.6180 | −4.3381 | −0.0197 | 81.4285 | 0.1734 | 75.2456 |
| +0.040 | 6.25×10¹⁹ | 193.9860 | −6.9642 | 0.0813 | 131.3920 | 0.3041 | 119.6470 |
| +0.060 | 9.62×10¹⁹ | 293.9140 | −10.3762 | 0.2815 | 195.3400 | 0.5545 | 174.0600 |

Between those rows, the 1.0×10¹⁷ electrons per cm³ of a net doping of 10¹⁷ have this σ/τ, in the same unit:

```
    0.3211    -0.0121    -0.0004
   -0.0121     0.2250     0.0005
   -0.0004     0.0005     0.2121
```

Dividing by ne²/mₑ = 0.2818, also in that unit, gives 1/m in 1/mₑ:

```
    1.139    -0.043    -0.001
   -0.043     0.798     0.002
   -0.001     0.002     0.753
```

Its principal masses are 0.87 along [1 0 0], 1.3 along [1 2 0] and 1.3 along [1 1 2]. The conductivity mass of grains side by side is their harmonic mean, 1.11 mₑ. The Fermi level lies 0.145 eV from the edge, inside the gap, where one parabolic band of free electrons would hold 9.26×10¹⁶ per cm³. The density-of-states mass is therefore (1.00×10¹⁷/9.26×10¹⁶)^(2/3) = 1.05 mₑ.

With four different tenths of the k-points left out of the fit, though never the two at the edges, the conductivity mass is 1.119, 1.114, 1.114 and 1.123. Its largest change, 0.0077 mₑ, is taken as the error from the sampling. BoltzTraP2's four fits and sums, for both carriers, took 26 s on 4 CPUs (AMD EPYC).

Hotter carriers reach further from the edge, where a band is no longer a parabola and other valleys begin:

| Carriers | T (K) | Lightest | Middle | Heaviest | Conductivity mass | Density-of-states mass |
| --- | --- | --- | --- | --- | --- | --- |
| holes | 300 | over 30 | over 30 | over 30 | over 30 | 23.1 |
| holes | 600 | over 30 | over 30 | over 30 | over 30 | 20.0 |
| holes | 900 | over 30 | over 30 | over 30 | over 30 | 18.2 |
| electrons | 300 | 0.873 | 1.26 | 1.33 | 1.11 | 1.05 |
| electrons | 600 | 0.956 | 1.63 | 1.95 | 1.38 | 1.16 |
| electrons | 900 | 1.05 | 2.22 | 2.92 | 1.72 | 1.25 |

#### The undoped crystal

A band holds carriers as N = 2(m kT/2πħ²)^(3/2) levels at its edge would, with m the density-of-states mass above. Heat then excites nᵢ = √(N_c N_v) exp(−E_g/2kT) of each kind. The gap is 6.518 eV, as these bands have it, with no hybrid's correction, which may make nᵢ too high, and is kept at its value for atoms at rest.

| T (K) | N_c (per cm³) | N_v (per cm³) | E_g/2kT | nᵢ (per cm³) | Fermi level above the valence top (eV) |
| --- | --- | --- | --- | --- | --- |
| 300 | 2.71×10¹⁹ | 2.78×10²¹ | 126.07 | 4.89×10⁻³⁵ | 3.319 |
| 600 | 8.89×10¹⁹ | 6.34×10²¹ | 63.03 | 3.17×10⁻⁷ | 3.369 |
| 900 | 1.82×10²⁰ | 1.01×10²² | 42.02 | 764 | 3.415 |

#### The Hall effect

With one kind of carrier alone, a Hall measurement gives n/r in place of the carriers' density n. With one time between collisions, the factor r is 1 for a single parabolic band, and departs from it where bands are warped or where light and heavy carriers conduct together. The sums were taken on a mesh of 63×63×49. For each carrier, S is the sum of v²(−∂f/∂E) along an axis, in 1/mₑ, and A is that of the slopes times the band's curvature in the plane of two axes, in 1/mₑ². For a field along axis 3, r₃ = A₁₂/(S₁S₂), and likewise for the others. None is given where the carriers would have to move along an axis with a mass over 3, since they would hop. A time that changes with energy would raise r. The fit and these sums took 28 s on 16 CPUs (AMD EPYC).

For electrons, axes 1, 2 and 3 lie along [−1 0 0], [1 2 0] and [1 1 2].

| T (K) | Per cm³ | S₁ | S₂ | S₃ | A₂₃ | A₁₃ | A₁₂ | r₁ | r₂ | r₃ |
| --- | --- | --- | --- | --- | --- | --- | --- | --- | --- | --- |
| 300 | 10¹⁷ | 1.145 | 0.7930 | 0.7528 | 0.6105 | 0.8697 | 0.9138 | 1.02 | 1.01 | 1.01 |
| 300 | 10¹⁹ | 1.138 | 0.7845 | 0.7408 | 0.5951 | 0.8513 | 0.8991 | 1.02 | 1.01 | 1.01 |
| 300 | 10²⁰ | 1.086 | 0.7138 | 0.6377 | 0.4739 | 0.7009 | 0.7818 | 1.04 | 1.01 | 1.01 |
| 600 | 10¹⁷ | 1.045 | 0.6124 | 0.5132 | 0.3751 | 0.5666 | 0.6662 | 1.19 | 1.06 | 1.04 |
| 600 | 10¹⁹ | 1.041 | 0.6063 | 0.5051 | 0.3672 | 0.5564 | 0.6579 | 1.20 | 1.06 | 1.04 |
| 600 | 10²⁰ | 1.014 | 0.5540 | 0.4368 | 0.3031 | 0.4729 | 0.5890 | 1.25 | 1.07 | 1.05 |
| 900 | 10¹⁷ | 0.9471 | 0.4531 | 0.3429 | 0.2342 | 0.3714 | 0.4773 | 1.51 | 1.14 | 1.11 |
| 900 | 10¹⁹ | 0.9447 | 0.4491 | 0.3383 | 0.2302 | 0.3661 | 0.4724 | 1.52 | 1.15 | 1.12 |
| 900 | 10²⁰ | 0.9245 | 0.4140 | 0.2994 | 0.1974 | 0.3212 | 0.4303 | 1.59 | 1.16 | 1.13 |

### The polymorph's means

Each ordering counts by the share that it stands for at 300 K, among those that have the value.

| Ordering | Share | Holes' mass | Electrons' mass |
| --- | --- | --- | --- |
| F3-1 | 0.077 | 22.9 | 1.05 |
| F3-4 | 0.526 | 64.0 | 1.08 |
| F3-15 | 0.354 | 92.3 | 1.11 |
| Mean | 0.957 | none | 1.09 |

#### Limits

A mass's error bar is its largest change when a tenth of the k-points is left out of the fit. That covers the sampling alone, and not the functional or the model. Two of the holes' bands meet within 0.1 eV of the edge. The series rounds such a crossing, which can move the mass by more than its error bar. The 4f electrons are held in the core, so their levels and moments, which may trap or scatter carriers, are left out. No Boltzmann mobility of F3-1 is given for holes. The holes' conductivity mass is over 3 electron masses, so they would go only about an atomic spacing between collisions, and band transport doesn't describe them. No Boltzmann mobility of F3-1 is given for electrons. It would need the static permittivity and the elastic constants of this cell from DFT. Whether the crystal can be doped is a question for its defects.

## Thermoelectric transport

The bands are VASP's, in r²SCAN, with a Hubbard U where the polymorph has one.

### Thermoelectric transport in SmMgScInF11 (F3)

The values are means over the orderings F3-1 (8%), F3-4 (53%) and F3-15 (35%), by the shares that they stand for at 300 K. The other 4% of the polymorph is left out, and may differ. Each is treated as a perfect crystal, so the scattering by disorder among them is left out. The bands, and any rates of scattering, are those of the calculation of the carriers.

### Ordering F3-1

#### From the bands alone

The Seebeck coefficient S is the mean entropy that a carrier takes with it, over its charge. It depends on how the time between collisions changes with energy, and not on its size, so with few carriers, all of one kind, the bands nearly settle it. Rigid bands are filled to each doping. Two simple models show how much it hangs on the scattering: one time for all carriers, and a rate in proportion to the density of states, as sound waves give. σ/τ is the conductivity for each second of that one time. A mean S is tr(σS)/tr σ, in which each direction counts by its conductivity, so off-diagonal terms can put it outside the three entries shown. The second model's rate can turn the sign of S, which is that model's doing and no prediction. Where heat excites about as many carriers as the doping gives, electrons and holes cancel in S, which then hangs on the gap and on the ratio of their times.

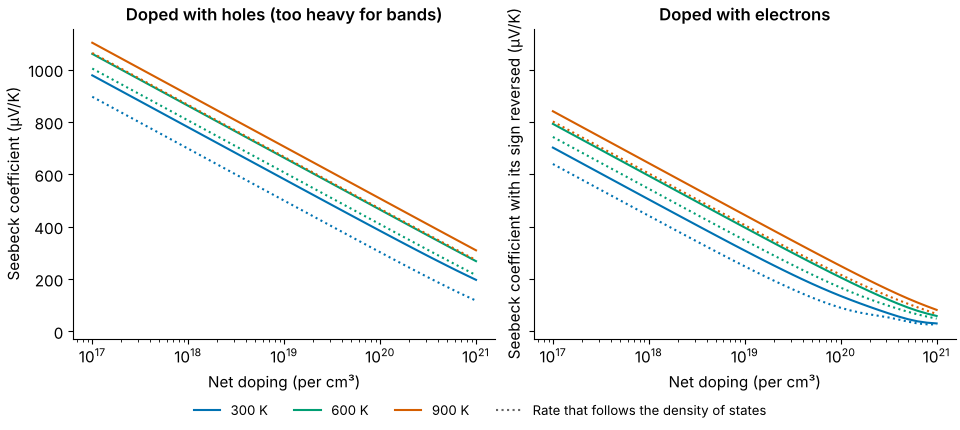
The Seebeck coefficient of ordering F3-1 of SmMgScInF11 (F3) from its bands alone, for grains side by side. Solid lines give every carrier the same time between collisions, and dotted ones a rate of scattering in proportion to the density of states. Where the carriers are too heavy for bands, the values are only formal.

With holes, which are too heavy for band transport, so that these are formal values, BoltzTraP2's sums give the following, with S in μV/K:

| T (K) | Net doping per cm³ | Fermi level into the band (eV) | S xx | S yy | S zz | Mean S | Mean S in the second model | σ/τ (S/(m s)) |
| --- | --- | --- | --- | --- | --- | --- | --- | --- |
| 300 | 10¹⁷ | −0.240 | +954 | +1012 | +961 | +978 | +896 | 1.23×10¹⁴ |
| 300 | 3×10¹⁷ | −0.211 | +859 | +917 | +867 | +883 | +801 | 3.69×10¹⁴ |
| 300 | 10¹⁸ | −0.180 | +755 | +813 | +763 | +779 | +698 | 1.23×10¹⁵ |
| 300 | 3×10¹⁸ | −0.152 | +661 | +719 | +668 | +685 | +603 | 3.69×10¹⁵ |
| 300 | 10¹⁹ | −0.121 | +557 | +615 | +565 | +581 | +499 | 1.23×10¹⁶ |
| 300 | 3×10¹⁹ | −0.092 | +463 | +521 | +470 | +487 | +405 | 3.67×10¹⁶ |
| 300 | 10²⁰ | −0.061 | +360 | +418 | +367 | +384 | +302 | 1.21×10¹⁷ |
| 300 | 3×10²⁰ | −0.031 | +269 | +325 | +274 | +292 | +211 | 3.48×10¹⁷ |
| 300 | 10²¹ | +0.003 | +177 | +227 | +176 | +197 | +117 | 1.04×10¹⁸ |
| 600 | 10¹⁷ | −0.547 | +1053 | +1070 | +1051 | +1060 | +1004 | 6.26×10¹³ |
| 600 | 3×10¹⁷ | −0.490 | +959 | +975 | +956 | +965 | +909 | 1.88×10¹⁴ |
| 600 | 10¹⁸ | −0.428 | +855 | +872 | +852 | +861 | +805 | 6.26×10¹⁴ |
| 600 | 3×10¹⁸ | −0.371 | +760 | +777 | +758 | +767 | +711 | 1.88×10¹⁵ |
| 600 | 10¹⁹ | −0.309 | +656 | +673 | +654 | +663 | +607 | 6.26×10¹⁵ |
| 600 | 3×10¹⁹ | −0.252 | +562 | +579 | +559 | +568 | +512 | 1.87×10¹⁶ |
| 600 | 10²⁰ | −0.189 | +458 | +475 | +456 | +465 | +409 | 6.22×10¹⁶ |
| 600 | 3×10²⁰ | −0.132 | +364 | +380 | +362 | +370 | +315 | 1.84×10¹⁷ |
| 600 | 10²¹ | −0.067 | +263 | +276 | +260 | +268 | +215 | 5.87×10¹⁷ |
| 900 | 10¹⁷ | −0.870 | +1097 | +1100 | +1111 | +1102 | +1063 | 4.28×10¹³ |
| 900 | 3×10¹⁷ | −0.785 | +1002 | +1005 | +1017 | +1008 | +969 | 1.29×10¹⁴ |
| 900 | 10¹⁸ | −0.691 | +899 | +901 | +913 | +904 | +865 | 4.28×10¹⁴ |
| 900 | 3×10¹⁸ | −0.606 | +804 | +807 | +818 | +809 | +770 | 1.29×10¹⁵ |
| 900 | 10¹⁹ | −0.513 | +700 | +703 | +714 | +705 | +666 | 4.28×10¹⁵ |
| 900 | 3×10¹⁹ | −0.427 | +606 | +608 | +620 | +611 | +572 | 1.28×10¹⁶ |
| 900 | 10²⁰ | −0.334 | +502 | +504 | +516 | +507 | +468 | 4.27×10¹⁶ |
| 900 | 3×10²⁰ | −0.248 | +408 | +410 | +422 | +413 | +374 | 1.27×10¹⁷ |
| 900 | 10²¹ | −0.152 | +305 | +306 | +320 | +310 | +272 | 4.12×10¹⁷ |

With four different tenths of the k-points left out of the fit, the mean S at 300 K and 10¹⁹ holes per cm³ is +579.7, +580.0, +580.3 and +579.7.

With electrons, BoltzTraP2's sums give the following, with S in μV/K:

| T (K) | Net doping per cm³ | Fermi level into the band (eV) | S xx | S yy | S zz | Mean S | Mean S in the second model | σ/τ (S/(m s)) |
| --- | --- | --- | --- | --- | --- | --- | --- | --- |
| 300 | 10¹⁷ | −0.145 | −665 | −704 | −711 | −702 | −639 | 2.69×10¹⁵ |
| 300 | 3×10¹⁷ | −0.117 | −570 | −610 | −616 | −607 | −545 | 8.06×10¹⁵ |
| 300 | 10¹⁸ | −0.086 | −467 | −506 | −513 | −504 | −441 | 2.68×10¹⁶ |
| 300 | 3×10¹⁸ | −0.057 | −372 | −412 | −419 | −410 | −348 | 8.04×10¹⁶ |
| 300 | 10¹⁹ | −0.023 | −270 | −311 | −318 | −309 | −248 | 2.67×10¹⁷ |
| 300 | 3×10¹⁹ | +0.011 | −178 | −223 | −230 | −220 | −164 | 7.88×10¹⁷ |
| 300 | 10²⁰ | +0.060 | −81 | −137 | −145 | −135 | −90 | 2.51×10¹⁸ |
| 300 | 3×10²⁰ | +0.131 | −1 | −73 | −77 | −71 | −55 | 6.79×10¹⁸ |
| 300 | 10²¹ | +0.304 | +35 | −24 | −35 | −30 | −26 | 1.85×10¹⁹ |
| 600 | 10¹⁷ | −0.350 | −723 | −794 | −804 | −792 | −743 | 2.39×10¹⁵ |
| 600 | 3×10¹⁷ | −0.293 | −628 | −699 | −709 | −698 | −648 | 7.18×10¹⁵ |
| 600 | 10¹⁸ | −0.231 | −524 | −595 | −605 | −594 | −544 | 2.39×10¹⁶ |
| 600 | 3×10¹⁸ | −0.174 | −430 | −501 | −511 | −500 | −450 | 7.17×10¹⁶ |
| 600 | 10¹⁹ | −0.110 | −326 | −398 | −408 | −397 | −348 | 2.38×10¹⁷ |
| 600 | 3×10¹⁹ | −0.049 | −231 | −305 | −315 | −304 | −257 | 7.09×10¹⁷ |
| 600 | 10²⁰ | +0.025 | −127 | −206 | −216 | −206 | −167 | 2.30×10¹⁸ |
| 600 | 3×10²⁰ | +0.117 | −32 | −122 | −132 | −124 | −100 | 6.43×10¹⁸ |
| 600 | 10²¹ | +0.301 | +51 | −43 | −69 | −59 | −49 | 1.88×10¹⁹ |
| 900 | 10¹⁷ | −0.575 | −754 | −836 | −853 | −841 | −801 | 2.21×10¹⁵ |
| 900 | 3×10¹⁷ | −0.489 | −659 | −741 | −759 | −746 | −707 | 6.63×10¹⁵ |
| 900 | 10¹⁸ | −0.396 | −556 | −637 | −655 | −642 | −603 | 2.21×10¹⁶ |
| 900 | 3×10¹⁸ | −0.310 | −461 | −543 | −560 | −548 | −509 | 6.63×10¹⁶ |
| 900 | 10¹⁹ | −0.216 | −357 | −439 | −457 | −444 | −406 | 2.20×10¹⁷ |
| 900 | 3×10¹⁹ | −0.128 | −262 | −345 | −363 | −351 | −313 | 6.58×10¹⁷ |
| 900 | 10²⁰ | −0.024 | −157 | −243 | −262 | −250 | −216 | 2.15×10¹⁸ |
| 900 | 3×10²⁰ | +0.092 | −58 | −153 | −175 | −163 | −138 | 6.17×10¹⁸ |
| 900 | 10²¹ | +0.294 | +42 | −57 | −96 | −82 | −66 | 1.87×10¹⁹ |

With four different tenths of the k-points left out of the fit, the mean S at 300 K and 10¹⁹ electrons per cm³ is −308.6, −308.7, −308.6 and −309.0.

### Ordering F3-4

#### From the bands alone

The Seebeck coefficient S is the mean entropy that a carrier takes with it, over its charge. It depends on how the time between collisions changes with energy, and not on its size, so with few carriers, all of one kind, the bands nearly settle it. Rigid bands are filled to each doping. Two simple models show how much it hangs on the scattering: one time for all carriers, and a rate in proportion to the density of states, as sound waves give. σ/τ is the conductivity for each second of that one time. A mean S is tr(σS)/tr σ, in which each direction counts by its conductivity, so off-diagonal terms can put it outside the three entries shown. The second model's rate can turn the sign of S, which is that model's doing and no prediction. Where heat excites about as many carriers as the doping gives, electrons and holes cancel in S, which then hangs on the gap and on the ratio of their times.

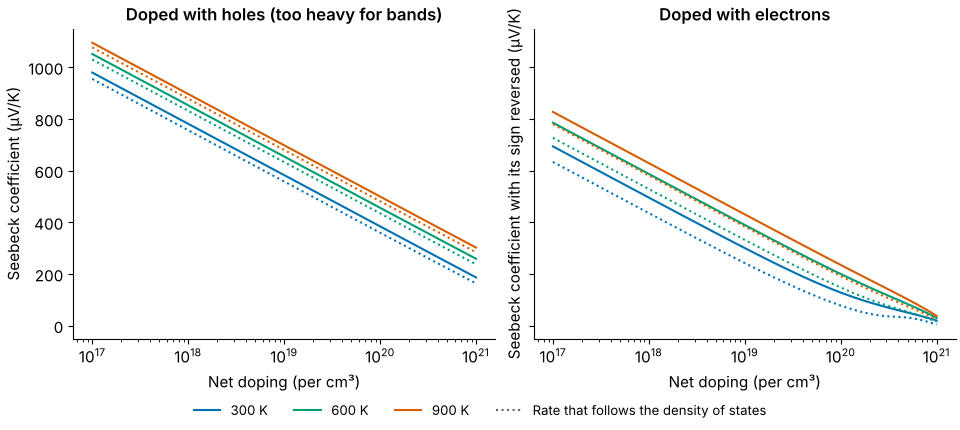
The Seebeck coefficient of ordering F3-4 of SmMgScInF11 (F3) from its bands alone, for grains side by side. Solid lines give every carrier the same time between collisions, and dotted ones a rate of scattering in proportion to the density of states. Where the carriers are too heavy for bands, the values are only formal.

With holes, which are too heavy for band transport, so that these are formal values, BoltzTraP2's sums give the following, with S in μV/K:

| T (K) | Net doping per cm³ | Fermi level into the band (eV) | S xx | S yy | S zz | Mean S | Mean S in the second model | σ/τ (S/(m s)) |
| --- | --- | --- | --- | --- | --- | --- | --- | --- |
| 300 | 10¹⁷ | −0.260 | +995 | +981 | +972 | +979 | +955 | 4.40×10¹³ |
| 300 | 3×10¹⁷ | −0.232 | +900 | +886 | +877 | +885 | +860 | 1.32×10¹⁴ |
| 300 | 10¹⁸ | −0.200 | +796 | +782 | +773 | +781 | +756 | 4.40×10¹⁴ |
| 300 | 3×10¹⁸ | −0.172 | +701 | +687 | +679 | +686 | +661 | 1.32×10¹⁵ |
| 300 | 10¹⁹ | −0.141 | +598 | +584 | +575 | +582 | +558 | 4.39×10¹⁵ |
| 300 | 3×10¹⁹ | −0.112 | +503 | +489 | +480 | +488 | +463 | 1.31×10¹⁶ |
| 300 | 10²⁰ | −0.081 | +399 | +385 | +376 | +384 | +360 | 4.33×10¹⁶ |
| 300 | 3×10²⁰ | −0.052 | +305 | +291 | +281 | +290 | +265 | 1.26×10¹⁷ |
| 300 | 10²¹ | −0.017 | +203 | +189 | +177 | +187 | +163 | 3.77×10¹⁷ |
| 600 | 10¹⁷ | −0.566 | +1067 | +1052 | +1043 | +1051 | +1030 | 2.15×10¹³ |
| 600 | 3×10¹⁷ | −0.510 | +973 | +957 | +949 | +956 | +935 | 6.45×10¹³ |
| 600 | 10¹⁸ | −0.447 | +869 | +854 | +845 | +853 | +831 | 2.15×10¹⁴ |
| 600 | 3×10¹⁸ | −0.391 | +774 | +759 | +750 | +758 | +736 | 6.45×10¹⁴ |
| 600 | 10¹⁹ | −0.328 | +670 | +655 | +646 | +654 | +633 | 2.15×10¹⁵ |
| 600 | 3×10¹⁹ | −0.271 | +576 | +561 | +552 | +560 | +538 | 6.44×10¹⁵ |
| 600 | 10²⁰ | −0.209 | +472 | +457 | +448 | +456 | +434 | 2.14×10¹⁶ |
| 600 | 3×10²⁰ | −0.151 | +378 | +362 | +354 | +362 | +340 | 6.31×10¹⁶ |
| 600 | 10²¹ | −0.086 | +275 | +260 | +251 | +259 | +237 | 2.00×10¹⁷ |
| 900 | 10¹⁷ | −0.889 | +1111 | +1095 | +1086 | +1095 | +1077 | 1.44×10¹³ |
| 900 | 3×10¹⁷ | −0.803 | +1016 | +1001 | +991 | +1000 | +982 | 4.31×10¹³ |
| 900 | 10¹⁸ | −0.710 | +913 | +897 | +888 | +896 | +878 | 1.44×10¹⁴ |
| 900 | 3×10¹⁸ | −0.625 | +818 | +802 | +793 | +802 | +783 | 4.31×10¹⁴ |
| 900 | 10¹⁹ | −0.531 | +714 | +698 | +689 | +698 | +680 | 1.44×10¹⁵ |
| 900 | 3×10¹⁹ | −0.446 | +620 | +604 | +594 | +603 | +585 | 4.30×10¹⁵ |
| 900 | 10²⁰ | −0.353 | +516 | +500 | +491 | +500 | +481 | 1.43×10¹⁶ |
| 900 | 3×10²⁰ | −0.267 | +421 | +406 | +396 | +405 | +387 | 4.25×10¹⁶ |
| 900 | 10²¹ | −0.171 | +318 | +303 | +293 | +302 | +284 | 1.37×10¹⁷ |

With four different tenths of the k-points left out of the fit, the mean S at 300 K and 10¹⁹ holes per cm³ is +580.6, +581.3, +581.5 and +581.0.

With electrons, BoltzTraP2's sums give the following, with S in μV/K:

| T (K) | Net doping per cm³ | Fermi level into the band (eV) | S xx | S yy | S zz | Mean S | Mean S in the second model | σ/τ (S/(m s)) |
| --- | --- | --- | --- | --- | --- | --- | --- | --- |
| 300 | 10¹⁷ | −0.144 | −698 | −699 | −676 | −694 | −633 | 2.61×10¹⁵ |
| 300 | 3×10¹⁷ | −0.116 | −603 | −605 | −581 | −599 | −539 | 7.82×10¹⁵ |
| 300 | 10¹⁸ | −0.084 | −500 | −501 | −477 | −495 | −436 | 2.60×10¹⁶ |
| 300 | 3×10¹⁸ | −0.055 | −406 | −407 | −383 | −401 | −342 | 7.80×10¹⁶ |
| 300 | 10¹⁹ | −0.022 | −305 | −306 | −281 | −300 | −242 | 2.58×10¹⁷ |
| 300 | 3×10¹⁹ | +0.013 | −217 | −218 | −191 | −212 | −157 | 7.60×10¹⁷ |
| 300 | 10²⁰ | +0.063 | −133 | −136 | −99 | −128 | −77 | 2.38×10¹⁸ |
| 300 | 3×10²⁰ | +0.134 | −75 | −83 | −22 | −71 | −36 | 6.14×10¹⁸ |
| 300 | 10²¹ | +0.279 | +5 | −32 | +26 | −19 | −4 | 1.47×10¹⁹ |
| 600 | 10¹⁷ | −0.349 | −787 | −800 | −741 | −785 | −727 | 2.20×10¹⁵ |
| 600 | 3×10¹⁷ | −0.292 | −692 | −706 | −646 | −691 | −632 | 6.60×10¹⁵ |
| 600 | 10¹⁸ | −0.229 | −588 | −602 | −542 | −587 | −528 | 2.20×10¹⁶ |
| 600 | 3×10¹⁸ | −0.172 | −494 | −508 | −448 | −493 | −434 | 6.59×10¹⁶ |
| 600 | 10¹⁹ | −0.109 | −391 | −405 | −344 | −390 | −332 | 2.19×10¹⁷ |
| 600 | 3×10¹⁹ | −0.048 | −298 | −313 | −250 | −297 | −240 | 6.47×10¹⁷ |
| 600 | 10²⁰ | +0.026 | −199 | −216 | −148 | −200 | −147 | 2.06×10¹⁸ |
| 600 | 3×10²⁰ | +0.115 | −112 | −137 | −56 | −119 | −79 | 5.54×10¹⁸ |
| 600 | 10²¹ | +0.273 | +2 | −45 | +29 | −30 | −16 | 1.31×10¹⁹ |
| 900 | 10¹⁷ | −0.576 | −820 | −845 | −774 | −827 | −779 | 1.86×10¹⁵ |
| 900 | 3×10¹⁷ | −0.491 | −726 | −750 | −680 | −732 | −685 | 5.59×10¹⁵ |
| 900 | 10¹⁸ | −0.398 | −622 | −647 | −576 | −629 | −581 | 1.86×10¹⁶ |
| 900 | 3×10¹⁸ | −0.312 | −527 | −552 | −481 | −534 | −486 | 5.58×10¹⁶ |
| 900 | 10¹⁹ | −0.218 | −424 | −448 | −377 | −430 | −383 | 1.85×10¹⁷ |
| 900 | 3×10¹⁹ | −0.130 | −329 | −355 | −283 | −336 | −290 | 5.50×10¹⁷ |
| 900 | 10²⁰ | −0.027 | −226 | −253 | −179 | −235 | −192 | 1.77×10¹⁸ |
| 900 | 3×10²⁰ | +0.085 | −130 | −162 | −83 | −144 | −109 | 4.82×10¹⁸ |
| 900 | 10²¹ | +0.265 | −6 | −53 | +19 | −38 | −25 | 1.13×10¹⁹ |

With four different tenths of the k-points left out of the fit, the mean S at 300 K and 10¹⁹ electrons per cm³ is −300.0, −300.3, −300.1 and −300.6.

### Ordering F3-15

#### From the bands alone

The Seebeck coefficient S is the mean entropy that a carrier takes with it, over its charge. It depends on how the time between collisions changes with energy, and not on its size, so with few carriers, all of one kind, the bands nearly settle it. Rigid bands are filled to each doping. Two simple models show how much it hangs on the scattering: one time for all carriers, and a rate in proportion to the density of states, as sound waves give. σ/τ is the conductivity for each second of that one time. A mean S is tr(σS)/tr σ, in which each direction counts by its conductivity, so off-diagonal terms can put it outside the three entries shown. The second model's rate can turn the sign of S, which is that model's doing and no prediction. Where heat excites about as many carriers as the doping gives, electrons and holes cancel in S, which then hangs on the gap and on the ratio of their times.

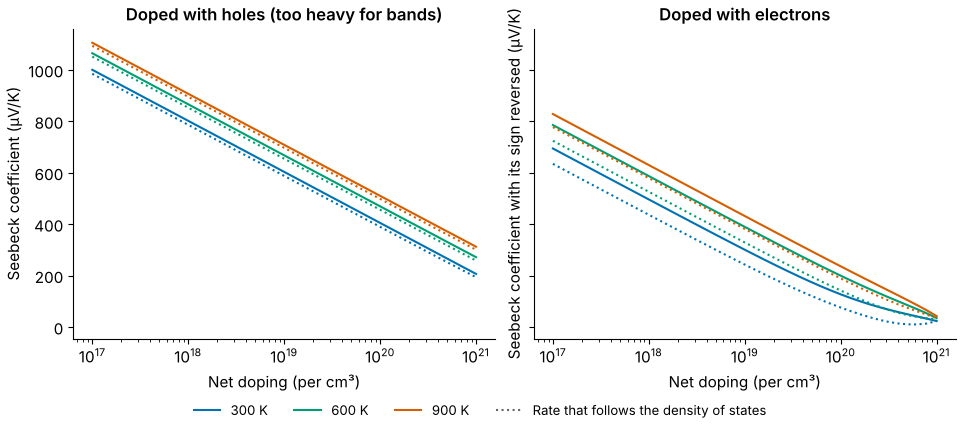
The Seebeck coefficient of ordering F3-15 of SmMgScInF11 (F3) from its bands alone, for grains side by side. Solid lines give every carrier the same time between collisions, and dotted ones a rate of scattering in proportion to the density of states. Where the carriers are too heavy for bands, the values are only formal.

With holes, which are too heavy for band transport, so that these are formal values, BoltzTraP2's sums give the following, with S in μV/K:

| T (K) | Net doping per cm³ | Fermi level into the band (eV) | S xx | S yy | S zz | Mean S | Mean S in the second model | σ/τ (S/(m s)) |
| --- | --- | --- | --- | --- | --- | --- | --- | --- |
| 300 | 10¹⁷ | −0.265 | +997 | +1016 | +991 | +1000 | +984 | 3.05×10¹³ |
| 300 | 3×10¹⁷ | −0.236 | +903 | +921 | +897 | +905 | +890 | 9.16×10¹³ |
| 300 | 10¹⁸ | −0.205 | +799 | +817 | +793 | +802 | +786 | 3.05×10¹⁴ |
| 300 | 3×10¹⁸ | −0.177 | +704 | +723 | +698 | +707 | +691 | 9.16×10¹⁴ |
| 300 | 10¹⁹ | −0.145 | +600 | +619 | +594 | +603 | +588 | 3.05×10¹⁵ |
| 300 | 3×10¹⁹ | −0.117 | +506 | +524 | +500 | +509 | +493 | 9.13×10¹⁵ |
| 300 | 10²⁰ | −0.086 | +402 | +420 | +396 | +405 | +390 | 3.02×10¹⁶ |
| 300 | 3×10²⁰ | −0.056 | +308 | +325 | +301 | +310 | +295 | 8.86×10¹⁶ |
| 300 | 10²¹ | −0.023 | +205 | +219 | +198 | +206 | +194 | 2.73×10¹⁷ |
| 600 | 10¹⁷ | −0.572 | +1067 | +1067 | +1063 | +1064 | +1051 | 1.67×10¹³ |
| 600 | 3×10¹⁷ | −0.515 | +972 | +972 | +969 | +970 | +957 | 5.02×10¹³ |
| 600 | 10¹⁸ | −0.453 | +868 | +868 | +865 | +866 | +853 | 1.67×10¹⁴ |
| 600 | 3×10¹⁸ | −0.396 | +774 | +774 | +770 | +771 | +758 | 5.02×10¹⁴ |
| 600 | 10¹⁹ | −0.334 | +670 | +670 | +667 | +668 | +654 | 1.67×10¹⁵ |
| 600 | 3×10¹⁹ | −0.277 | +575 | +575 | +572 | +573 | +560 | 5.02×10¹⁵ |
| 600 | 10²⁰ | −0.214 | +472 | +472 | +468 | +469 | +456 | 1.67×10¹⁶ |
| 600 | 3×10²⁰ | −0.157 | +377 | +377 | +374 | +375 | +361 | 4.94×10¹⁶ |
| 600 | 10²¹ | −0.092 | +274 | +273 | +271 | +272 | +258 | 1.58×10¹⁷ |
| 900 | 10¹⁷ | −0.894 | +1110 | +1105 | +1104 | +1105 | +1093 | 1.18×10¹³ |
| 900 | 3×10¹⁷ | −0.809 | +1016 | +1011 | +1009 | +1011 | +999 | 3.54×10¹³ |
| 900 | 10¹⁸ | −0.715 | +912 | +907 | +905 | +907 | +895 | 1.18×10¹⁴ |
| 900 | 3×10¹⁸ | −0.630 | +817 | +812 | +811 | +812 | +800 | 3.54×10¹⁴ |
| 900 | 10¹⁹ | −0.537 | +714 | +708 | +707 | +708 | +697 | 1.18×10¹⁵ |
| 900 | 3×10¹⁹ | −0.452 | +619 | +614 | +612 | +614 | +602 | 3.54×10¹⁵ |
| 900 | 10²⁰ | −0.358 | +515 | +510 | +509 | +510 | +498 | 1.18×10¹⁶ |
| 900 | 3×10²⁰ | −0.272 | +421 | +415 | +414 | +415 | +404 | 3.50×10¹⁶ |
| 900 | 10²¹ | −0.176 | +318 | +312 | +311 | +312 | +300 | 1.14×10¹⁷ |

With four different tenths of the k-points left out of the fit, the mean S at 300 K and 10¹⁹ holes per cm³ is +602.3, +601.9, +602.7 and +602.9.

With electrons, BoltzTraP2's sums give the following, with S in μV/K:

| T (K) | Net doping per cm³ | Fermi level into the band (eV) | S xx | S yy | S zz | Mean S | Mean S in the second model | σ/τ (S/(m s)) |
| --- | --- | --- | --- | --- | --- | --- | --- | --- |
| 300 | 10¹⁷ | −0.145 | −702 | −693 | −684 | −694 | −634 | 2.53×10¹⁵ |
| 300 | 3×10¹⁷ | −0.116 | −607 | −598 | −589 | −599 | −540 | 7.58×10¹⁵ |
| 300 | 10¹⁸ | −0.085 | −504 | −494 | −486 | −496 | −436 | 2.53×10¹⁶ |
| 300 | 3×10¹⁸ | −0.056 | −410 | −400 | −391 | −402 | −343 | 7.56×10¹⁶ |
| 300 | 10¹⁹ | −0.023 | −309 | −299 | −290 | −300 | −243 | 2.50×10¹⁷ |
| 300 | 3×10¹⁹ | +0.012 | −221 | −210 | −200 | −212 | −157 | 7.35×10¹⁷ |
| 300 | 10²⁰ | +0.062 | −139 | −124 | −110 | −127 | −76 | 2.29×10¹⁸ |
| 300 | 3×10²⁰ | +0.131 | −89 | −62 | −34 | −70 | −21 | 5.75×10¹⁸ |
| 300 | 10²¹ | +0.252 | −44 | +28 | +40 | −23 | −24 | 1.21×10¹⁹ |
| 600 | 10¹⁷ | −0.351 | −809 | −772 | −752 | −785 | −724 | 2.04×10¹⁵ |
| 600 | 3×10¹⁷ | −0.294 | −715 | −677 | −657 | −691 | −629 | 6.12×10¹⁵ |
| 600 | 10¹⁸ | −0.232 | −611 | −574 | −554 | −587 | −526 | 2.04×10¹⁶ |
| 600 | 3×10¹⁸ | −0.175 | −517 | −479 | −459 | −492 | −431 | 6.10×10¹⁶ |
| 600 | 10¹⁹ | −0.111 | −414 | −376 | −355 | −389 | −329 | 2.02×10¹⁷ |
| 600 | 3×10¹⁹ | −0.051 | −322 | −283 | −261 | −297 | −237 | 5.97×10¹⁷ |
| 600 | 10²⁰ | +0.023 | −226 | −183 | −160 | −199 | −142 | 1.88×10¹⁸ |
| 600 | 3×10²⁰ | +0.107 | −148 | −94 | −67 | −119 | −69 | 4.90×10¹⁸ |
| 600 | 10²¹ | +0.248 | −57 | +20 | +39 | −35 | −29 | 1.09×10¹⁹ |
| 900 | 10¹⁷ | −0.582 | −855 | −805 | −784 | −828 | −777 | 1.64×10¹⁵ |
| 900 | 3×10¹⁷ | −0.497 | −760 | −710 | −690 | −733 | −683 | 4.91×10¹⁵ |
| 900 | 10¹⁸ | −0.403 | −656 | −606 | −586 | −630 | −579 | 1.64×10¹⁶ |
| 900 | 3×10¹⁸ | −0.318 | −562 | −512 | −491 | −535 | −484 | 4.90×10¹⁶ |
| 900 | 10¹⁹ | −0.224 | −458 | −408 | −388 | −431 | −381 | 1.63×10¹⁷ |
| 900 | 3×10¹⁹ | −0.136 | −364 | −313 | −293 | −337 | −288 | 4.82×10¹⁷ |
| 900 | 10²⁰ | −0.034 | −263 | −210 | −189 | −236 | −189 | 1.54×10¹⁸ |
| 900 | 3×10²⁰ | +0.074 | −172 | −114 | −92 | −146 | −107 | 4.11×10¹⁸ |
| 900 | 10²¹ | +0.242 | −62 | +8 | +26 | −42 | −34 | 9.39×10¹⁸ |

With four different tenths of the k-points left out of the fit, the mean S at 300 K and 10¹⁹ electrons per cm³ is −300.6, −300.4, −300.5 and −301.5.

#### Limits

The error bar on a Seebeck coefficient from the bands alone is its largest change when a tenth of the k-points is left out of the fit. That covers the sampling alone, and not the functional or the model. Two of the holes' bands meet within 0.1 eV of the edge. The series rounds such a crossing, which can move the mass by more than its error bar. The 4f electrons are held in the core, so their levels and moments, which may trap or scatter carriers, are left out. No power factor of F3-1 is given for holes. The holes' conductivity mass is over 3 electron masses, so they would go only about an atomic spacing between collisions, and band transport doesn't describe them. No power factor of F3-1 is given for electrons. It would need the static permittivity and the elastic constants of this cell from DFT. The holes are so heavy that they may hop, and the Seebeck coefficient of a band then doesn't apply. The bands are taken as rigid, and as they are at 0 K. Whether the crystal can be doped so far, or survives these temperatures, isn't decided here.
